# Simulated properties of SrCoCu3O4, polymorph S134

The nominal charges in SrCoCu3O4 are Sr +2, Co +3, Cu +1 and O -2. A structure search gave the polymorphs and their orderings their names. “The learned potential” is the interatomic potential of that search. Our DFT code, like VASP, is a plane-wave DFT code. r²SCAN+EpsX is a hybrid whose share of exact exchange is set by the crystal's calculated ε∞. These logs supplement a report on the compound, whose other calculations supply the inputs that aren't derived here.

S134, an ordered state, as relaxed in r²SCAN+rVV10 with no U, in fractional coordinates:
P1; a 6.219, b 6.346, c 13.053, α 89.6, β 89.9, γ 89.9
Sr 0.603 0.733 0.999
Sr 0.012 0.407 0.696
Sr 0.656 0.732 0.498
Sr 0.248 0.405 0.196
Co 0.688 0.193 0.115
Co 0.121 0.605 0.921
Co 0.573 0.193 0.617
Co 0.138 0.605 0.421
Cu 0.335 0.184 0.421
Cu 0.414 0.885 0.266
Cu 0.847 0.886 0.767
Cu 0.753 0.594 0.247
Cu 0.929 0.184 0.920
Cu 0.150 0.909 0.594
Cu 0.424 0.214 0.913
Cu 0.320 0.956 0.764
Cu 0.938 0.955 0.264
Cu 0.507 0.595 0.748
Cu 0.841 0.213 0.414
Cu 0.110 0.907 0.095
O 0.167 0.318 0.870
O 0.442 0.061 0.158
O 0.595 0.110 0.473
O 0.048 0.657 0.550
O 0.871 0.664 0.855
O 0.819 0.064 0.660
O 0.628 0.476 0.138
O 0.388 0.665 0.355
O 0.097 0.317 0.371
O 0.287 0.138 0.653
O 0.669 0.109 0.971
O 0.211 0.655 0.050
O 0.897 0.727 0.349
O 0.973 0.137 0.153
O 0.631 0.478 0.638
O 0.363 0.729 0.850
Sr has 5 or 6 O at 2.43–2.80 Å; Co has 4 O at 1.81–1.96 Å; Cu has 2 O at 1.79–1.87 Å; Cu–Cu contacts of 2.47–2.48 Å.
By those neighbours, the Sr polyhedra share corners and edges with one another and form chains; no two Co share an anion; the Cu polyhedra share corners with one another and form isolated groups and chains. All the bonds between cations and anions together form a three-dimensional network.

A calculation below may use another cell or other axes, or relax the structure again.

## Magnetism of SrCoCu3O4, polymorph S134

These runs look for the magnetic ground state. They fix a Hubbard U, try several fillings of the open shells, and go on to compare spin orders where there are any to compare.

Starting structure, polymorph S134, as r²SCAN+rVV10 relaxed it
atoms  volume (Å³ an atom)
36     14.310

Our DFT code, linear response in r²SCAN+U, polymorph S134, in a first state, with U in = Co 4.0 eV, cell repeated 2×1×1
Crystal: 72 atoms, lattice volume = 1030.309 Å³
Co (atom 16 and its equivalents): n₀ = 6.9968, χ₀ = -0.3582 eV⁻¹, χ = -0.1248 eV⁻¹, U = 5.223 eV
Co (atom 17 and its equivalents): n₀ = 7.0029, χ₀ = -0.3276 eV⁻¹, χ = -0.1209 eV⁻¹, U = 5.219 eV
Co (atom 18 and its equivalents): n₀ = 6.9952, χ₀ = -0.3572 eV⁻¹, χ = -0.1248 eV⁻¹, U = 5.211 eV
Co (atom 19 and its equivalents): n₀ = 7.0030, χ₀ = -0.3289 eV⁻¹, χ = -0.1210 eV⁻¹, U = 5.221 eV

Our DFT code, linear response in r²SCAN+U, polymorph S134, in the lowest state of an earlier search, with U in = Co 5.22 eV, cell repeated 2×1×1
Crystal: 72 atoms, lattice volume = 1030.309 Å³
Co (atom 16 and its equivalents): n₀ = 7.2206, χ₀ = -0.1070 eV⁻¹, χ = -0.0628 eV⁻¹, U = 6.571 eV
Co (atom 17 and its equivalents): n₀ = 7.2321, χ₀ = -0.1062 eV⁻¹, χ = -0.0634 eV⁻¹, U = 6.358 eV
Co (atom 18 and its equivalents): n₀ = 7.2203, χ₀ = -0.1074 eV⁻¹, χ = -0.0631 eV⁻¹, U = 6.523 eV
Co (atom 19 and its equivalents): n₀ = 7.2317, χ₀ = -0.1060 eV⁻¹, χ = -0.0633 eV⁻¹, U = 6.355 eV

Our DFT code, linear response in r²SCAN+U, polymorph S134, in the lowest state of the search below, with U in = Co 6.45 eV, cell repeated 2×1×1
Crystal: 72 atoms, lattice volume = 1030.309 Å³
Co (atom 16 and its equivalents): n₀ = 7.2031, χ₀ = -0.0836 eV⁻¹, χ = -0.0549 eV⁻¹, U = 6.263 eV
Co (atom 17 and its equivalents): n₀ = 7.2134, χ₀ = -0.0832 eV⁻¹, χ = -0.0552 eV⁻¹, U = 6.080 eV
Co (atom 18 and its equivalents): n₀ = 7.2029, χ₀ = -0.0840 eV⁻¹, χ = -0.0550 eV⁻¹, U = 6.278 eV
Co (atom 19 and its equivalents): n₀ = 7.2131, χ₀ = -0.0831 eV⁻¹, χ = -0.0552 eV⁻¹, U = 6.081 eV



Occupation-matrix control in r²SCAN+U, polymorph S134, Co with 7 electrons: 12 of 12 starts converged (the shell has 10 high-spin fillings), and the lowest 10 are listed
start                            above lowest (eV an ion)  gap (eV)  moments (μB)
↑ z2 xz yz x2-y2 xy, ↓ yz x2-y2  0.0000                    0.00      O |m| 0.01 to 0.11 Co |m| 2.36 to 2.38 Cu |m| 0.13 to 0.26
↑ z2 xz yz x2-y2 xy, ↓ z2 yz     0.0000                    0.00      O |m| 0.01 to 0.11 Co |m| 2.36 to 2.38 Cu |m| 0.13 to 0.26
↑ z2 xz yz x2-y2 xy, ↓ z2 xy     0.0000                    0.00      O |m| 0.01 to 0.11 Co |m| 2.36 to 2.38 Cu |m| 0.13 to 0.26
↑ z2 xz yz x2-y2 xy, ↓ xz yz     0.0000                    0.00      O |m| 0.01 to 0.11 Co |m| 2.36 to 2.38 Cu |m| 0.13 to 0.26
↑ z2 xz yz x2-y2 xy, ↓ yz xy     0.0000                    0.00      O |m| 0.01 to 0.11 Co |m| 2.36 to 2.38 Cu |m| 0.13 to 0.26
↑ z2 xz yz x2-y2 xy, ↓ xz xy     0.0000                    0.00      O |m| 0.01 to 0.11 Co |m| 2.36 to 2.38 Cu |m| 0.13 to 0.26
↑ z2 xz yz x2-y2, ↓ z2 yz x2-y2  0.0000                    0.00      O |m| 0.01 to 0.11 Co |m| 2.36 to 2.38 Cu |m| 0.13 to 0.26
↑ z2 yz x2-y2 xy, ↓ z2 yz x2-y2  0.0000                    0.00      O |m| 0.01 to 0.11 Co |m| 2.36 to 2.38 Cu |m| 0.13 to 0.26
↑ z2 xz yz x2-y2 xy, ↓ z2 x2-y2  0.0001                    0.00      O |m| 0.01 to 0.11 Co |m| 2.36 to 2.38 Cu |m| 0.13 to 0.26
↑ z2 xz yz x2-y2 xy, ↓ x2-y2 xy  0.1817                    0.00      O |m| 0.01 to 0.19 Co |m| 2.40 to 2.74 Cu |m| 0.03 to 0.16

The routes to the ground state at that U, polymorph S134. Each is named for its start, which the run is free to leave. The fillings tried have the nominal charge's count of electrons, or one within an electron of it. Where none of them beat the state that the search began with, an element's lowest filling is that state's
route                          E (eV)         gap (eV)  moments (μB)
lowest of all                  -123413.24291  0.0       O |m| 0.01 to 0.11 Co +2.38,+2.36,+2.37,+2.36 Cu |m| 0.13 to 0.26
each element's lowest filling  -123413.24289  0.0       O |m| 0.01 to 0.11 Co +2.38,+2.36,+2.37,+2.36 Cu |m| 0.13 to 0.26
Our code's search              -123413.2429   0.0       O |m| 0.01 to 0.11 Co +2.38,+2.36,+2.37,+2.36 Cu |m| 0.13 to 0.26
U-ramping                      not converged            none

Unlike fillings after relaxation of the cell and atoms in r²SCAN+U+D4, polymorph S134. The spin orders are calculated on filling 1
state                      atoms  volume (Å³ an atom)  space group  E (eV)         gap (eV)  moments (μB)
filling 1                  36     14.708               Pc           -123418.63515  0.213     O |m| 0.01 to 0.12 Co +2.52,+2.52,+2.52,+2.52 Cu |m| 0.03 to 0.49
filling 2 (stopped short)  36     14.31                P1           -123415.6535   0.021     O |m| 0.00 to 0.18 Co +2.35,+2.77,+2.39,+2.71 Cu |m| 0.02 to 0.12

The primitive cell to which the supercells and wavevectors below refer, and its spins, polymorph S134
a =   6.1875   0.0042   0.0039  (Å; length 6.188)
b =   0.0055   6.5677   0.0926  (Å; length 6.568)
c =   0.0112   0.3872  13.0351  (Å; length 13.041)
element  fractional position   moment (μB)
Co       0.6380 0.2070 0.1077  +2.52
Co       0.1012 0.6030 0.9127  +2.52
Co       0.6227 0.2070 0.6078  +2.52
Co       0.1600 0.6027 0.4126  +2.52

Collinear spin orders in r²SCAN+U, polymorph S134: the lowest 14 of 27, each against parallel spins in its own supercell (rows of the matrix on the primitive cell)
supercell    spins     above parallel (meV a primitive cell)  gap (eV)
100/010/002  uuuuuddu  26.199                                 0.22
100/020/001  udduduud  37.233                                 0.22
100/020/001  ududdudu  43.504                                 0.23
100/020/001  uuududdu  48.268                                 0.21
100/010/001  uddu      52.288                                 0.24
100/020/001  uuuddduu  74.881                                 0.21
100/020/001  uuuudddd  75.448                                 0.19
100/010/001  uudd      75.894                                 0.24
100/010/002  uuudddud  84.500                                 0.21
100/020/001  uudddduu  90.485                                 0.22
100/010/002  uuddudud  96.427                                 0.21
100/010/001  udud      116.888                                0.20
200/010/001  uududdud  124.468                                0.27
110/020/001  uduududd  134.218                                0.29

The order that is called the lowest from here on, polymorph S134
uuuu in 100/010/001

Heisenberg fit, E = −Σ J s·s′ over pairs of unit spins within 7.31 Å, polymorph S134: 27 orders, rms energy 130.599 meV, rms miss of an order that is left out 3.796 meV
pair   distance (Å)  pairs a cell  J (meV)  error (meV)
Co–Co  4.57–4.57     2             0.098    0.220
Co–Co  4.87–4.87     2             0.551    0.219
Co–Co  5.59–5.60     2             0.382    0.220
Co–Co  5.67–5.68     2             7.504    0.226
Co–Co  5.82–5.83     2             2.746    0.226
Co–Co  5.84–5.85     2             10.905   0.219
Co–Co  6.19–6.19     4             12.393   0.097
Co–Co  6.24–6.24     2             5.182    0.226
Co–Co  6.37–6.37     2             2.394    0.226
Co–Co  6.52–6.53     4             0.556    0.144
Co–Co  6.57–6.57     4             -0.228   0.099

Our DFT code, HSE06, polymorph S134, the lowest order, run in supercell 100/010/002
Crystal: 72 atoms, lattice volume = 1058.987 Å³
Magnetization: 16.0000 μB (440.0000 up, 424.0000 down)
Absolute magnetization: 30.5507 μB (∫|ρ↑−ρ↓|, with the PAW one-centre terms)
E sigma→0 (E₀):  -246505.606520 eV

Our DFT code, HSE06, polymorph S134, a rival (uuuuuddu in 100/010/002), run in supercell 100/010/002
Crystal: 72 atoms, lattice volume = 1058.987 Å³
Magnetization: 8.0000 μB (436.0000 up, 428.0000 down)
Absolute magnetization: 30.7003 μB (∫|ρ↑−ρ↓|, with the PAW one-centre terms)
E sigma→0 (E₀):  -246505.568213 eV

That rival above the lowest order, polymorph S134. It is the closest among the orders that fit one supercell with the lowest, kept their moments before the hybrid and differ from it in the fitted pairs' alignments. The hybrid's difference is rounded to a hundredth of a meV
functional  meV a primitive cell
r²SCAN+U    26.199
HSE06       19.150

Classical Monte Carlo on the fitted couplings, without anisotropy, polymorph S134. The order parameter m is the root of the spins' share in their strongest wavevector, and the other columns are the largest cell's. χ is from the net moment's mean square with nothing subtracted, so in a cell with a net moment it grows with the cell
T (K)  m, 288 spins  m, 1024 spins  m, 3456 spins  C (k_B a spin)  χ (μB/T a spin)  net moment / saturation  wavevector
44.8   0.893         0.887          0.885          1.00            85.7             0.885                    0 0 0
55.4   0.868         0.857          0.854          0.98            64.5             0.853                    0 0 0
73.6   0.814         0.803          0.796          1.24            42.3             0.796                    0 0 0
91     0.757         0.743          0.733          1.33            29               0.733                    0 0 0
121    0.627         0.604          0.586          1.83            14               0.586                    0 0 0
150    0.413         0.296          0.213          2.20            1.22             0.177                    0 0 0
198    0.266         0.159          0.095          0.48            0.0485           0.041                    0 0.083 0
263    0.241         0.141          0.081          0.22            0.0179           0.029                    0 0.083 0.833

Peaks in that Monte Carlo, polymorph S134
spins  peak of m's variance (K)  maximum of smoothed C (K)  its height (k_B a spin)
288    145.91                    139                        1.98
1024   147.12                    139                        1.84
3456   148.47                    139                        2.02
peak of m's variance for 8 sets of couplings drawn from the fit's errors, each cooled through half as many temperatures, 288 spins (K): 144.0, 140.33, 141.81, 141.45, 142.17, 143.82, 140.94, 141.26
their standard deviation (K): 1.32
m at the lowest temperature (2 K), from the smallest cell to the largest: 0.996, 0.995, 0.995
the largest cell's strongest wavevector at the 56 temperatures below the peak: 0 0 0 at 56
its highest m there: 0.995

The lowest order after its own relaxation in r²SCAN+U+D4, polymorph S134
state         atoms  volume (Å³ an atom)  space group  E (eV)        gap (eV)  moments (μB)
lowest order  36     14.708               Pc           -123418.6325  0.183     O |m| 0.01 to 0.12 Co +2.52,+2.52,+2.52,+2.52 Cu |m| 0.03 to 0.49



Our DFT code, the lowest of the runs with spin–orbit coupling, polymorph S134. Fully relativistic potentials give this energy a zero of its own.
r²SCAN+U gives a shell that isn't half full too little orbital moment, in an f shell by several times, so its orbital and total moments here are unreliable
Magnetization: |M| = 8.0091 μB,  M = (+8.0091, +0.0000, -0.0002) μB
E sigma→0 (E₀):  -123371.733373 eV
--- Hubbard shell moments (per corrected site; Tr N in electrons; μ in μ_B) ---
  shell 0 (Co): Tr N=7.1880  μ_S=(+2.7458, +0.0002, +0.0001)  μ_L=(+0.0954, -0.0026, +0.0014)  μ=(+2.8412, -0.0025, +0.0015)
  shell 1 (Co): Tr N=7.1855  μ_S=(+2.7452, +0.0000, -0.0004)  μ_L=(+0.0962, -0.0011, +0.0039)  μ=(+2.8414, -0.0011, +0.0035)
  shell 2 (Co): Tr N=7.1879  μ_S=(+2.7456, -0.0002, -0.0001)  μ_L=(+0.0954, +0.0026, -0.0014)  μ=(+2.8410, +0.0025, -0.0015)
  shell 3 (Co): Tr N=7.1853  μ_S=(+2.7453, -0.0000, +0.0004)  μ_L=(+0.0961, +0.0012, -0.0039)  μ=(+2.8414, +0.0012, -0.0035)

Our DFT code, high-frequency dielectric tensor by linear response in HSE06, polymorph S134, and the hybrid's share of exact exchange
  5.139    0.000   -0.003
  0.000    4.510    0.456
 -0.003    0.456    4.664
3 / trace = 3 / 14.313 = 0.21
Our DFT code warned that the k-mesh looks too coarse for this response.

On the structure relaxed in r2SCAN+EpsX+D4, polymorph S134 (36 atoms, Pc, 14.479 Å³ an atom). The gaps are between the points of a coarse k-mesh, and so are upper limits
method and order                E (eV)         gap (eV)  net moment (μB)  moments (μB)
r2SCAN+EpsX+D4, lowest order    -123391.2405   2.171     8.0              Co +2.46,+2.46,+2.46,+2.46 Cu |m| 0.00 to 0.65
r2SCAN+EpsX+D4, parallel spins  -123390.84692  1.976     16.0             O |m| 0.05 to 0.17 Co +2.51,+2.51,+2.51,+2.51 Cu |m| 0.02 to 0.68
HSE06+D4, lowest order          -123260.49759  1.462     8.0              Co +2.42,+2.42,+2.42,+2.42 Cu |m| 0.00 to 0.62

The lowest order's own cell after that relaxation, and its moments over 0.3 μB, polymorph S134
a =   6.1746   0.0022   0.0022  (Å; length 6.175)
b =   0.0034   6.5032   0.1261  (Å; length 6.504)
c =   0.0074   0.4505  12.9891  (Å; length 12.997)
element  fractional position   moment (μB)
Co       0.6335 0.2058 0.1082  +2.46
Co       0.1042 0.6020 0.9124  +2.46
Co       0.6275 0.2057 0.6083  +2.46
Co       0.1569 0.6018 0.4124  +2.46
Cu       0.6609 0.5754 0.2764  -0.65
Cu       0.1546 0.9359 0.5959  -0.64
Cu       0.5995 0.5756 0.7764  -0.65
Cu       0.1058 0.9360 0.0960  -0.64

### Limits

An order is the lowest only among the collinear ones that were tried, and on the one state of the open shells that they started from. Any temperature is for classical spins with fitted couplings. For an open f shell that isn't half filled, those leave out the shell's large anisotropy, and the temperature is no prediction.

## Charges and bonding of SrCoCu3O4 in polymorph S134

It is one ordered structure, in space group P1.

Bader's analysis divides space at the surfaces across which the electron density has no gradient, so that each nucleus has a basin. The basins were found in the density of all electrons, rebuilt from the projector-augmented waves, with the weights of Yu and Trinkle in critic2. The smooth valence density was then added up in them, since a grid can't resolve the cusps at the nuclei.

The cell has 36 atoms, and these vectors in Å, which fix the axes x, y and z and all fractional coordinates: a₁ = (6.2192, 0.0026, 0.0040); a₂ = (0.0041, 6.3457, -0.0267); a₃ = (0.0114, 0.1370, 13.0526). The density is that of r²SCAN+rVV10 in VASP at 600 eV, on a 3×3×2 mesh of k-points, and is tabulated on a grid of 108×108×240 points. A Hubbard U − J of 4 eV on the d shell of Co is added, as calculated in VASP for this composition, chosen within the range tried to match half of HSE06's gap, and the structure is kept as it was relaxed, without a U and with the relaxation's own spins. The spins are in the lowest collinear order that was found for a cell of 36 atoms, with all parallel.

```
       N       E                     dE             d eps       ncg     rms          rms(c)
DAV:   1     0.738909215270E+04    0.73891E+04   -0.16007E+05 12270   0.304E+03
DAV:   2     0.142805723569E+04   -0.59610E+04   -0.55178E+04 12482   0.104E+03
DAV:   3    -0.173570291487E+03   -0.16016E+04   -0.14902E+04 16594   0.641E+02
DAV:   4    -0.489637625437E+03   -0.31607E+03   -0.28244E+03 16706   0.327E+02
DAV:   5    -0.555979655954E+03   -0.66342E+02   -0.62583E+02 16800   0.212E+02
DAV:   6    -0.571729857775E+03   -0.15750E+02   -0.15121E+02 16800   0.771E+01    0.815E+01
DAV:   7    -0.385050821334E+03    0.18668E+03   -0.26012E+02 15240   0.337E+02    0.472E+01
DAV:   8    -0.387054942649E+03   -0.20041E+01   -0.81589E+01 16760   0.758E+01    0.331E+01
DAV:   9    -0.388280006314E+03   -0.12251E+01   -0.18470E+01 15248   0.106E+02    0.276E+01
DAV:  10    -0.389113812016E+03   -0.83381E+00   -0.15775E+01 16688   0.433E+01    0.152E+01
DAV:  11    -0.389080906170E+03    0.32906E-01   -0.41157E+00 16384   0.559E+01    0.956E+00
DAV:  12    -0.389303553455E+03   -0.22265E+00   -0.20176E+00 16712   0.311E+01    0.509E+00
DAV:  13    -0.389478011076E+03   -0.17446E+00   -0.77357E-01 16792   0.100E+01    0.307E+00
DAV:  14    -0.389487156719E+03   -0.91456E-02   -0.28404E-01 15944   0.115E+01    0.167E+00
DAV:  15    -0.389501881358E+03   -0.14725E-01   -0.64316E-02 16800   0.187E+00    0.158E+00
DAV:  16    -0.389513082686E+03   -0.11201E-01   -0.17917E-02 16776   0.233E+00    0.131E+00
DAV:  17    -0.389526509415E+03   -0.13427E-01   -0.17250E-02 16408   0.267E+00    0.540E-01
DAV:  18    -0.389530266193E+03   -0.37568E-02   -0.85649E-03 16168   0.203E+00    0.348E-01
DAV:  19    -0.389531084246E+03   -0.81805E-03   -0.24751E-03 16440   0.661E-01    0.258E-01
DAV:  20    -0.389532216950E+03   -0.11327E-02   -0.14738E-03 16592   0.878E-01    0.172E-01
DAV:  21    -0.389532943073E+03   -0.72612E-03   -0.66139E-04 15448   0.481E-01    0.136E-01
DAV:  22    -0.389533998776E+03   -0.10557E-02   -0.34701E-04 12624   0.669E-01    0.102E-01
DAV:  23    -0.389534840019E+03   -0.84124E-03   -0.66799E-04 13944   0.760E-01    0.828E-02
DAV:  24    -0.389535126287E+03   -0.28627E-03   -0.36688E-04 11328   0.313E-01    0.802E-02
DAV:  25    -0.389535401634E+03   -0.27535E-03   -0.11069E-04  9304   0.339E-01    0.684E-02
DAV:  26    -0.389535757111E+03   -0.35548E-03   -0.35626E-04 11352   0.506E-01    0.532E-02
DAV:  27    -0.389535963491E+03   -0.20638E-03   -0.24967E-04  9640   0.315E-01    0.481E-02
DAV:  28    -0.389536222456E+03   -0.25897E-03   -0.22030E-04  9560   0.458E-01    0.445E-02
DAV:  29    -0.389536406086E+03   -0.18363E-03   -0.26481E-04  9736   0.351E-01    0.413E-02
DAV:  30    -0.389536667565E+03   -0.26148E-03   -0.40536E-04 10824   0.627E-01    0.376E-02
DAV:  31    -0.389536885344E+03   -0.21778E-03   -0.58840E-04 13360   0.576E-01    0.343E-02
DAV:  32    -0.389537009973E+03   -0.12463E-03   -0.23749E-04  9576   0.372E-01    0.305E-02
DAV:  33    -0.389537134850E+03   -0.12488E-03   -0.22946E-04  9888   0.532E-01    0.279E-02
DAV:  34    -0.389537217662E+03   -0.82812E-04   -0.29358E-04  9880   0.288E-01    0.249E-02
DAV:  35    -0.389537278441E+03   -0.60780E-04   -0.15519E-04  8528   0.252E-01    0.232E-02
DAV:  36    -0.389537348289E+03   -0.69848E-04   -0.15193E-04  9296   0.441E-01    0.229E-02
DAV:  37    -0.389537411365E+03   -0.63076E-04   -0.25934E-04  9632   0.254E-01    0.201E-02
DAV:  38    -0.389537462460E+03   -0.51095E-04   -0.14470E-04  9000   0.507E-01    0.187E-02
DAV:  39    -0.389537521928E+03   -0.59469E-04   -0.49794E-04 11664   0.494E-01    0.160E-02
DAV:  40    -0.389537566862E+03   -0.44934E-04   -0.32579E-04  9984   0.168E-01    0.149E-02
DAV:  41    -0.389537575392E+03   -0.85300E-05   -0.41339E-05  7344   0.785E-02
   1 F= -.38953758E+03 E0= -.38953758E+03  d E =-.668167E-91  mag=    16.0000
```

This is critic2's table, with the atoms in order of atomic number. Volumes are in bohr³, each of 0.14818 Å³. The last column has the valence electrons in each basin, and the columns cp, ncp and mult, which label the sites, aren't used. Nor are Pop and Lap, the sums of the whole density and its Laplacian, which the cusps spoil.

```
* Integrated atomic properties
# Integrable properties 1 to 4
# Id   cp   ncp   Name  Z   mult     Volume            Pop             Lap          electrons
  1    1    1      O    8   --   8.23222245E+01  9.20723262E+00 -1.08679192E-01  7.19299720E+00
  2    2    2      O    8   --   9.41483505E+01  9.20665177E+00  4.27856795E-02  7.21021971E+00
  3    3    3      O    8   --   8.60101146E+01  9.21536983E+00  9.00401426E-01  7.21681863E+00
  4    4    4      O    8   --   1.00430157E+02  9.29850002E+00 -2.97915438E-01  7.24530363E+00
  5    5    5      O    8   --   9.54461567E+01  9.23706933E+00  9.36890286E-02  7.23308665E+00
  6    6    6      O    8   --   9.40891697E+01  9.19648635E+00  1.24360251E-01  7.20682781E+00
  7    7    7      O    8   --   9.92435286E+01  9.26528256E+00 -8.12871177E-02  7.26496485E+00
  8    8    8      O    8   --   9.55280520E+01  9.27987154E+00  3.67304883E-02  7.23315470E+00
  9    9    9      O    8   --   8.24907008E+01  9.19379314E+00 -1.75619975E-01  7.19366669E+00
  10   10   10     O    8   --   8.66261355E+01  9.22029331E+00  1.53951757E-01  7.19890924E+00
  11   11   11     O    8   --   8.58314924E+01  9.24270737E+00  4.58079245E-01  7.21651512E+00
  12   12   12     O    8   --   1.00286761E+02  9.25890136E+00 -3.75258632E-02  7.24499139E+00
  13   13   13     O    8   --   8.29792579E+01  9.20111003E+00  9.85208463E-02  7.19919891E+00
  14   14   14     O    8   --   8.67417659E+01  9.21359727E+00 -1.48576867E-02  7.19871176E+00
  15   15   15     O    8   --   9.94035536E+01  9.26762914E+00 -4.14592289E-01  7.26528613E+00
  16   16   16     O    8   --   8.29966170E+01  9.24296463E+00  3.74058041E-02  7.19905883E+00
  17   17   17     Co   27  --   6.56419193E+01  2.47231273E+01  2.35645353E-01  1.54087154E+01
  18   18   18     Co   27  --   6.73929535E+01  2.57194789E+01  2.21025582E-01  1.54262942E+01
  19   19   19     Co   27  --   6.56047711E+01  2.99953449E+01 -3.84754324E-01  1.54080512E+01
  20   20   20     Co   27  --   6.74117317E+01  2.63405977E+01  3.17079680E-01  1.54256503E+01
  21   21   21     Cu   29  --   1.14826392E+02  3.03631925E+01 -1.84789642E-01  1.04455912E+01
  22   22   22     Cu   29  --   1.01412532E+02  2.75864606E+01 -9.10619598E-02  1.04313772E+01
  23   23   23     Cu   29  --   1.00858762E+02  2.74127359E+01 -1.32437711E-01  1.04290421E+01
  24   24   24     Cu   29  --   1.08121582E+02  2.81427442E+01 -3.36712492E-02  1.04426630E+01
  25   25   25     Cu   29  --   1.14403528E+02  2.78198146E+01 -4.60956980E-02  1.04454749E+01
  26   26   26     Cu   29  --   1.04442179E+02  2.85447464E+01  1.64529408E-02  1.04128593E+01
  27   27   27     Cu   29  --   1.19348952E+02  3.17039841E+01 -1.43829869E-01  1.04430105E+01
  28   28   28     Cu   29  --   9.61171933E+01  2.73256868E+01  3.92180975E-02  1.04546185E+01
  29   29   29     Cu   29  --   9.64915559E+01  2.76648308E+01 -7.11299226E-03  1.04542648E+01
  30   30   30     Cu   29  --   1.07847959E+02  2.75166922E+01 -1.35471655E-01  1.04432838E+01
  31   31   31     Cu   29  --   1.19310892E+02  2.84141404E+01  8.08851222E-03  1.04435111E+01
  32   32   32     Cu   29  --   1.04444778E+02  3.11209059E+01  2.30845281E-02  1.04132956E+01
  33   33   33     Sr   38  --   1.18221187E+02  3.82785191E+01 -8.59791680E-01  8.38886964E+00
  34   34   34     Sr   38  --   1.15724733E+02  3.71106407E+01  3.48115093E-01  8.38755803E+00
  35   35   35     Sr   38  --   1.18470210E+02  3.57458658E+01 -2.16499614E-01  8.38907768E+00
  36   36   36     Sr   38  --   1.15766894E+02  3.61844029E+01  2.11359643E-01  8.38707796E+00
------------------------------------------------------------------------------------------------
  Sum                            3.47643474E+03  7.45461372E+02 -4.69783379E-11  3.35999998E+02
```

critic2 took 8.2 s, reading the grids included, with 16 threads (AMD EPYC).

The basins hold 336.000 of the cell's 336 valence electrons, and fill 515.15 of its 515.15 Å³. An atom's charge is the valence count that the calculation gives it, less the electrons N in its basin. Its radius is that of a sphere of the basin's volume.

The moments are sums of VASP's spin density in soft-edged spheres round the atoms, as large as can be without overlapping (radii O 0.81 Å, Co 0.82 Å). They miss the spin between the spheres, so they can lie below VASP's projected moments.

| Site | Atoms | Fractional position | Valence | N | Charge (e) | Volume (Å³) | Radius (Å) | Moment in a sphere (μB) |
| --- | --- | --- | --- | --- | --- | --- | --- | --- |
| Sr1 | 1 | 0.603 0.733 0.999 | 10 | 8.389 | +1.611 | 17.52 | 1.61 | 0.00 |
| Sr2 | 1 | 0.012 0.407 0.696 | 10 | 8.388 | +1.612 | 17.15 | 1.60 | 0.00 |
| Sr3 | 1 | 0.656 0.732 0.498 | 10 | 8.389 | +1.611 | 17.56 | 1.61 | 0.00 |
| Sr4 | 1 | 0.248 0.405 0.196 | 10 | 8.387 | +1.613 | 17.15 | 1.60 | 0.00 |
| Co1 | 1 | 0.688 0.193 0.115 | 17 | 15.409 | +1.591 | 9.73 | 1.32 | +2.86 |
| Co2 | 1 | 0.121 0.605 0.921 | 17 | 15.426 | +1.574 | 9.99 | 1.34 | +2.85 |
| Co3 | 1 | 0.573 0.193 0.617 | 17 | 15.408 | +1.592 | 9.72 | 1.32 | +2.86 |
| Co4 | 1 | 0.138 0.605 0.421 | 17 | 15.426 | +1.574 | 9.99 | 1.34 | +2.85 |
| Cu1 | 1 | 0.335 0.184 0.421 | 11 | 10.446 | +0.554 | 17.02 | 1.60 | +0.04 |
| Cu2 | 1 | 0.414 0.885 0.266 | 11 | 10.431 | +0.569 | 15.03 | 1.53 | +0.09 |
| Cu3 | 1 | 0.847 0.886 0.767 | 11 | 10.429 | +0.571 | 14.95 | 1.53 | +0.09 |
| Cu4 | 1 | 0.753 0.594 0.247 | 11 | 10.443 | +0.557 | 16.02 | 1.56 | +0.06 |
| Cu5 | 1 | 0.929 0.184 0.920 | 11 | 10.445 | +0.555 | 16.95 | 1.59 | +0.04 |
| Cu6 | 1 | 0.150 0.909 0.594 | 11 | 10.413 | +0.587 | 15.48 | 1.55 | +0.09 |
| Cu7 | 1 | 0.424 0.214 0.913 | 11 | 10.443 | +0.557 | 17.69 | 1.62 | +0.03 |
| Cu8 | 1 | 0.320 0.956 0.764 | 11 | 10.455 | +0.545 | 14.24 | 1.50 | +0.07 |
| Cu9 | 1 | 0.938 0.955 0.264 | 11 | 10.454 | +0.546 | 14.30 | 1.51 | +0.07 |
| Cu10 | 1 | 0.507 0.595 0.748 | 11 | 10.443 | +0.557 | 15.98 | 1.56 | +0.06 |
| Cu11 | 1 | 0.841 0.213 0.414 | 11 | 10.444 | +0.556 | 17.68 | 1.62 | +0.03 |
| Cu12 | 1 | 0.110 0.907 0.095 | 11 | 10.413 | +0.587 | 15.48 | 1.55 | +0.09 |
| O1 | 1 | 0.167 0.318 0.870 | 6 | 7.193 | -1.193 | 12.20 | 1.43 | +0.10 |
| O2 | 1 | 0.442 0.061 0.158 | 6 | 7.210 | -1.210 | 13.95 | 1.49 | +0.22 |
| O3 | 1 | 0.595 0.110 0.473 | 6 | 7.217 | -1.217 | 12.75 | 1.45 | +0.10 |
| O4 | 1 | 0.048 0.657 0.550 | 6 | 7.245 | -1.245 | 14.88 | 1.53 | +0.19 |
| O5 | 1 | 0.871 0.664 0.855 | 6 | 7.233 | -1.233 | 14.14 | 1.50 | +0.20 |
| O6 | 1 | 0.819 0.064 0.660 | 6 | 7.207 | -1.207 | 13.94 | 1.49 | +0.22 |
| O7 | 1 | 0.628 0.476 0.138 | 6 | 7.265 | -1.265 | 14.71 | 1.52 | +0.16 |
| O8 | 1 | 0.388 0.665 0.355 | 6 | 7.233 | -1.233 | 14.16 | 1.50 | +0.20 |
| O9 | 1 | 0.097 0.317 0.371 | 6 | 7.194 | -1.194 | 12.22 | 1.43 | +0.10 |
| O10 | 1 | 0.287 0.138 0.653 | 6 | 7.199 | -1.199 | 12.84 | 1.45 | +0.13 |
| O11 | 1 | 0.669 0.109 0.971 | 6 | 7.216 | -1.216 | 12.72 | 1.45 | +0.10 |
| O12 | 1 | 0.211 0.655 0.050 | 6 | 7.245 | -1.245 | 14.86 | 1.53 | +0.19 |
| O13 | 1 | 0.897 0.727 0.349 | 6 | 7.199 | -1.199 | 12.30 | 1.43 | +0.12 |
| O14 | 1 | 0.973 0.137 0.153 | 6 | 7.199 | -1.199 | 12.85 | 1.45 | +0.14 |
| O15 | 1 | 0.631 0.478 0.638 | 6 | 7.265 | -1.265 | 14.73 | 1.52 | +0.16 |
| O16 | 1 | 0.363 0.729 0.850 | 6 | 7.199 | -1.199 | 12.30 | 1.43 | +0.12 |

For an error bar the charges were found again in r²SCAN+U with lighter settings: 500 eV, a 2×2×1 mesh, a grid of 90×90×180 points and no rVV10.

```
* Integrated atomic properties
# Integrable properties 1 to 4
# Id   cp   ncp   Name  Z   mult     Volume            Pop             Lap          electrons
  1    1    1      O    8   --   8.26899056E+01  9.17573196E+00  1.08869694E-01  7.19188272E+00
  2    2    2      O    8   --   9.41297174E+01  9.16135805E+00  2.90627111E-02  7.20861047E+00
  3    3    3      O    8   --   8.59838053E+01  9.22799571E+00  3.12021339E-01  7.21392439E+00
  4    4    4      O    8   --   9.98458569E+01  9.27234514E+00  3.28755957E-01  7.23982117E+00
  5    5    5      O    8   --   9.55006898E+01  9.21888852E+00 -1.40981616E-01  7.22974555E+00
  6    6    6      O    8   --   9.40591687E+01  9.19979912E+00 -1.22360921E-02  7.20449883E+00
  7    7    7      O    8   --   9.91871348E+01  9.24611400E+00  2.22228897E-02  7.26149663E+00
  8    8    8      O    8   --   9.55828630E+01  9.34051658E+00 -1.72276236E-01  7.22967887E+00
  9    9    9      O    8   --   8.28770661E+01  9.16500113E+00  4.83331345E-02  7.19274487E+00
  10   10   10     O    8   --   8.66587090E+01  9.15170979E+00 -3.16223802E-02  7.19712294E+00
  11   11   11     O    8   --   8.58011760E+01  9.28538587E+00  6.62409742E-01  7.21365782E+00
  12   12   12     O    8   --   9.97307461E+01  9.52032542E+00  9.97763924E-02  7.23955266E+00
  13   13   13     O    8   --   8.27267201E+01  9.18452621E+00 -1.14759574E-02  7.19401786E+00
  14   14   14     O    8   --   8.67711140E+01  9.13933790E+00 -3.13928142E-02  7.19676078E+00
  15   15   15     O    8   --   9.93390954E+01  9.32330634E+00 -2.49900222E-02  7.26181944E+00
  16   16   16     O    8   --   8.27452933E+01  9.18523888E+00 -1.13324107E-01  7.19394682E+00
  17   17   17     Co   27  --   6.58615565E+01  2.45034151E+01  1.14689028E-01  1.54164631E+01
  18   18   18     Co   27  --   6.73860688E+01  2.46590645E+01 -3.80768458E-02  1.54328508E+01
  19   19   19     Co   27  --   6.58296600E+01  2.43293302E+01  1.62020002E-01  1.54158698E+01
  20   20   20     Co   27  --   6.74171412E+01  2.40752397E+01 -5.93960668E-02  1.54324902E+01
  21   21   21     Cu   29  --   1.14782340E+02  2.72313595E+01  1.62114700E-02  1.04483879E+01
  22   22   22     Cu   29  --   1.01357863E+02  2.79658874E+01  5.63186975E-02  1.04330988E+01
  23   23   23     Cu   29  --   1.00777598E+02  2.83577964E+01  2.25939339E-01  1.04303794E+01
  24   24   24     Cu   29  --   1.08318883E+02  2.69668073E+01 -3.15245166E-02  1.04454811E+01
  25   25   25     Cu   29  --   1.14385630E+02  2.69002957E+01  1.08652874E-02  1.04484867E+01
  26   26   26     Cu   29  --   1.04421695E+02  2.76222169E+01 -1.13204256E-02  1.04146278E+01
  27   27   27     Cu   29  --   1.19403159E+02  2.78963334E+01  1.56397431E-02  1.04450986E+01
  28   28   28     Cu   29  --   9.61529437E+01  2.76153214E+01 -7.24200210E-02  1.04562441E+01
  29   29   29     Cu   29  --   9.64940795E+01  2.71757682E+01 -8.57474698E-02  1.04556382E+01
  30   30   30     Cu   29  --   1.08049757E+02  2.69071940E+01 -8.83693114E-03  1.04464994E+01
  31   31   31     Cu   29  --   1.19344338E+02  2.71152296E+01  1.92880982E-02  1.04456308E+01
  32   32   32     Cu   29  --   1.04394250E+02  2.79020708E+01 -1.47674244E-02  1.04145496E+01
  33   33   33     Sr   38  --   1.18090376E+02  3.76816460E+01 -6.27142497E-01  8.38727410E+00
  34   34   34     Sr   38  --   1.15975320E+02  3.54108773E+01 -1.93524407E-01  8.38737208E+00
  35   35   35     Sr   38  --   1.18357704E+02  3.64241383E+01 -5.49981646E-01  8.38748713E+00
  36   36   36     Sr   38  --   1.16005316E+02  3.48394581E+01 -1.38604887E-03  8.38678030E+00
------------------------------------------------------------------------------------------------
  Sum                            3.47643474E+03  7.19377030E+02 -2.25133759E-11  3.35999992E+02
```

critic2 took 4.5 s, reading the grids included, with 16 threads (AMD EPYC).

Then they were found with those settings in the hybrid HSE06, with no U.

```
       N       E                     dE             d eps       ncg     rms          rms(c)
DAV:   1    -0.264540916301E+03   -0.26454E+03   -0.49330E+00  5680   0.524E+01    0.500E+00
DAV:   2    -0.264608671737E+03   -0.67755E-01   -0.39836E+00  5600   0.301E+01    0.673E+00
DAV:   3    -0.264678202298E+03   -0.69531E-01   -0.56269E-01  5888   0.738E+00    0.798E+00
DAV:   4    -0.264680705188E+03   -0.25029E-02   -0.20272E-01  5192   0.739E+00    0.682E+00
DAV:   5    -0.264681247502E+03   -0.54231E-03   -0.71871E-02  4652   0.317E+00    0.662E+00
DAV:   6    -0.264680347884E+03    0.89962E-03   -0.20801E-02  4520   0.157E+00    0.558E+00
DAV:   7    -0.264678006144E+03    0.23417E-02   -0.17671E-03  2160   0.122E+00    0.425E+00
DAV:   8    -0.264676903107E+03    0.11030E-02   -0.27102E-03  2336   0.645E-01    0.335E+00
DAV:   9    -0.264676362979E+03    0.54013E-03   -0.23507E-03  2308   0.539E-01    0.264E+00
DAV:  10    -0.264676147583E+03    0.21540E-03   -0.19455E-03  2148   0.599E-01    0.209E+00
DAV:  11    -0.264676084486E+03    0.63097E-04   -0.13568E-03  1964   0.480E-01    0.164E+00
DAV:  12    -0.264676069306E+03    0.15180E-04   -0.87520E-04  1848   0.544E-01    0.126E+00
DAV:  13    -0.264676126106E+03   -0.56800E-04   -0.11154E-03  1900   0.388E-01    0.102E+00
DAV:  14    -0.264676172974E+03   -0.46868E-04   -0.68737E-04  1768   0.510E-01
   1 F= -.26467617E+03 E0= -.26467617E+03  d E =-.277899E-16  mag=    16.0000
```

```
* Integrated atomic properties
# Integrable properties 1 to 4
# Id   cp   ncp   Name  Z   mult     Volume            Pop             Lap          electrons
  1    1    1      O    8   --   8.34323714E+01  9.18081302E+00  1.05990882E-01  7.19657713E+00
  2    2    2      O    8   --   9.46809424E+01  9.15687106E+00  3.99154838E-02  7.20401821E+00
  3    3    3      O    8   --   8.67539124E+01  9.23244205E+00  3.02998214E-01  7.21789858E+00
  4    4    4      O    8   --   1.00230469E+02  9.26763495E+00  3.15639695E-01  7.23528130E+00
  5    5    5      O    8   --   9.61220450E+01  9.21813330E+00 -1.36369747E-01  7.22880283E+00
  6    6    6      O    8   --   9.45951674E+01  9.19520190E+00 -1.27657371E-02  7.19970335E+00
  7    7    7      O    8   --   9.96161513E+01  9.24598462E+00  2.82129904E-02  7.26137852E+00
  8    8    8      O    8   --   9.62075691E+01  9.33978288E+00 -1.67821723E-01  7.22882091E+00
  9    9    9      O    8   --   8.36293098E+01  9.17017694E+00  4.33754856E-02  7.19755906E+00
  10   10   10     O    8   --   8.73501339E+01  9.15347624E+00 -1.41124531E-02  7.19856203E+00
  11   11   11     O    8   --   8.65614356E+01  9.28955683E+00  6.71972276E-01  7.21739520E+00
  12   12   12     O    8   --   1.00123289E+02  9.51565887E+00  6.93771599E-02  7.23511712E+00
  13   13   13     O    8   --   8.34445298E+01  9.18857368E+00 -2.24006427E-02  7.19776245E+00
  14   14   14     O    8   --   8.74649108E+01  9.14117183E+00 -3.74310220E-02  7.19821322E+00
  15   15   15     O    8   --   9.97818219E+01  9.32339079E+00 -2.44885925E-02  7.26191431E+00
  16   16   16     O    8   --   8.34667466E+01  9.18930792E+00 -1.62875058E-01  7.19766086E+00
  17   17   17     Co   27  --   6.67404357E+01  2.45168330E+01  1.03653029E-01  1.54298001E+01
  18   18   18     Co   27  --   6.81534141E+01  2.46699943E+01 -1.60494806E-02  1.54434058E+01
  19   19   19     Co   27  --   6.67094370E+01  2.43433133E+01  1.39711972E-01  1.54296149E+01
  20   20   20     Co   27  --   6.81771031E+01  2.40859590E+01 -4.24372591E-02  1.54427400E+01
  21   21   21     Cu   29  --   1.13345768E+02  2.72276121E+01 -4.01359818E-03  1.04450083E+01
  22   22   22     Cu   29  --   1.00600874E+02  2.79706067E+01  5.90204042E-02  1.04378322E+01
  23   23   23     Cu   29  --   1.00035084E+02  2.83628048E+01  2.08880135E-01  1.04353634E+01
  24   24   24     Cu   29  --   1.07227452E+02  2.69691919E+01 -2.56239668E-02  1.04480603E+01
  25   25   25     Cu   29  --   1.12934027E+02  2.68962931E+01 -1.91613492E-04  1.04448236E+01
  26   26   26     Cu   29  --   1.03347617E+02  2.76264393E+01 -1.32143932E-02  1.04190028E+01
  27   27   27     Cu   29  --   1.17879366E+02  2.78881354E+01  5.07430056E-02  1.04374704E+01
  28   28   28     Cu   29  --   9.52898396E+01  2.76136989E+01 -8.12240735E-02  1.04547075E+01
  29   29   29     Cu   29  --   9.56329375E+01  2.71742034E+01 -1.03073417E-01  1.04541797E+01
  30   30   30     Cu   29  --   1.06960432E+02  2.69094594E+01  2.32339466E-02  1.04489422E+01
  31   31   31     Cu   29  --   1.17841169E+02  2.71071159E+01  3.61248383E-02  1.04381144E+01
  32   32   32     Cu   29  --   1.03310484E+02  2.79062408E+01 -1.71432135E-03  1.04188515E+01
  33   33   33     Sr   38  --   1.18189076E+02  3.76674826E+01 -6.30026968E-01  8.37374049E+00
  34   34   34     Sr   38  --   1.16052152E+02  3.53970260E+01 -1.92872649E-01  8.37412239E+00
  35   35   35     Sr   38  --   1.18463630E+02  3.64099797E+01 -5.18399783E-01  8.37395334E+00
  36   36   36     Sr   38  --   1.16083637E+02  3.48256492E+01  8.25698129E-03  8.37359314E+00
------------------------------------------------------------------------------------------------
  Sum                            3.47643474E+03  7.19376216E+02 -2.10742101E-11  3.35999992E+02
```

The error bar is the root of the sum of the squares of the two changes in each element's mean. It covers the settings and the choice between these two functionals, and not the choice of how to divide space.

| Element | First run (e) | Lighter settings (e) | HSE06 (e) | ± |
| --- | --- | --- | --- | --- |
| Sr | +1.612 | +1.613 | +1.626 | 0.013 |
| Co | +1.583 | +1.576 | +1.564 | 0.014 |
| Cu | +0.562 | +0.560 | +0.560 | 0.002 |
| O | -1.220 | -1.217 | -1.217 | 0.003 |

Hirshfeld's rule divides space otherwise. It shares the density at each point among the atoms in proportion to their free, neutral densities, and usually gives smaller charges. Here it was applied to the smooth valence density of the first run.

```
* Integrated atomic properties
# Integrable properties 1 to 4
# Id   cp   ncp   Name  Z   mult     Volume            Pop             Lap          electrons
  1    1    1      O    8   --   5.28096738E+01  8.35348753E+00 -1.83102524E+00  6.33598664E+00
  2    2    2      O    8   --   5.65846953E+01  8.34349265E+00 -1.97283876E+00  6.34708013E+00
  3    3    3      O    8   --   5.33748068E+01  8.34649232E+00 -1.86038375E+00  6.34461123E+00
  4    4    4      O    8   --   5.75125824E+01  8.40953523E+00 -2.04101916E+00  6.35694454E+00
  5    5    5      O    8   --   5.74977880E+01  8.36089271E+00 -2.01212324E+00  6.35749927E+00
  6    6    6      O    8   --   5.65527474E+01  8.33562799E+00 -1.95112382E+00  6.34605856E+00
  7    7    7      O    8   --   5.71108469E+01  8.37771768E+00 -2.05619217E+00  6.37719620E+00
  8    8    8      O    8   --   5.75088662E+01  8.40382342E+00 -2.01239807E+00  6.35767930E+00
  9    9    9      O    8   --   5.28680632E+01  8.33983383E+00 -1.82870389E+00  6.33643278E+00
  10   10   10     O    8   --   5.37870640E+01  8.35919256E+00 -1.87993604E+00  6.33591682E+00
  11   11   11     O    8   --   5.33157261E+01  8.37355996E+00 -1.86320816E+00  6.34405280E+00
  12   12   12     O    8   --   5.74829613E+01  8.37027388E+00 -2.03272317E+00  6.35697129E+00
  13   13   13     O    8   --   5.23337537E+01  8.34147997E+00 -1.88258995E+00  6.33681403E+00
  14   14   14     O    8   --   5.38124364E+01  8.35247368E+00 -1.88132718E+00  6.33569134E+00
  15   15   15     O    8   --   5.71888476E+01  8.38018041E+00 -2.04717199E+00  6.37763148E+00
  16   16   16     O    8   --   5.23644391E+01  8.38369974E+00 -1.88870857E+00  6.33704179E+00
  17   17   17     Co   27  --   1.15835830E+02  2.59311253E+01  2.44322283E+00  1.65972999E+01
  18   18   18     Co   27  --   1.15428007E+02  2.69117971E+01  2.37020427E+00  1.65990680E+01
  19   19   19     Co   27  --   1.15795267E+02  3.12040532E+01  2.37493034E+00  1.65973338E+01
  20   20   20     Co   27  --   1.15535308E+02  2.75328536E+01  2.36137055E+00  1.65984117E+01
  21   21   21     Cu   29  --   1.16679119E+02  3.06655640E+01  3.07213351E-01  1.07589547E+01
  22   22   22     Cu   29  --   1.08204025E+02  2.79066136E+01  3.40987980E-01  1.07620706E+01
  23   23   23     Cu   29  --   1.07911743E+02  2.77351393E+01  3.44986027E-01  1.07619891E+01
  24   24   24     Cu   29  --   1.11440781E+02  2.84448924E+01  2.73663513E-01  1.07563157E+01
  25   25   25     Cu   29  --   1.16340792E+02  2.81224525E+01  3.35664824E-01  1.07591272E+01
  26   26   26     Cu   29  --   1.09184659E+02  2.88712011E+01  3.87915013E-01  1.07506179E+01
  27   27   27     Cu   29  --   1.18929325E+02  3.19963714E+01  3.15693081E-01  1.07454202E+01
  28   28   28     Cu   29  --   1.03835605E+02  2.76477299E+01  4.53708633E-01  1.07857140E+01
  29   29   29     Cu   29  --   1.04192492E+02  2.79867066E+01  4.46500363E-01  1.07851579E+01
  30   30   30     Cu   29  --   1.11232369E+02  2.78189322E+01  2.85131054E-01  1.07570180E+01
  31   31   31     Cu   29  --   1.19004894E+02  2.87066903E+01  3.51792075E-01  1.07460811E+01
  32   32   32     Cu   29  --   1.09090160E+02  3.14467300E+01  3.50959559E-01  1.07504850E+01
  33   33   33     Sr   38  --   1.99967702E+02  3.96178319E+01  4.27960110E+00  9.72168976E+00
  34   34   34     Sr   38  --   1.97419140E+02  3.84622914E+01  4.37203524E+00  9.73138314E+00
  35   35   35     Sr   38  --   2.00510838E+02  3.70845120E+01  4.27650781E+00  9.72123200E+00
  36   36   36     Sr   38  --   1.97791386E+02  3.75361206E+01  4.36938557E+00  9.73101990E+00
------------------------------------------------------------------------------------------------
  Sum                            3.47643474E+03  7.45461372E+02  2.59820609E-10  3.35999998E+02
```

critic2 took 16.3 s, reading the grids included, with 16 threads (AMD EPYC).

| Element | Valence | Mean N | Hirshfeld charge (e) | Bader charge (e) |
| --- | --- | --- | --- | --- |
| Sr | 10 | 9.726 | +0.274 | +1.612 |
| Co | 17 | 16.598 | +0.402 | +1.583 |
| Cu | 11 | 10.760 | +0.240 | +0.562 |
| O | 6 | 6.349 | -0.349 | -1.220 |

The nominal charges are oxidation states that were assumed with the composition, and not calculated, so they need not be this structure's. Against them the mean Bader charges are Sr +1.61 for +2 (81%), Co +1.58 for +3 (53%), Cu +0.56 for +1 (56%) and O -1.22 for -2 (61%).

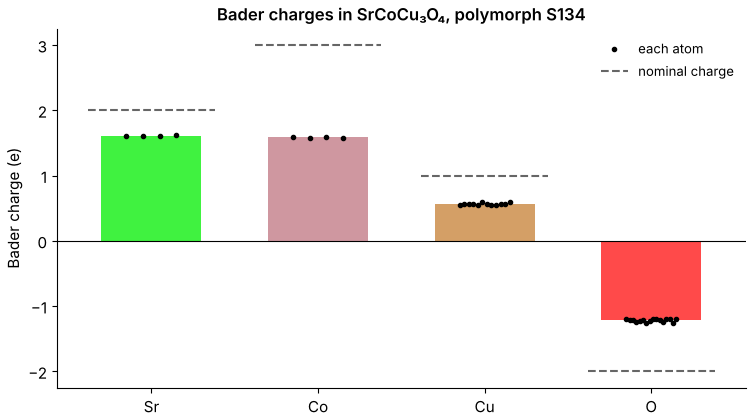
The Bader charge of each atom (dots) and each element's mean (bars), with the assumed nominal charges (dashed).

Neighbours are pairs with no third atom in the sphere that they span, and within 1.2 times either atom's nearest distance, with each distance scaled by the two covalent radii. A contact with under a fifth of the density of the densest one between the same elements is left out, as is one whose line dips twice. Along each pair's straight line the density of all electrons was interpolated, and its least value found. That lies close to the bond critical point of an unbent bond. It is low where closed shells touch, and higher where electrons are shared. Its place divides the distance into two radii.

| Pair | Distance (Å) | In the cell | Least density (e/Å³) | First radius (Å) | Second radius (Å) |
| --- | --- | --- | --- | --- | --- |
| Cu4–O7 | 1.794 | 1 | 0.909 | 0.88 | 0.91 |
| Cu10–O15 | 1.795 | 1 | 0.908 | 0.88 | 0.92 |
| Cu3–O6 | 1.801 | 1 | 0.891 | 0.88 | 0.92 |
| Cu2–O2 | 1.803 | 1 | 0.890 | 0.88 | 0.92 |
| Cu5–O11 | 1.815 | 1 | 0.858 | 0.89 | 0.93 |
| Cu6–O4 | 1.815 | 1 | 0.863 | 0.89 | 0.93 |
| Cu12–O12 | 1.815 | 1 | 0.864 | 0.89 | 0.93 |
| Cu1–O3 | 1.816 | 1 | 0.858 | 0.89 | 0.93 |
| Cu11–O9 | 1.816 | 1 | 0.855 | 0.89 | 0.93 |
| Cu7–O1 | 1.817 | 1 | 0.854 | 0.89 | 0.93 |
| Cu2–O8 | 1.818 | 1 | 0.851 | 0.89 | 0.93 |
| Cu3–O5 | 1.819 | 1 | 0.851 | 0.89 | 0.93 |
| Cu1–O9 | 1.822 | 1 | 0.852 | 0.89 | 0.93 |
| Cu5–O1 | 1.822 | 1 | 0.854 | 0.89 | 0.93 |
| Cu4–O13 | 1.824 | 1 | 0.844 | 0.89 | 0.93 |
| Cu10–O16 | 1.825 | 1 | 0.842 | 0.89 | 0.93 |
| Cu11–O3 | 1.827 | 1 | 0.830 | 0.90 | 0.93 |
| Cu7–O11 | 1.828 | 1 | 0.828 | 0.90 | 0.93 |
| Cu8–O16 | 1.835 | 1 | 0.823 | 0.90 | 0.94 |
| Cu9–O13 | 1.835 | 1 | 0.823 | 0.90 | 0.94 |
| Cu6–O10 | 1.854 | 1 | 0.784 | 0.91 | 0.95 |
| Cu12–O14 | 1.854 | 1 | 0.783 | 0.91 | 0.95 |
| Cu9–O14 | 1.865 | 1 | 0.769 | 0.91 | 0.95 |
| Cu8–O10 | 1.866 | 1 | 0.768 | 0.91 | 0.95 |
| Co2–O12 | 1.806 | 1 | 0.954 | 0.90 | 0.90 |
| Co4–O4 | 1.807 | 1 | 0.953 | 0.90 | 0.90 |
| Co2–O5 | 1.815 | 1 | 0.935 | 0.91 | 0.91 |
| Co4–O8 | 1.815 | 1 | 0.933 | 0.91 | 0.91 |
| Co3–O6 | 1.822 | 1 | 0.915 | 0.91 | 0.91 |
| Co1–O2 | 1.829 | 1 | 0.899 | 0.91 | 0.91 |
| Co1–O7 | 1.860 | 1 | 0.816 | 0.91 | 0.95 |
| Co3–O15 | 1.862 | 1 | 0.811 | 0.91 | 0.95 |
| Co1–O14 | 1.872 | 1 | 0.796 | 0.92 | 0.95 |
| Co3–O10 | 1.874 | 1 | 0.793 | 0.92 | 0.96 |
| Co4–O13 | 1.928 | 1 | 0.677 | 0.94 | 0.98 |
| Co2–O16 | 1.929 | 1 | 0.675 | 0.95 | 0.98 |
| Co1–O11 | 1.954 | 1 | 0.649 | 0.96 | 1.00 |
| Co3–O3 | 1.957 | 1 | 0.643 | 0.96 | 1.00 |
| Co2–O1 | 1.960 | 1 | 0.634 | 0.96 | 1.00 |
| Co4–O9 | 1.960 | 1 | 0.634 | 0.96 | 1.00 |
| Sr3–O15 | 2.429 | 1 | 0.288 | 1.26 | 1.17 |
| Sr1–O7 | 2.433 | 1 | 0.286 | 1.27 | 1.17 |
| Sr3–O3 | 2.448 | 1 | 0.279 | 1.27 | 1.18 |
| Sr1–O11 | 2.450 | 1 | 0.278 | 1.27 | 1.18 |
| Sr3–O13 | 2.452 | 1 | 0.274 | 1.28 | 1.18 |
| Sr1–O16 | 2.453 | 1 | 0.273 | 1.28 | 1.18 |
| Sr4–O12 | 2.480 | 1 | 0.251 | 1.29 | 1.19 |
| Sr2–O4 | 2.481 | 1 | 0.251 | 1.29 | 1.19 |
| Sr4–O14 | 2.481 | 1 | 0.251 | 1.29 | 1.19 |
| Sr2–O10 | 2.482 | 1 | 0.251 | 1.29 | 1.19 |
| Sr4–O7 | 2.522 | 1 | 0.237 | 1.31 | 1.21 |
| Sr4–O9 | 2.528 | 1 | 0.229 | 1.31 | 1.21 |
| Sr2–O15 | 2.529 | 1 | 0.234 | 1.32 | 1.21 |
| Sr2–O1 | 2.534 | 1 | 0.226 | 1.32 | 1.22 |
| Sr2–O6 | 2.538 | 1 | 0.226 | 1.32 | 1.22 |
| Sr4–O2 | 2.543 | 1 | 0.224 | 1.32 | 1.22 |
| Sr3–O8 | 2.545 | 1 | 0.221 | 1.32 | 1.22 |
| Sr1–O5 | 2.551 | 1 | 0.219 | 1.33 | 1.22 |
| Sr1–O12 | 2.575 | 1 | 0.209 | 1.34 | 1.24 |
| Sr3–O4 | 2.577 | 1 | 0.208 | 1.34 | 1.24 |
| Sr2–O5 | 2.788 | 1 | 0.135 | 1.42 | 1.37 |
| Sr4–O8 | 2.801 | 1 | 0.131 | 1.43 | 1.37 |
| Cu12–Cu9 | 2.475 | 1 | 0.287 | 1.24 | 1.24 |
| Cu6–Cu8 | 2.479 | 1 | 0.285 | 1.24 | 1.24 |
| Cu10–Cu8 | 2.576 | 1 | 0.261 | 1.29 | 1.29 |
| Cu4–Cu9 | 2.578 | 1 | 0.261 | 1.29 | 1.29 |
| Cu11–Cu9 | 2.625 | 1 | 0.212 | 1.31 | 1.31 |
| Cu7–Cu8 | 2.627 | 1 | 0.211 | 1.31 | 1.31 |
| Cu3–Cu5 | 2.803 | 1 | 0.159 | 1.40 | 1.40 |
| Cu2–Cu4 | 2.815 | 1 | 0.149 | 1.41 | 1.41 |
| Cu1–Cu2 | 2.819 | 1 | 0.155 | 1.41 | 1.41 |
| Cu10–Cu3 | 2.820 | 1 | 0.148 | 1.41 | 1.41 |
| Sr2–Cu10 | 3.371 | 1 | 0.058 | 1.65 | 1.72 |
| Sr4–Cu4 | 3.371 | 1 | 0.058 | 1.65 | 1.72 |
| Sr3–Cu6 | 3.570 | 1 | 0.046 | 1.71 | 1.86 |
| Sr1–Cu12 | 3.574 | 1 | 0.045 | 1.72 | 1.86 |

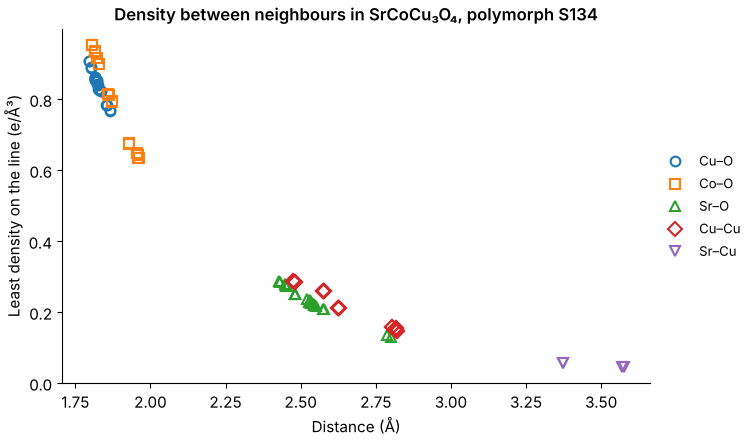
The least electron density on the straight line between each pair of neighbours, against their distance.

This is the density in e/Å³ along the densest contact of each pair of elements, against the share of the way from the first atom to the second.

| Share | Cu–O, 1.79 Å | Co–O, 1.81 Å | Sr–O, 2.43 Å | Cu–Cu, 2.47 Å | Sr–Cu, 3.37 Å |
| --- | --- | --- | --- | --- | --- |
| 0.15 | 42.5 | 32.8 | 19.4 | 23.5 | 4.86 |
| 0.20 | 24.3 | 21 | 5.45 | 8.52 | 2.47 |
| 0.25 | 11.6 | 11.2 | 3.08 | 3.08 | 1.23 |
| 0.30 | 5.29 | 5.48 | 1.94 | 1.28 | 0.551 |
| 0.35 | 2.53 | 2.74 | 1.15 | 0.647 | 0.237 |
| 0.40 | 1.4 | 1.54 | 0.661 | 0.405 | 0.11 |
| 0.45 | 0.99 | 1.06 | 0.401 | 0.31 | 0.0657 |
| 0.50 | 0.911 | 0.954 | 0.297 | 0.287 | 0.0587 |
| 0.55 | 1.04 | 1.07 | 0.305 | 0.309 | 0.0724 |
| 0.60 | 1.34 | 1.37 | 0.41 | 0.402 | 0.108 |
| 0.65 | 1.86 | 1.89 | 0.643 | 0.643 | 0.179 |
| 0.70 | 2.63 | 2.68 | 1.09 | 1.27 | 0.331 |
| 0.75 | 3.74 | 3.81 | 1.91 | 3.08 | 0.736 |
| 0.80 | 5.17 | 5.27 | 3.31 | 8.53 | 2.07 |
| 0.85 | 7.07 | 7.2 | 5.42 | 23.5 | 7.65 |

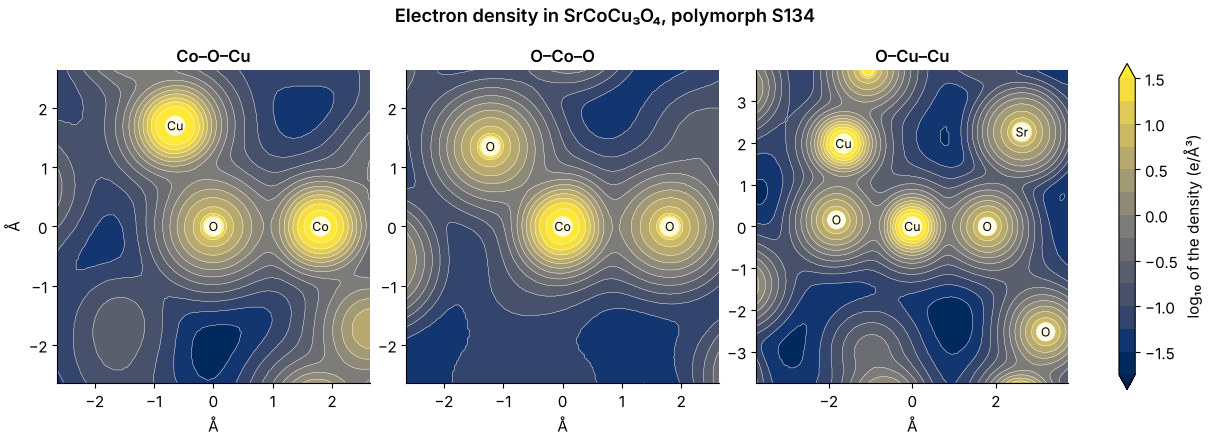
The density of all electrons in planes through Co–O–Cu, O–Co–O and O–Cu–Cu, with contours a quarter of a decade apart. Atoms within 0.35 Å of a plane are labelled.

The electron localisation function, ELF, is near 1 where electrons pair, 0.5 in a uniform gas, and near 0 between closed shells. It was found from the smooth valence orbitals, as the mean of the two spins', on a grid of 40×40×80 points, so it is only qualitative near a nucleus, and means nothing inside the cores. These are its values along the same lines.

| Share | Cu–O | Co–O | Sr–O | Cu–Cu | Sr–Cu |
| --- | --- | --- | --- | --- | --- |
| 0.25 | 0.02 | 0.59 | 0.87 | 0.18 | 0.88 |
| 0.30 | 0.05 | 0.48 | 0.86 | 0.22 | 0.78 |
| 0.35 | 0.09 | 0.33 | 0.80 | 0.18 | 0.48 |
| 0.40 | 0.13 | 0.21 | 0.56 | 0.15 | 0.13 |
| 0.45 | 0.18 | 0.17 | 0.23 | 0.15 | 0.03 |
| 0.50 | 0.30 | 0.26 | 0.10 | 0.16 | 0.05 |
| 0.55 | 0.53 | 0.47 | 0.14 | 0.15 | 0.14 |
| 0.60 | 0.73 | 0.69 | 0.40 | 0.14 | 0.26 |
| 0.65 | 0.82 | 0.81 | 0.70 | 0.18 | 0.30 |
| 0.70 | 0.82 | 0.83 | 0.83 | 0.21 | 0.27 |
| 0.75 | 0.78 | 0.79 | 0.87 | 0.18 | 0.27 |

| Pair | Mean ELF where the density is least |
| --- | --- |
| Cu–O | 0.25 |
| Co–O | 0.23 |
| Sr–O | 0.08 |
| Cu–Cu | 0.15 |
| Sr–Cu | 0.04 |

Its maxima above 0.6 that lie over 0.45 Å from every nucleus mark bonding pairs, lone pairs, or the closed outer shell of an anion or a cation. One this close to a heavy atom can lie inside its core. In a void with almost no density the function is unreliable. Those over 0.5 Å beyond the nearest atom's covalent radius aren't listed. This is the highest beside each site.

| Nearest site | ELF | Fractional position | Distance (Å) | Next nearest | Its distance (Å) |
| --- | --- | --- | --- | --- | --- |
| Sr1 | 0.90 | 0.575 0.625 0.988 | 0.72 | O7 | 2.19 |
| Sr3 | 0.90 | 0.675 0.625 0.488 | 0.70 | O15 | 2.18 |
| Sr2 | 0.90 | 0.000 0.350 0.650 | 0.71 | O6 | 2.14 |
| Sr4 | 0.90 | 0.250 0.350 0.150 | 0.69 | O2 | 2.19 |
| O9 | 0.88 | 0.100 0.325 0.325 | 0.60 | Sr4 | 1.98 |
| O10 | 0.88 | 0.225 0.200 0.662 | 0.57 | Sr2 | 1.92 |
| O1 | 0.88 | 0.175 0.325 0.825 | 0.59 | Sr2 | 2.03 |
| O14 | 0.87 | 0.050 0.200 0.150 | 0.63 | Sr4 | 1.89 |
| O11 | 0.87 | 0.650 0.025 0.975 | 0.55 | Sr1 | 1.90 |
| O3 | 0.87 | 0.600 0.025 0.475 | 0.54 | Sr3 | 1.91 |
| O13 | 0.87 | 0.850 0.750 0.388 | 0.59 | Sr3 | 1.89 |
| O16 | 0.87 | 0.425 0.750 0.888 | 0.64 | Sr1 | 1.83 |
| O15 | 0.87 | 0.625 0.525 0.600 | 0.58 | Sr3 | 1.87 |
| O7 | 0.87 | 0.625 0.525 0.100 | 0.58 | Sr1 | 1.86 |
| O8 | 0.86 | 0.475 0.650 0.375 | 0.61 | Sr3 | 2.03 |
| O2 | 0.86 | 0.375 0.125 0.150 | 0.59 | Sr4 | 2.03 |
| O5 | 0.86 | 0.800 0.650 0.888 | 0.62 | Sr1 | 1.98 |
| O12 | 0.86 | 0.225 0.600 0.088 | 0.60 | Sr4 | 1.88 |
| O4 | 0.86 | 0.050 0.600 0.588 | 0.61 | Sr2 | 1.88 |
| O6 | 0.86 | 0.900 0.100 0.650 | 0.57 | Cu3 | 2.07 |

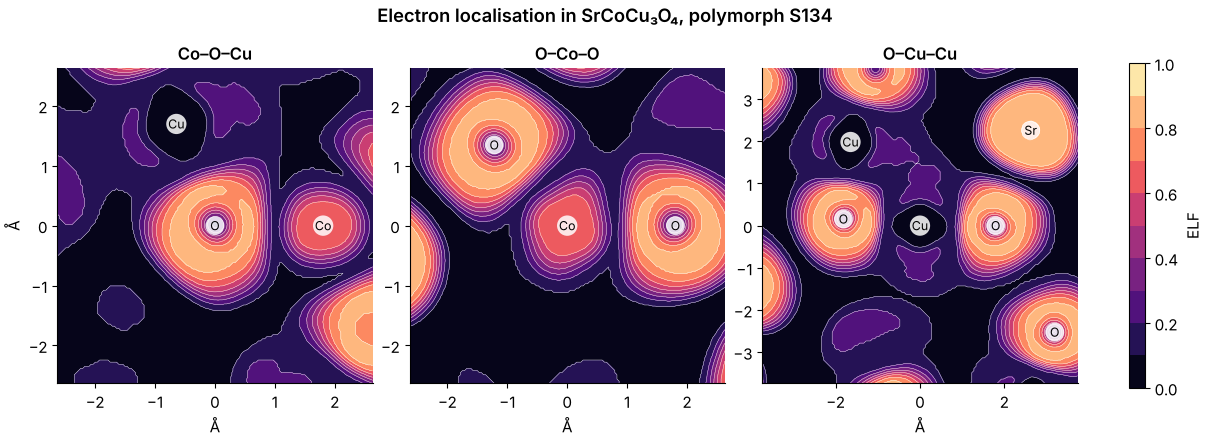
The electron localisation function of the valence electrons in planes through Co–O–Cu, O–Co–O and O–Cu–Cu. Atoms within 0.35 Å of a plane are labelled, and values inside their cores mean nothing. Any specks or ragged edges where the density is low are numerical noise.

VASP averages an electron's electrostatic energy in the smooth density over a small sphere round each nucleus. Between atoms of one element, a lower energy tends to bind the core electrons more tightly. It isn't a core level, which also feels exchange and correlation, and the true shape of the atom's own shells inside its sphere. So calculated core levels can split by more or less. These are VASP's values in eV, with the atoms in order of atomic number.

```
 average (electrostatic) potential at core
       1-120.8988       2-120.4870       3-120.9219       4-120.6607       5-120.5519
       6-120.5020       7-120.3316       8-120.5447       9-120.9011      10-120.9715
      11-120.9372      12-120.6618      13-120.8179      14-120.9823      15-120.3147
      16-120.8114      17 -94.6728      18 -94.6839      19 -94.6693      20 -94.6831
      21 -60.5692      22 -60.5941      23 -60.5977      24 -60.4634      25 -60.5786
      26 -60.5987      27 -60.5635      28 -60.6636      29 -60.6630      30 -60.4588
      31 -60.5653      32 -60.6055      33 -61.0319      34 -60.9892      35 -61.0262
      36 -60.9853
```

| Site | Energy at the core (eV) | Below the element's mean (eV) | Madelung potential of the Bader charges (V) | Of the nominal charges (V) |
| --- | --- | --- | --- | --- |
| Sr1 | -61.032 | +0.02 | -14.13 | -18.93 |
| Sr2 | -60.989 | -0.02 | -14.45 | -19.58 |
| Sr3 | -61.026 | +0.02 | -14.12 | -18.93 |
| Sr4 | -60.985 | -0.02 | -14.46 | -19.58 |
| Co1 | -94.673 | 0.00 | -18.95 | -33.60 |
| Co2 | -94.684 | +0.01 | -18.71 | -33.55 |
| Co3 | -94.669 | -0.01 | -18.98 | -33.67 |
| Co4 | -94.683 | +0.01 | -18.72 | -33.56 |
| Cu1 | -60.569 | -0.01 | -7.98 | -13.25 |
| Cu2 | -60.594 | +0.02 | -8.39 | -14.16 |
| Cu3 | -60.598 | +0.02 | -8.41 | -14.18 |
| Cu4 | -60.463 | -0.11 | -8.29 | -14.18 |
| Cu5 | -60.579 | 0.00 | -7.98 | -13.23 |
| Cu6 | -60.599 | +0.02 | -8.37 | -13.87 |
| Cu7 | -60.563 | -0.01 | -8.49 | -14.16 |
| Cu8 | -60.664 | +0.09 | -7.49 | -12.56 |
| Cu9 | -60.663 | +0.09 | -7.49 | -12.54 |
| Cu10 | -60.459 | -0.12 | -8.29 | -14.19 |
| Cu11 | -60.565 | -0.01 | -8.48 | -14.16 |
| Cu12 | -60.605 | +0.03 | -8.36 | -13.83 |
| O1 | -120.899 | +0.19 | +12.83 | +22.31 |
| O2 | -120.487 | -0.22 | +13.01 | +21.84 |
| O3 | -120.922 | +0.22 | +13.36 | +22.71 |
| O4 | -120.661 | -0.05 | +14.35 | +23.07 |
| O5 | -120.552 | -0.15 | +13.89 | +23.00 |
| O6 | -120.502 | -0.20 | +12.98 | +21.84 |
| O7 | -120.332 | -0.37 | +14.38 | +22.82 |
| O8 | -120.545 | -0.16 | +13.88 | +22.99 |
| O9 | -120.901 | +0.20 | +12.86 | +22.33 |
| O10 | -120.972 | +0.27 | +13.41 | +23.05 |
| O11 | -120.937 | +0.23 | +13.38 | +22.76 |
| O12 | -120.662 | -0.04 | +14.34 | +23.09 |
| O13 | -120.818 | +0.11 | +13.15 | +22.61 |
| O14 | -120.982 | +0.28 | +13.44 | +23.11 |
| O15 | -120.315 | -0.39 | +14.36 | +22.76 |
| O16 | -120.811 | +0.11 | +13.13 | +22.58 |

The Madelung potentials are Ewald sums over point charges at the other nuclei. A higher one binds electrons more tightly, but it leaves out the atom's own charge and the shapes of its neighbours, so it need not follow small shifts. Their energy, E = ½ Σ qV, is -7.38 eV per atom with the Bader charges and -20.10 with the nominal ones.

## Thermal expansion and heat capacity of polymorph S134

The phonons here are calculated in the learned interatomic potential that was used for the structure search.

A harmonic crystal doesn't expand. A real one does because its frequencies change with strain, so that straining it can lower the phonons' free energy at the cost of some elastic energy. Two routes are taken. The first expands to first order about the static structure, which gives every direction. The second finds the least of the free energy over several volumes, which also gives the bulk modulus against temperature, but it keeps the static shape of the cell at each volume. Neither includes the change of frequency that the phonons' own amplitudes bring.

### Polymorph S134

The structure (P1, 36 atoms) was taken from DFT and relaxed again in the learned potential, since phonons need a structure at rest in the forces that are used. Its volume went from 14.310 to 14.637 Å³ per atom, a change of 2.3%, and the furthest that an atom moved within the cell was 0.242 Å. The conventional cell is then a = 6.269, b = 6.391 and c = 13.153 Å, with α = 89.0°, β = 90.0° and γ = 90.0°.

The force constants come from moving each of the 36 atoms of the primitive cell by ±0.02 Å along three axes, in a supercell of 3024 atoms whose shortest repeat is 38.3 Å. On a mesh of 10×10×4 wave vectors, which avoids Γ, the frequencies reach 21.14 THz and average 8.64 THz. The lowest is 0.20 THz, so none is imaginary.

The mesh's modes are spread as follows, per atom of the crystal. Each mode is divided among the elements by their shares of its kinetic energy.

| Frequency (THz) | All | O | Co | Cu | Sr |
| --- | --- | --- | --- | --- | --- |
| 0.00 to 0.70 | 0.0117 | 0.0019 | 0.0015 | 0.0053 | 0.0029 |
| 0.70 to 1.41 | 0.1156 | 0.0199 | 0.0137 | 0.0478 | 0.0342 |
| 1.41 to 2.11 | 0.1661 | 0.0252 | 0.0233 | 0.0823 | 0.0352 |
| 2.11 to 2.82 | 0.2293 | 0.0233 | 0.0184 | 0.1568 | 0.0308 |
| 2.82 to 3.52 | 0.3232 | 0.0257 | 0.0183 | 0.2317 | 0.0475 |
| 3.52 to 4.23 | 0.2674 | 0.0242 | 0.0173 | 0.1629 | 0.0629 |
| 4.23 to 4.93 | 0.1826 | 0.0314 | 0.0362 | 0.0792 | 0.0358 |
| 4.93 to 5.64 | 0.1408 | 0.0295 | 0.0391 | 0.0475 | 0.0247 |
| 5.64 to 6.34 | 0.1053 | 0.0243 | 0.0333 | 0.0311 | 0.0165 |
| 6.34 to 7.05 | 0.1628 | 0.0635 | 0.0376 | 0.0344 | 0.0272 |
| 7.05 to 7.75 | 0.0731 | 0.0405 | 0.0130 | 0.0112 | 0.0084 |
| 7.75 to 8.45 | 0.0465 | 0.0394 | 0.0027 | 0.0028 | 0.0017 |
| 8.45 to 9.16 | 0.0619 | 0.0525 | 0.0046 | 0.0022 | 0.0027 |
| 9.16 to 9.86 | 0.0026 | 0.0022 | 0.0002 | 0.0001 | 0.0001 |
| 10.57 to 11.27 | 0.0319 | 0.0250 | 0.0058 | 0.0010 | 0.0001 |
| 11.27 to 11.98 | 0.0831 | 0.0686 | 0.0093 | 0.0044 | 0.0008 |
| 11.98 to 12.68 | 0.1072 | 0.0865 | 0.0126 | 0.0073 | 0.0008 |
| 12.68 to 13.39 | 0.0556 | 0.0498 | 0.0022 | 0.0033 | 0.0002 |
| 13.39 to 14.09 | 0.0635 | 0.0572 | 0.0031 | 0.0030 | 0.0002 |
| 14.09 to 14.80 | 0.0746 | 0.0571 | 0.0074 | 0.0099 | 0.0001 |
| 14.80 to 15.50 | 0.0544 | 0.0445 | 0.0041 | 0.0057 | 0.0001 |
| 15.50 to 16.21 | 0.0853 | 0.0701 | 0.0044 | 0.0107 | 0.0001 |
| 16.21 to 16.91 | 0.0917 | 0.0735 | 0.0043 | 0.0138 | 0.0001 |
| 16.91 to 17.61 | 0.0194 | 0.0154 | 0.0005 | 0.0035 | 0.0000 |
| 17.61 to 18.32 | 0.0197 | 0.0176 | 0.0011 | 0.0010 | 0.0000 |
| 18.32 to 19.02 | 0.1431 | 0.1234 | 0.0069 | 0.0126 | 0.0001 |
| 19.02 to 19.73 | 0.0594 | 0.0510 | 0.0026 | 0.0058 | 0.0000 |
| 19.73 to 20.43 | 0.1111 | 0.0938 | 0.0034 | 0.0138 | 0.0000 |
| 20.43 to 21.14 | 0.1111 | 0.0962 | 0.0063 | 0.0086 | 0.0000 |

#### Heat capacity and entropy

With x = hν/kT, a mode adds k·x²eˣ/(eˣ − 1)² to the heat capacity, k[x/(eˣ − 1) − ln(1 − e⁻ˣ)] to the entropy, and hν/2 + kT ln(1 − e⁻ˣ) to the free energy. These are averaged over the mesh, and given per atom. The mean square frequency is 115.09 THz², which corresponds to a Debye temperature of (h/k)·√(5⟨ν²⟩/3) = 665 K.

| T (K) | Free energy (meV) | Energy (meV) | Entropy (k) | Cv (k) | Cv (J/(g K)) |
| --- | --- | --- | --- | --- | --- |
| 0 | 53.59 | 53.59 | 0.0000 | 0.0000 | 0.0000 |
| 30 | 53.47 | 53.89 | 0.1607 | 0.3452 | 0.0644 |
| 40 | 53.28 | 54.27 | 0.2881 | 0.5502 | 0.1026 |
| 50 | 52.97 | 54.83 | 0.4319 | 0.7419 | 0.1384 |
| 75 | 51.63 | 56.86 | 0.8094 | 1.1232 | 0.2095 |
| 100 | 49.49 | 59.59 | 1.1720 | 1.3977 | 0.2607 |
| 125 | 46.60 | 62.84 | 1.5079 | 1.6142 | 0.3011 |
| 150 | 43.01 | 66.52 | 1.8187 | 1.7966 | 0.3351 |
| 200 | 33.95 | 74.93 | 2.3777 | 2.0891 | 0.3897 |
| 250 | 22.62 | 84.41 | 2.8683 | 2.3040 | 0.4298 |
| 300 | 9.31 | 94.70 | 3.3029 | 2.4597 | 0.4588 |
| 350 | −5.77 | 105.55 | 3.6910 | 2.5727 | 0.4799 |
| 400 | −22.44 | 116.82 | 4.0402 | 2.6558 | 0.4954 |
| 450 | −40.54 | 128.41 | 4.3568 | 2.7180 | 0.5070 |
| 500 | −59.94 | 140.22 | 4.6457 | 2.7654 | 0.5158 |
| 600 | −102.24 | 164.36 | 5.1562 | 2.8311 | 0.5281 |
| 700 | −148.61 | 188.95 | 5.5960 | 2.8731 | 0.5359 |
| 800 | −198.53 | 213.84 | 5.9816 | 2.9014 | 0.5412 |
| 900 | −251.58 | 238.93 | 6.3245 | 2.9213 | 0.5449 |
| 1000 | −307.43 | 264.17 | 6.6331 | 2.9358 | 0.5476 |

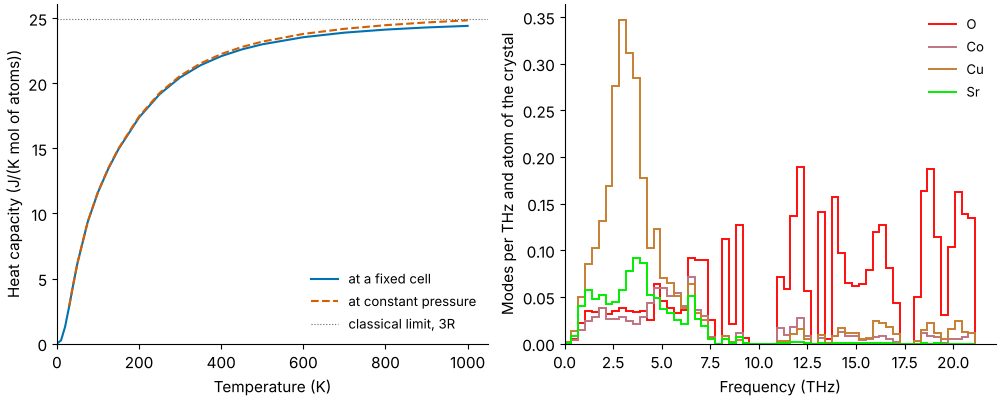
The lattice's heat capacity in S134 (left), and the density of the phonons from which it comes, divided among the elements by their shares of each mode's kinetic energy (right).

#### Stiffness

The cell was strained by ±0.6% in each of the six Voigt directions, with shears as engineering strains, and its atoms were relaxed each time. x, y and z are the Cartesian axes in which the conventional cell's unit vectors are a = (1.000, 0.000, 0.000), b = (0.000, 1.000, 0.001), c = (0.000, 0.016, 1.000). Stresses are in GPa, and positive in tension.

| Strain | xx | yy | zz | yz | xz | xy | Energy (meV/atom) | Largest shift (Å) |
| --- | --- | --- | --- | --- | --- | --- | --- | --- |
| +xx | 0.523 | 0.262 | 0.264 | −0.101 | 0.000 | 0.000 | 0.141 | 0.069 |
| −xx | −0.507 | −0.259 | −0.238 | 0.111 | 0.000 | 0.000 | 0.137 | 0.080 |
| +yy | 0.259 | 0.419 | 0.295 | −0.085 | 0.000 | 0.000 | 0.112 | 0.060 |
| −yy | −0.257 | −0.413 | −0.281 | 0.089 | 0.000 | 0.000 | 0.112 | 0.061 |
| +zz | 0.267 | 0.302 | 0.488 | −0.099 | 0.000 | 0.000 | 0.129 | 0.069 |
| −zz | −0.237 | −0.282 | −0.441 | 0.109 | 0.000 | 0.000 | 0.120 | 0.081 |
| +yz | −0.115 | −0.093 | −0.112 | 0.104 | 0.000 | 0.000 | 0.029 | 0.031 |
| −yz | 0.114 | 0.093 | 0.114 | −0.105 | 0.000 | 0.000 | 0.029 | 0.033 |
| +xz | 0.004 | 0.001 | 0.003 | 0.001 | 0.062 | −0.028 | 0.018 | 0.018 |
| −xz | 0.004 | 0.001 | 0.003 | 0.001 | −0.062 | 0.028 | 0.018 | 0.018 |
| +xy | 0.006 | 0.002 | 0.003 | 0.001 | −0.028 | 0.101 | 0.029 | 0.014 |
| −xy | 0.005 | 0.001 | 0.003 | 0.000 | 0.028 | −0.101 | 0.029 | 0.014 |

Each column of the stiffness is the difference between two such stresses over 0.012. So C₁₁ = (0.523 − (−0.507))/0.012 = 85.8 GPa. Making the matrix symmetric and giving it the relaxed structure's symmetry changes no entry by more than 0.8 GPa.

| C (GPa) | xx | yy | zz | yz | xz | xy |
| --- | --- | --- | --- | --- | --- | --- |
| xx | 85.8 | 43.2 | 41.9 | −18.3 | 0.0 | 0.0 |
| yy | 43.2 | 69.3 | 48.3 | −15.0 | 0.0 | 0.0 |
| zz | 41.9 | 48.3 | 77.4 | −18.1 | 0.0 | 0.0 |
| yz | −18.3 | −15.0 | −18.1 | 17.5 | 0.0 | 0.0 |
| xz | 0.0 | 0.0 | 0.0 | 0.0 | 10.3 | −4.6 |
| xy | 0.0 | 0.0 | 0.0 | 0.0 | −4.6 | 16.8 |

Its least eigenvalue is 7.9 GPa, so it resists every strain. Its inverse is the compliance S, and one over the sum of S's upper left nine entries is the static bulk modulus under even pressure, 38.6 GPa.

#### Grüneisen parameters

The force constants were calculated again in each of the twelve strained cells. A mode with eigenvector e and angular frequency ω then has γᵢ = −⟨e|∂D/∂εᵢ|e⟩/(2ω²) = −∂ln ω/∂εᵢ, where D is the dynamical matrix, and its volume parameter is the mean of γ along x, y and z. The optical modes at Γ are these. Each tensor is given the relaxed structure's symmetry, since a supercell can have less. Modes within 0.005 THz share their mean. No separate long-range electric term is added to the phonons, so the splitting of longitudinal from transverse optical modes is missing at Γ and rough near it.

| Mode | THz | Mostly | γ xx | γ yy | γ zz | γ volume |
| --- | --- | --- | --- | --- | --- | --- |
| 4 | 0.44 | Cu 41% | −16.35 | −8.96 | −7.81 | −11.04 |
| 5 | 0.95 | Cu 52% | −10.77 | −3.71 | −6.02 | −6.83 |
| 6 | 1.12 | Cu 38% | −9.95 | −5.21 | −5.31 | −6.82 |
| 7 | 1.25 | Cu 38% | −4.32 | −3.04 | −0.42 | −2.59 |
| 8 | 1.47 | Cu 61% | −0.93 | −0.83 | −0.35 | −0.71 |
| 9 | 1.48 | Cu 58% | −1.63 | −0.86 | −0.90 | −1.13 |
| 10 | 1.67 | Cu 54% | −0.14 | 0.46 | 0.44 | 0.25 |
| 11 | 1.89 | Cu 60% | −0.30 | 0.79 | 0.57 | 0.35 |
| 12 | 2.20 | Cu 50% | −2.62 | −0.07 | −0.91 | −1.20 |
| 13 | 2.45 | Cu 77% | −0.72 | 0.04 | −0.17 | −0.28 |
| 14 | 2.46 | Cu 83% | −0.98 | −0.48 | −0.68 | −0.71 |
| 15 | 2.57 | Cu 83% | −1.67 | −1.61 | −1.88 | −1.72 |
| 16 | 2.65 | Cu 67% | 1.26 | 1.08 | 1.13 | 1.16 |
| 17 | 2.77 | Cu 69% | 0.52 | −0.02 | −0.11 | 0.13 |
| 18 | 2.84 | Cu 76% | 0.00 | 0.78 | 0.45 | 0.41 |
| 19 | 2.84 | Cu 81% | 0.00 | 0.78 | 0.45 | 0.41 |
| 20 | 2.95 | Cu 65% | 0.94 | 0.86 | 1.21 | 1.00 |
| 21 | 2.96 | Cu 67% | 0.94 | 0.86 | 1.21 | 1.00 |
| 22 | 3.04 | Cu 62% | −1.62 | −0.71 | −1.26 | −1.20 |
| 23 | 3.08 | Cu 58% | 0.64 | 0.95 | 0.42 | 0.67 |
| 24 | 3.15 | Cu 65% | −1.04 | 1.29 | −0.45 | −0.07 |
| 25 | 3.19 | Cu 76% | −1.20 | 2.26 | −0.16 | 0.30 |
| 26 | 3.24 | Cu 60% | 1.13 | 1.26 | 1.26 | 1.22 |
| 27 | 3.28 | Cu 66% | 0.25 | 0.12 | 0.07 | 0.14 |
| 28 | 3.40 | Cu 67% | −0.61 | −0.32 | −0.87 | −0.60 |
| 29 | 3.42 | Cu 59% | −1.53 | −0.08 | −0.49 | −0.70 |
| 30 | 3.50 | Cu 71% | −0.12 | 0.16 | −0.29 | −0.08 |
| 31 | 3.58 | Cu 52% | −1.11 | −0.79 | −1.01 | −0.97 |
| 32 | 3.61 | Cu 76% | −0.70 | 0.25 | −0.04 | −0.16 |
| 33 | 3.69 | Cu 42% | −0.44 | −0.17 | −0.12 | −0.25 |
| 34 | 3.75 | Cu 63% | −0.01 | 0.14 | 0.10 | 0.08 |
| 35 | 3.76 | Cu 68% | −0.55 | 0.58 | 0.28 | 0.10 |
| 36 | 3.81 | Cu 62% | −0.37 | 0.32 | 0.07 | 0.00 |
| 37 | 3.89 | Cu 56% | 0.18 | 0.67 | 0.41 | 0.42 |
| 38 | 3.94 | Cu 65% | −0.09 | 1.04 | 0.53 | 0.49 |
| 39 | 4.05 | Cu 67% | 0.56 | 0.28 | 0.94 | 0.59 |
| 40 | 4.16 | Cu 68% | 0.37 | 0.60 | 0.83 | 0.60 |
| 41 | 4.30 | Cu 42% | 0.19 | 0.73 | 0.28 | 0.40 |
| 42 | 4.31 | Cu 45% | 0.11 | 0.18 | 0.36 | 0.22 |
| 43 | 4.38 | Co 34% | −1.51 | −0.97 | −0.92 | −1.13 |
| 44 | 4.61 | Cu 60% | −0.65 | −0.05 | −0.74 | −0.48 |
| 45 | 4.74 | Cu 51% | −0.94 | −0.05 | −0.78 | −0.59 |
| 46 | 4.77 | O 37% | 0.02 | 1.10 | 1.12 | 0.75 |
| 47 | 4.78 | Cu 30% | −0.65 | 0.37 | 0.42 | 0.05 |
| 48 | 4.99 | Cu 50% | 0.40 | 0.55 | 0.97 | 0.64 |
| 49 | 5.16 | Co 49% | −0.39 | −0.20 | −0.28 | −0.29 |
| 50 | 5.31 | Cu 65% | −0.40 | 0.00 | 0.83 | 0.14 |
| 51 | 5.37 | Co 36% | −0.31 | 0.38 | 0.19 | 0.09 |
| 52 | 5.57 | Co 33% | −1.98 | −0.84 | −1.17 | −1.33 |
| 53 | 5.72 | Cu 46% | −0.54 | −0.41 | −0.24 | −0.40 |
| 54 | 5.73 | Co 54% | −0.54 | −0.41 | −0.24 | −0.40 |
| 55 | 6.30 | O 49% | 0.84 | 0.82 | 0.73 | 0.79 |
| 56 | 6.43 | O 28% | 0.27 | 0.69 | 0.84 | 0.60 |
| 57 | 6.47 | O 35% | 0.46 | 0.85 | 0.71 | 0.68 |
| 58 | 6.54 | O 34% | 0.55 | 0.52 | 0.50 | 0.52 |
| 59 | 6.69 | O 36% | −0.03 | 0.50 | 0.62 | 0.36 |
| 60 | 6.80 | O 46% | 0.70 | 0.55 | 0.83 | 0.69 |
| 61 | 7.01 | O 56% | −0.34 | 0.27 | −0.14 | −0.07 |
| 62 | 7.25 | O 49% | −1.22 | −0.47 | −0.90 | −0.86 |
| 63 | 7.33 | O 45% | 2.51 | 2.10 | 2.26 | 2.29 |
| 64 | 7.43 | O 44% | 1.49 | 1.51 | 1.70 | 1.56 |
| 65 | 8.30 | O 85% | −0.43 | 0.05 | −0.06 | −0.15 |
| 66 | 8.47 | O 88% | −0.49 | −0.06 | −0.18 | −0.24 |
| 67 | 8.96 | O 86% | −0.29 | 1.20 | 0.70 | 0.54 |
| 68 | 9.05 | O 80% | −0.12 | 1.19 | 0.84 | 0.64 |
| 69 | 11.17 | O 75% | 2.05 | 1.34 | 0.99 | 1.46 |
| 70 | 11.20 | O 76% | 2.15 | 1.33 | 0.99 | 1.49 |
| 71 | 11.71 | O 88% | 3.04 | 0.79 | 2.00 | 1.94 |
| 72 | 11.75 | O 90% | 2.63 | 0.55 | 1.58 | 1.59 |
| 73 | 11.96 | O 79% | 0.51 | 0.12 | −0.37 | 0.09 |
| 74 | 12.00 | O 81% | 0.93 | 0.44 | 0.14 | 0.50 |
| 75 | 12.30 | O 74% | 0.92 | 0.18 | 0.46 | 0.52 |
| 76 | 12.36 | O 76% | 0.96 | 0.24 | 0.36 | 0.52 |
| 77 | 13.19 | O 88% | 1.52 | 1.52 | 0.52 | 1.18 |
| 78 | 13.32 | O 89% | 1.41 | 1.37 | 0.62 | 1.13 |
| 79 | 13.74 | O 88% | 1.35 | 1.19 | 1.41 | 1.32 |
| 80 | 13.88 | O 93% | 1.67 | 1.40 | 1.89 | 1.65 |
| 81 | 14.08 | O 79% | 0.76 | 0.69 | 0.71 | 0.72 |
| 82 | 14.19 | O 74% | −0.02 | −0.02 | −0.18 | −0.07 |
| 83 | 14.50 | O 81% | 0.74 | 1.07 | 1.11 | 0.97 |
| 84 | 14.87 | O 77% | 0.53 | 0.90 | 0.81 | 0.75 |
| 85 | 15.17 | O 87% | 0.83 | 0.29 | 0.49 | 0.54 |
| 86 | 15.44 | O 90% | 1.12 | 0.26 | 0.56 | 0.65 |
| 87 | 15.98 | O 78% | −0.36 | 0.04 | 0.38 | 0.02 |
| 88 | 16.05 | O 79% | −0.63 | 0.09 | 0.32 | −0.08 |
| 89 | 16.36 | O 77% | 0.09 | 0.45 | 0.88 | 0.47 |
| 90 | 16.45 | O 78% | 0.68 | 0.67 | 1.32 | 0.89 |
| 91 | 16.97 | O 78% | 1.06 | 0.21 | −0.11 | 0.39 |
| 92 | 17.06 | O 79% | 0.98 | 0.34 | 0.07 | 0.46 |
| 93 | 18.19 | O 90% | 1.20 | 1.10 | 1.15 | 1.15 |
| 94 | 18.27 | O 92% | 0.81 | 0.72 | 0.66 | 0.73 |
| 95 | 18.37 | O 87% | 1.56 | 1.31 | 1.38 | 1.41 |
| 96 | 18.66 | O 91% | 0.39 | 0.53 | 0.55 | 0.49 |
| 97 | 18.73 | O 91% | −0.14 | 0.04 | −0.05 | −0.05 |
| 98 | 18.81 | O 87% | 0.55 | 0.36 | 0.42 | 0.45 |
| 99 | 18.96 | O 84% | 1.06 | 0.86 | 1.04 | 0.99 |
| 100 | 18.96 | O 84% | 1.62 | 1.43 | 1.56 | 1.54 |
| 101 | 19.96 | O 84% | 1.04 | 1.00 | 1.15 | 1.06 |
| 102 | 20.05 | O 81% | 0.77 | 0.80 | 0.93 | 0.83 |
| 103 | 20.20 | O 88% | 0.77 | 0.71 | 0.89 | 0.79 |
| 104 | 20.36 | O 81% | 0.71 | 0.73 | 0.92 | 0.79 |
| 105 | 20.65 | O 87% | 0.91 | 0.85 | 1.04 | 0.93 |
| 106 | 20.71 | O 89% | 0.97 | 0.83 | 0.94 | 0.91 |
| 107 | 20.94 | O 87% | 0.12 | 0.03 | 0.03 | 0.06 |
| 108 | 21.04 | O 85% | 0.11 | 0.04 | 0.01 | 0.05 |

Over the whole mesh, with the branches numbered by frequency at each wave vector:

| Branch | Range (THz) | Mean γ | Its standard deviation | Heat capacity at 300 K (k) | Mostly |
| --- | --- | --- | --- | --- | --- |
| 1 | 0.20 to 1.11 | −7.05 | 3.19 | 0.998 | Cu 39% |
| 2 | 0.27 to 1.25 | −5.20 | 3.33 | 0.998 | Cu 41% |
| 3 | 0.39 to 1.48 | −3.81 | 2.66 | 0.997 | Cu 42% |
| 4 | 0.70 to 1.52 | −2.50 | 2.09 | 0.997 | Cu 43% |
| 5 | 0.97 to 1.68 | −1.48 | 1.84 | 0.996 | Cu 43% |
| 6 | 1.12 to 1.76 | −1.00 | 1.49 | 0.995 | Cu 47% |
| 7 | 1.23 to 1.87 | −1.38 | 1.69 | 0.994 | Cu 49% |
| 8 | 1.38 to 1.95 | −1.25 | 1.32 | 0.993 | Cu 50% |
| 9 | 1.49 to 2.04 | −0.73 | 0.64 | 0.993 | Cu 50% |
| 10 | 1.72 to 2.11 | −0.29 | 0.59 | 0.992 | Cu 53% |
| 11 | 1.88 to 2.27 | −0.44 | 0.95 | 0.991 | Cu 57% |
| 12 | 2.02 to 2.35 | −0.53 | 0.67 | 0.990 | Cu 59% |
| 13 | 2.17 to 2.55 | −0.56 | 0.45 | 0.989 | Cu 66% |
| 14 | 2.21 to 2.57 | −0.39 | 0.61 | 0.988 | Cu 67% |
| 15 | 2.28 to 2.63 | −0.21 | 0.53 | 0.987 | Cu 69% |
| 16 | 2.44 to 2.69 | −0.21 | 0.58 | 0.986 | Cu 69% |
| 17 | 2.54 to 2.78 | −0.08 | 0.44 | 0.985 | Cu 74% |
| 18 | 2.61 to 2.85 | 0.07 | 0.40 | 0.984 | Cu 74% |
| 19 | 2.66 to 2.92 | 0.08 | 0.44 | 0.983 | Cu 73% |
| 20 | 2.73 to 2.95 | 0.32 | 0.51 | 0.983 | Cu 76% |
| 21 | 2.79 to 3.02 | 0.21 | 0.43 | 0.982 | Cu 75% |
| 22 | 2.86 to 3.07 | 0.02 | 0.49 | 0.981 | Cu 75% |
| 23 | 2.94 to 3.13 | −0.14 | 0.54 | 0.981 | Cu 74% |
| 24 | 3.00 to 3.16 | −0.03 | 0.45 | 0.980 | Cu 73% |
| 25 | 3.06 to 3.22 | −0.10 | 0.50 | 0.979 | Cu 71% |
| 26 | 3.16 to 3.28 | −0.42 | 0.47 | 0.978 | Cu 71% |
| 27 | 3.20 to 3.38 | −0.44 | 0.43 | 0.977 | Cu 69% |
| 28 | 3.25 to 3.44 | −0.49 | 0.36 | 0.977 | Cu 69% |
| 29 | 3.33 to 3.48 | −0.51 | 0.23 | 0.976 | Cu 70% |
| 30 | 3.39 to 3.58 | −0.49 | 0.29 | 0.975 | Cu 67% |
| 31 | 3.45 to 3.60 | −0.46 | 0.35 | 0.974 | Cu 66% |
| 32 | 3.51 to 3.67 | −0.24 | 0.33 | 0.973 | Cu 66% |
| 33 | 3.57 to 3.73 | −0.04 | 0.21 | 0.972 | Cu 66% |
| 34 | 3.64 to 3.79 | −0.07 | 0.25 | 0.971 | Cu 67% |
| 35 | 3.72 to 3.83 | 0.14 | 0.18 | 0.970 | Cu 67% |
| 36 | 3.78 to 3.91 | 0.33 | 0.19 | 0.969 | Cu 65% |
| 37 | 3.86 to 4.00 | 0.30 | 0.20 | 0.968 | Cu 60% |
| 38 | 3.92 to 4.08 | 0.22 | 0.21 | 0.967 | Cu 56% |
| 39 | 3.98 to 4.15 | 0.03 | 0.28 | 0.965 | Cu 51% |
| 40 | 4.08 to 4.20 | 0.22 | 0.28 | 0.964 | Cu 51% |
| 41 | 4.20 to 4.35 | 0.16 | 0.37 | 0.962 | Cu 46% |
| 42 | 4.30 to 4.43 | 0.00 | 0.44 | 0.961 | Cu 46% |
| 43 | 4.37 to 4.67 | −0.21 | 0.27 | 0.958 | Cu 48% |
| 44 | 4.53 to 4.74 | −0.23 | 0.32 | 0.955 | Cu 50% |
| 45 | 4.65 to 4.83 | −0.10 | 0.34 | 0.953 | Cu 43% |
| 46 | 4.74 to 4.90 | −0.20 | 0.37 | 0.952 | Cu 34% |
| 47 | 4.80 to 5.04 | 0.40 | 0.27 | 0.950 | Cu 35% |
| 48 | 4.89 to 5.16 | 0.19 | 0.30 | 0.948 | Cu 38% |
| 49 | 5.10 to 5.33 | 0.19 | 0.29 | 0.944 | Co 31% |
| 50 | 5.18 to 5.44 | 0.12 | 0.24 | 0.942 | Co 30% |
| 51 | 5.40 to 5.66 | 0.22 | 0.21 | 0.938 | Cu 37% |
| 52 | 5.47 to 5.77 | 0.14 | 0.40 | 0.936 | Cu 35% |
| 53 | 5.69 to 5.91 | −0.20 | 0.40 | 0.931 | Co 35% |
| 54 | 5.74 to 6.06 | −0.29 | 0.26 | 0.928 | Co 34% |
| 55 | 6.00 to 6.36 | 0.07 | 0.47 | 0.922 | Co 29% |
| 56 | 6.18 to 6.43 | 0.10 | 0.38 | 0.919 | Co 29% |
| 57 | 6.39 to 6.64 | 0.52 | 0.31 | 0.915 | O 33% |
| 58 | 6.43 to 6.70 | 0.46 | 0.38 | 0.913 | O 33% |
| 59 | 6.54 to 6.82 | 0.64 | 0.26 | 0.911 | O 35% |
| 60 | 6.60 to 6.91 | 0.80 | 0.29 | 0.908 | O 36% |
| 61 | 6.77 to 7.14 | 0.72 | 0.51 | 0.904 | O 51% |
| 62 | 6.88 to 7.27 | 0.45 | 0.48 | 0.900 | O 56% |
| 63 | 7.18 to 7.39 | 1.30 | 0.49 | 0.894 | O 56% |
| 64 | 7.27 to 7.55 | 1.11 | 0.45 | 0.891 | O 58% |
| 65 | 8.29 to 8.46 | −0.38 | 0.26 | 0.864 | O 84% |
| 66 | 8.32 to 8.53 | −0.40 | 0.23 | 0.861 | O 85% |
| 67 | 8.85 to 9.17 | 0.78 | 0.25 | 0.845 | O 85% |
| 68 | 8.89 to 9.18 | 0.67 | 0.22 | 0.843 | O 85% |
| 69 | 11.16 to 11.35 | 1.25 | 0.21 | 0.769 | O 80% |
| 70 | 11.18 to 11.39 | 1.26 | 0.16 | 0.768 | O 80% |
| 71 | 11.61 to 11.81 | 1.89 | 0.11 | 0.752 | O 83% |
| 72 | 11.63 to 11.90 | 1.91 | 0.12 | 0.750 | O 82% |
| 73 | 11.94 to 12.12 | 0.10 | 0.19 | 0.741 | O 82% |
| 74 | 11.99 to 12.18 | 0.15 | 0.34 | 0.738 | O 80% |
| 75 | 12.17 to 12.31 | 0.34 | 0.45 | 0.733 | O 80% |
| 76 | 12.31 to 12.42 | 0.63 | 0.17 | 0.729 | O 80% |
| 77 | 13.13 to 13.26 | 1.23 | 0.12 | 0.699 | O 90% |
| 78 | 13.17 to 13.33 | 1.30 | 0.15 | 0.697 | O 90% |
| 79 | 13.71 to 13.91 | 1.48 | 0.28 | 0.677 | O 91% |
| 80 | 13.81 to 13.97 | 1.64 | 0.26 | 0.674 | O 93% |
| 81 | 13.98 to 14.34 | 0.16 | 0.38 | 0.664 | O 78% |
| 82 | 14.12 to 14.51 | 0.05 | 0.38 | 0.658 | O 75% |
| 83 | 14.52 to 14.90 | 0.67 | 0.28 | 0.643 | O 77% |
| 84 | 14.78 to 14.91 | 0.66 | 0.12 | 0.638 | O 77% |
| 85 | 15.18 to 15.61 | 0.92 | 0.20 | 0.616 | O 87% |
| 86 | 15.29 to 15.65 | 1.00 | 0.20 | 0.613 | O 88% |
| 87 | 15.76 to 16.08 | 0.40 | 0.25 | 0.596 | O 79% |
| 88 | 16.00 to 16.21 | 0.50 | 0.31 | 0.591 | O 80% |
| 89 | 16.19 to 16.43 | 0.21 | 0.26 | 0.584 | O 82% |
| 90 | 16.32 to 16.57 | 0.32 | 0.32 | 0.578 | O 80% |
| 91 | 16.57 to 17.11 | 0.43 | 0.08 | 0.567 | O 79% |
| 92 | 16.65 to 17.17 | 0.38 | 0.08 | 0.563 | O 79% |
| 93 | 18.18 to 18.43 | 1.11 | 0.13 | 0.511 | O 88% |
| 94 | 18.22 to 18.48 | 1.17 | 0.17 | 0.510 | O 86% |
| 95 | 18.35 to 18.75 | 0.54 | 0.51 | 0.503 | O 86% |
| 96 | 18.49 to 18.77 | 0.38 | 0.36 | 0.499 | O 85% |
| 97 | 18.73 to 19.10 | 0.74 | 0.47 | 0.492 | O 87% |
| 98 | 18.74 to 19.15 | 0.95 | 0.45 | 0.491 | O 87% |
| 99 | 18.92 to 19.53 | 0.93 | 0.12 | 0.480 | O 87% |
| 100 | 19.00 to 19.59 | 1.04 | 0.10 | 0.477 | O 85% |
| 101 | 19.77 to 20.10 | 0.95 | 0.07 | 0.454 | O 84% |
| 102 | 19.84 to 20.16 | 0.97 | 0.10 | 0.452 | O 83% |
| 103 | 20.14 to 20.27 | 0.96 | 0.06 | 0.447 | O 86% |
| 104 | 20.22 to 20.35 | 0.88 | 0.06 | 0.445 | O 84% |
| 105 | 20.47 to 20.67 | 0.88 | 0.04 | 0.435 | O 88% |
| 106 | 20.54 to 20.77 | 1.00 | 0.07 | 0.432 | O 87% |
| 107 | 20.95 to 21.12 | −0.15 | 0.09 | 0.420 | O 86% |
| 108 | 21.01 to 21.14 | −0.13 | 0.08 | 0.419 | O 85% |

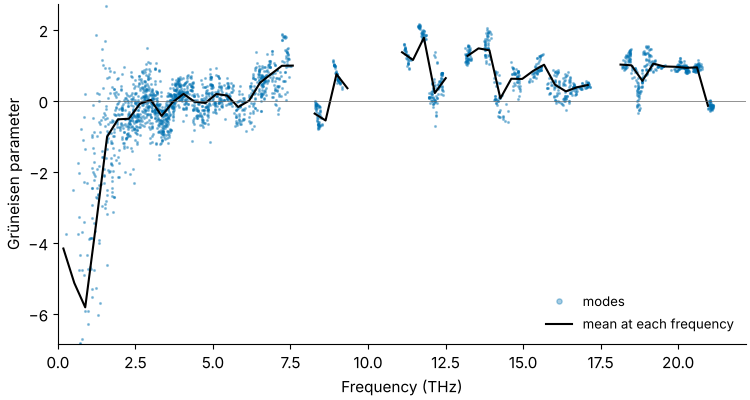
The volume Grüneisen parameters of 2,500 modes of S134 picked at random from the mesh, of which 23 lie outside the plot. A positive one softens as the crystal swells. Modes with a negative one hold 42.2% of the heat capacity at 300 K.

#### Expansion to first order

Warming at a fixed cell builds up a thermal pressure, positive in compression, whose slope with temperature is Σ c·γᵢ/V over the modes, where c is a mode's heat capacity. Letting the cell yield turns that into α = S·Σ c·γ/V. At 300 K, Cv = 2.4597 k per atom and V = 14.637 Å³ per atom, so Cv/V = 2.3201 MPa/K.

| Direction | γ, weighted by heat capacity | Thermal pressure's slope (MPa/K) | α (10⁻⁶/K) |
| --- | --- | --- | --- |
| xx | −0.308 | −0.715 | −22.16 |
| yy | 0.132 | 0.305 | 10.32 |
| zz | 0.063 | 0.146 | −4.32 |
| yz | −0.237 | −0.549 | −50.34 |
| xz | 0.000 | 0.000 | 0.00 |
| xy | 0.000 | 0.000 | 0.00 |

The first three add up to a volume coefficient of −16.2×10⁻⁶/K, and the shears are engineering strains. The tensor's principal values are −23.2, −22.2, 29.2×10⁻⁶/K. Zero-point motion alone swells the static cell by 0.44% in volume. The heat capacity at constant pressure adds T·V·α·C·α, which is 0.0146 k per atom at 300 K.

| T (K) | γ = αBV/Cv | α along a (10⁻⁶/K) | along b | along c | α volume | Volume over the static one (%) | Cp (J/(K mol of atoms)) |
| --- | --- | --- | --- | --- | --- | --- | --- |
| 30 | −1.907 | −12.08 | −0.61 | −3.76 | −16.07 | 0.415 | 2.873 |
| 40 | −1.361 | −14.99 | 0.72 | −4.45 | −18.28 | 0.397 | 4.581 |
| 50 | −1.085 | −17.23 | 2.03 | −4.93 | −19.65 | 0.378 | 6.179 |
| 75 | −0.782 | −20.90 | 4.53 | −5.65 | −21.46 | 0.327 | 9.360 |
| 100 | −0.645 | −22.72 | 6.12 | −6.05 | −22.01 | 0.272 | 11.655 |
| 125 | −0.553 | −23.46 | 7.19 | −6.22 | −21.79 | 0.217 | 13.466 |
| 150 | −0.482 | −23.62 | 7.97 | −6.22 | −21.12 | 0.164 | 14.994 |
| 200 | −0.378 | −23.25 | 9.06 | −5.91 | −19.30 | 0.062 | 17.449 |
| 250 | −0.312 | −22.67 | 9.78 | −5.49 | −17.57 | −0.030 | 19.257 |
| 300 | −0.269 | −22.16 | 10.27 | −5.11 | −16.16 | −0.114 | 20.573 |
| 350 | −0.240 | −21.76 | 10.62 | −4.80 | −15.09 | −0.192 | 21.534 |
| 400 | −0.220 | −21.44 | 10.87 | −4.55 | −14.27 | −0.265 | 22.247 |
| 450 | −0.206 | −21.20 | 11.06 | −4.36 | −13.65 | −0.335 | 22.785 |
| 500 | −0.195 | −21.02 | 11.20 | −4.21 | −13.17 | −0.402 | 23.201 |
| 600 | −0.181 | −20.76 | 11.39 | −3.99 | −12.49 | −0.530 | 23.792 |
| 700 | −0.172 | −20.59 | 11.52 | −3.86 | −12.06 | −0.653 | 24.185 |
| 800 | −0.166 | −20.47 | 11.60 | −3.76 | −11.76 | −0.772 | 24.463 |
| 900 | −0.162 | −20.39 | 11.66 | −3.69 | −11.56 | −0.888 | 24.672 |
| 1000 | −0.159 | −20.33 | 11.70 | −3.64 | −11.40 | −1.003 | 24.836 |

Under 30 K the mesh is too coarse for the few modes that count.

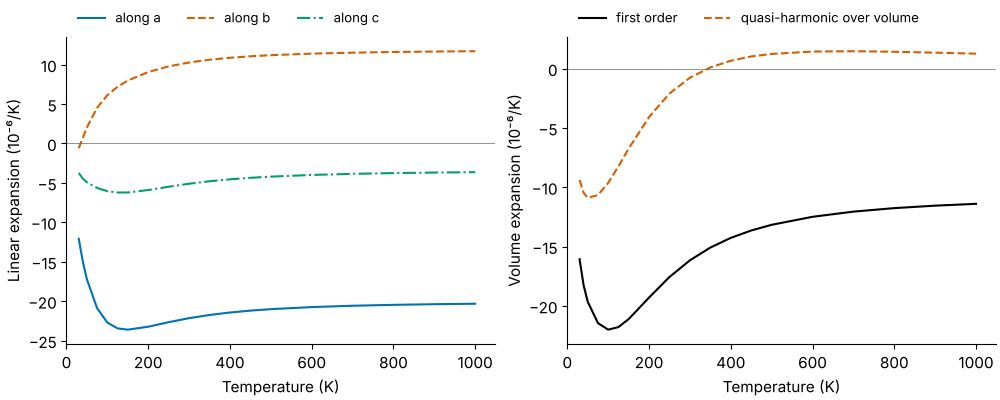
The coefficients of thermal expansion of S134, along the conventional cell's axes to first order (left) and of its volume (right). The quasi-harmonic curve ends where its least free energy leaves the volumes in the fit, or at 1,000 K.

#### The quasi-harmonic approximation over volume

At each of these volumes the cell's shape and the atoms were relaxed in the static potential, and the phonons were calculated again. Energies are in meV per atom, the static one being measured from the static minimum.

| Change (%) | Volume (Å³/atom) | Static energy | Static pressure (GPa) | Lowest mode (THz) | Mean (THz) | Phonons' free energy at 0 K | 300 K | 600 K | 900 K | In the fit |
| --- | --- | --- | --- | --- | --- | --- | --- | --- | --- | --- |
| −3.5 | 14.125 | 3.15 | 2.133 | 0.21 | 8.804 | 54.62 | 11.22 | −98.90 | −246.71 | yes |
| −2.0 | 14.344 | 0.92 | 1.124 | 0.21 | 8.730 | 54.16 | 10.30 | −100.53 | −249.10 | yes |
| −1.0 | 14.491 | 0.19 | 0.480 | 0.20 | 8.680 | 53.84 | 9.71 | −101.56 | −250.60 | yes |
| 0.0 | 14.637 | 0.00 | 0.000 | 0.20 | 8.639 | 53.59 | 9.31 | −102.24 | −251.58 | yes |
| 1.0 | 14.783 | 0.21 | −0.516 | 0.22 | 8.605 | 53.38 | 9.36 | −102.00 | −251.18 | yes |
| 2.0 | 14.930 | 0.97 | −1.143 | 0.23 | 8.542 | 52.99 | 8.82 | −102.88 | −252.44 | no |
| 3.5 | 15.149 | 3.19 | −2.091 | 0.25 | 8.452 | 52.43 | 8.09 | −104.07 | −254.14 | no |
| 5.0 | 15.369 | 6.67 | −2.989 | 0.26 | 8.358 | 51.85 | 7.23 | −105.51 | −256.21 | no |
| 7.0 | 15.662 | 13.16 | −4.087 | 0.27 | 8.241 | 51.13 | 6.20 | −107.21 | −258.66 | no |
| 9.5 | 16.028 | 23.88 | −5.260 | 0.26 | 8.111 | 50.32 | 4.81 | −109.62 | −262.17 | no |

Modes that are imaginary or under 0.1 THz are left out of the sums, and take their entropy with them. So the fit uses the longest run of volumes round the static one in which a real lowest mode keeps a third of its frequency, the share that is left out changes by under 0.05%, the cell relaxed, and the results lie on smooth curves.

The static energy is fitted by a third-order Birch–Murnaghan curve, which gives the calculated pressures within 0.08 GPa, and the phonons' free energy by a parabola, which misses it at 300 K by at most 0.112 meV per atom. Their sum F is least at the equilibrium volume. There B = V·∂²F/∂V², α = (∂s/∂V)/B with s the entropy, and Cp = Cv + T·V·B·α².

| T (K) | Volume (Å³/atom) | B (GPa) | α volume (10⁻⁶/K) | The same to first order | Cp (J/(K mol of atoms)) |
| --- | --- | --- | --- | --- | --- |
| 0 | 14.7105 | 45.9 | 0.0 | 0.0 | 0.000 |
| 50 | 14.7056 | 47.3 | −10.9 | −19.7 | 6.155 |
| 75 | 14.7015 | 48.7 | −10.7 | −21.5 | 9.336 |
| 100 | 14.6978 | 50.2 | −9.6 | −22.0 | 11.626 |
| 125 | 14.6945 | 51.9 | −8.2 | −21.8 | 13.431 |
| 150 | 14.6917 | 53.6 | −6.8 | −21.1 | 14.951 |
| 200 | 14.6878 | 56.9 | −4.1 | −19.3 | 17.385 |
| 250 | 14.6855 | 60.2 | −2.1 | −17.6 | 19.170 |
| 300 | 14.6845 | 63.5 | −0.8 | −16.2 | 20.463 |
| 350 | 14.6843 | 66.8 | 0.1 | −15.1 | 21.401 |
| 400 | 14.6847 | 70.0 | 0.7 | −14.3 | 22.091 |
| 450 | 14.6852 | 73.2 | 1.0 | −13.6 | 22.607 |
| 500 | 14.6862 | 76.4 | 1.2 | −13.2 | 23.000 |
| 600 | 14.6881 | 82.9 | 1.4 | −12.5 | 23.545 |
| 700 | 14.6903 | 89.3 | 1.5 | −12.1 | 23.894 |
| 800 | 14.6924 | 95.7 | 1.4 | −11.8 | 24.129 |
| 900 | 14.6944 | 102.1 | 1.3 | −11.6 | 24.294 |
| 1000 | 14.6962 | 108.5 | 1.3 | −11.4 | 24.414 |

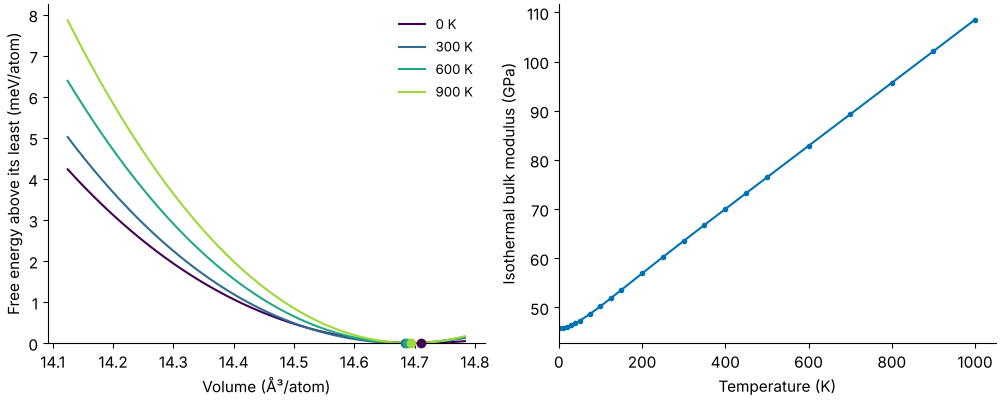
The fitted quasi-harmonic free energy of S134 against volume, each curve measured from its own lowest value, with a dot on each minimum that lies inside the range (left). The bulk modulus is the curvature at the minimum (right).

#### Error bars

The first-order calculation was repeated with a supercell of 1224 atoms, a mesh of 8×8×4 and strains of ±1.0%. Its lowest mode is 0.25 THz. At 300 K the two runs give the following.

| Run | α along a (10⁻⁶/K) | along b | along c | α volume | γ = αBV/Cv | Static B (GPa) | Cp (J/(K mol of atoms)) | Entropy (J/(K mol of atoms)) |
| --- | --- | --- | --- | --- | --- | --- | --- | --- |
| Main | −22.16 | 10.27 | −5.11 | −16.16 | −0.27 | 38.64 | 20.57 | 27.46 |
| Repeated | −4.11 | 5.63 | −2.40 | −0.51 | −0.01 | 43.91 | 20.48 | 27.46 |

The potential was tested against r²SCAN+rVV10 (with parallel spins, and U = 4.00 eV on Co, from the calculation of U) in a cell of 36 atoms of S134, at rest and with every atom moved at random by about 0.06 Å along each axis, one way and then the opposite way. The part of the forces that changes sign is harmonic, and the part that keeps its sign is anharmonic.

| Part | DFT's rms force (eV/Å) | The potential's over DFT's, by least squares | Rms miss |
| --- | --- | --- | --- |
| Harmonic | 0.8053 | 1.01 | 5% |
| Anharmonic | 0.1985 | 0.98 | 10% |

Scaling each set of constants to match DFT gives a further row. The expansion goes as the cubic constants over the square of the harmonic ones, γ as their plain ratio, B as the harmonic ones, and the entropy as −1.5R times their logarithm.

| Value | Source | Arithmetic | Change |
| --- | --- | --- | --- |
| Volume expansion, first order (10⁻⁶/K) | supercell, mesh and strain | −0.51 − −16.16 | 15.65 |
| Volume expansion, first order (10⁻⁶/K) | the two theories | −0.77 − −16.16 | 15.39 |
| Volume expansion, first order (10⁻⁶/K) | the potential against DFT | −16.16 × (1.01²/0.98 − 1) | −0.66 |
| Volume expansion, quasi-harmonic over volume (10⁻⁶/K) | the two theories | −16.16 − −0.77 | −15.39 |
| Volume expansion, quasi-harmonic over volume (10⁻⁶/K) | the potential against DFT | −0.77 × (1.01²/0.98 − 1) | −0.03 |
| Grüneisen parameter, αBV/Cv | supercell, mesh and strain | −0.01 − −0.27 | 0.26 |
| Grüneisen parameter, αBV/Cv | the two theories | 15.39 × 0.0167, which is BV/Cv in 10⁶ K | 0.26 |
| Grüneisen parameter, αBV/Cv | the potential against DFT | −0.27 × (1.01/0.98 − 1) | −0.01 |
| Cp (J/(K mol of atoms)) | supercell, mesh and strain | 20.48 − 20.57 | −0.09 |
| Cp (J/(K mol of atoms)) | the expansion's bar | 2 × 21.96/74.58 × 0.12, which is Cp − Cv; 74.58 is the sum of the principal expansions without their signs | 0.07 |
| Vibrational entropy (J/(K mol of atoms)) | supercell, mesh and strain | 27.46 − 27.46 | 0.00 |
| Vibrational entropy (J/(K mol of atoms)) | the potential against DFT | 1.5R × ln 1.01 | 0.12 |
| Static bulk modulus (GPa) | supercell, mesh and strain | 43.91 − 38.64 | 5.27 |
| Static bulk modulus (GPa) | the potential against DFT | 38.64 × (1/1.01 − 1) | −0.38 |
| Bulk modulus, quasi-harmonic over volume (GPa) | the potential against DFT | 63.53 × (1/1.01 − 1) | −0.63 |

A value's bar is the root of the sum of the squares of its changes, and at least one in the last place that is printed.

### The polymorph's values

| At 300 K | Value | Error bar | The bar covers |
| --- | --- | --- | --- |
| Volume expansion, first order (10⁻⁶/K) | −16.2 | ±22.0 | supercell, mesh and strain; the two theories; the potential against DFT |
| Volume expansion, quasi-harmonic over volume (10⁻⁶/K) | −0.8 | ±15.4 | the two theories; the potential against DFT |
| Grüneisen parameter, αBV/Cv | −0.27 | ±0.37 | supercell, mesh and strain; the two theories; the potential against DFT |
| Cp (J/(K mol of atoms)) | 20.57 | ±0.11 | supercell, mesh and strain; the expansion's bar |
| Vibrational entropy (J/(K mol of atoms)) | 27.46 | ±0.12 | supercell, mesh and strain; the potential against DFT |
| Static bulk modulus (GPa) | 38.6 | ±5.3 | supercell, mesh and strain; the potential against DFT |
| Bulk modulus, quasi-harmonic over volume (GPa) | 63.5 | ±0.6 | the potential against DFT |
| Cp (J/(g K)) | 0.462 | ±0.003 | supercell, mesh and strain; the expansion's bar |
| Debye temperature of the hot limit, from the mean square frequency (K) | 665 | not calculated | nothing |

The linear expansion of S134 at 300 K, to first order and in 10⁻⁶/K, is:

| Run | Along a | Along b | Along c | Least principal value | Middle | Greatest |
| --- | --- | --- | --- | --- | --- | --- |
| Main | −22.2 | 10.3 | −5.1 | −23.2 | −22.2 | 29.2 |
| Repeated with other settings | −4.1 | 5.6 | −2.4 | −10.4 | −4.1 | 14.1 |

As a test, six supercells were drawn from the harmonic phonons' own distribution of displacements, with zero-point motion. This is the rms force that the harmonic constants miss in them, as a share of the whole, at the first of 100, 300 and 600 K where it passes 40%. The test's supercell is smaller than the phonons', and has harmonic constants of its own. A large share need not shift an element's mean frequency much.

| T (K) | All atoms of S134 | O | Co | Cu | Sr |
| --- | --- | --- | --- | --- | --- |
| 300 | 30% | 30% | 33% | 27% | 43% |
| 600 | 43% | 43% | 40% | 38% | 58% |

No bar covers anharmonicity beyond the quasi-harmonic level or the functional's error. The test against DFT enters only as overall ratios of the forces in a fixed cell, and strains nothing, so the potential's error can be far over these bars, most of all in the bulk modulus. Even at 100 K the two routes give −22.0 and −9.6 × 10⁻⁶/K for S134, so their difference may be partly numerical. The potential has no spins, so magnetic order, its heat capacity and its coupling to the lattice are left out. In S134 43% of the rms force at 600 K isn't harmonic, so its values at that temperature and above are rough. For Sr in S134 43% of the rms force isn't harmonic at 300 K, so that element's motion is rough from there. No separate long-range electric term is added to the phonons, so the splitting of longitudinal from transverse optical modes is missing at Γ and rough near it. Values above room temperature assume that the phase survives.

The route over volume fits a parabola to the phonons' free energy and entropy. On the same volumes, other polynomials give:

| T (K) | Fit | Volume expansion (10⁻⁶/K) | Bulk modulus (GPa) |
| --- | --- | --- | --- |
| 300 | Parabola, as above | −0.8 | 63.5 |
| 300 | Cubic | −2.2 | 95.2 |
| 300 | Quartic | −1.5 | 101.8 |
| 900 | Parabola, as above | 1.3 | 102.1 |
| 900 | Cubic | 0.2 | 195.2 |
| 900 | Quartic | 0.3 | 221.1 |



The quasi-harmonic bulk modulus rises on warming here, which is suspect. The scan over volume keeps the shape of least static energy at each volume, and not that of least free energy. In another structure, where that was tested by freeing all six strains, it had left the expansion above 300 K too low. So the quasi-harmonic values are rough, most of all when hot.

## Thermal conductivity of the lattice of polymorph S134

The phonons here are calculated in the learned interatomic potential that was used for the structure search.

Phonons carry heat in two ways. Each mode travels as a particle until it is scattered, which gives κ = Σ c·v·v·τ/V from its heat capacity c, group velocity v and lifetime τ. Where branches lie closer together than their widths, heat also passes between them like a wave. That second part, the coherence, comes from the terms of the Green–Kubo formula that join two different branches at one wave vector, each weighted by a Lorentzian of their difference in frequency with the sum of their widths. It is negligible in simple crystals, but its share grows with temperature, and it can dominate in large or soft cells. Both need the modes' widths, and so the cubic part of the energy.

### Polymorph S134

The structure (36 atoms in the primitive cell) is at rest in the potential, and its harmonic constants come from a supercell of 3024 atoms.

#### How anharmonic it is

Six supercells were drawn at each temperature from the harmonic phonons' own distribution of displacements, with zero-point motion and without modes under 0.3 THz. The measure is the rms of the force that the harmonic constants miss, over the rms of the whole force. The test's supercell is smaller than the phonons', and has harmonic constants of its own. Perturbation theory is taken here to be rough where that passes 0.4.

| T (K) | All atoms | O | Co | Cu | Sr |
| --- | --- | --- | --- | --- | --- |
| 100 | 0.225 | 0.217 | 0.257 | 0.218 | 0.241 |
| 300 | 0.304 | 0.301 | 0.328 | 0.270 | 0.427 |
| 600 | 0.427 | 0.429 | 0.402 | 0.382 | 0.579 |

#### Third-order force constants

Each atom of the primitive cell was moved by ±0.03 Å along each axis, together with each atom within 5.21 Å of it, in a supercell of 144 atoms. That took 54,432 supercells. From the force F on a third atom, Φ = −[F(+,+) − F(+,−) − F(−,+) + F(−,−)]/(4h²), where h is the step. The constants were kept for the 30,954 ordered sets of three atoms, the first in the primitive cell, that all lie within that range of one another. They should not depend on the order of the three, and averaging over the orders changed them by 0.92%. They should also sum to zero over any one atom, since moving the whole crystal costs nothing. The cut-off breaks that rule slightly, and restoring it changed them by 1.07%.

#### Widths

A mode decays into two others, or merges with one, at a rate given by the golden rule, and its width is that rate over 2π. The sum runs over a mesh of 147 wave vectors, of which 44 are distinct, with tetrahedra for the conservation of energy. Natural isotopes add a width that doesn't depend on temperature. Widths here are full widths in THz, and a lifetime is τ = 1/(2π × width). These are the optical modes at Γ. The rule fails for a mode that is wider than its frequency, and overstates the isotopes' width in a flat branch. No separate long-range electric term is added to the phonons, so the splitting of longitudinal from transverse optical modes is missing at Γ and rough near it.

| Mode | THz | Width at 100 K | 300 K | 600 K | From isotopes | Lifetime at 300 K (ps) |
| --- | --- | --- | --- | --- | --- | --- |
| 4 | 0.44 | 0.0464 | 0.1505 | 0.3052 | 0.0000 | 1.06 |
| 5 | 0.95 | 0.0260 | 0.0863 | 0.1750 | 0.0000 | 1.84 |
| 6 | 1.12 | 0.0364 | 0.1210 | 0.2456 | 0.0000 | 1.32 |
| 7 | 1.25 | 0.0357 | 0.1181 | 0.2396 | 0.0000 | 1.35 |
| 8 | 1.47 | 0.0091 | 0.0309 | 0.0631 | 0.0001 | 5.14 |
| 9 | 1.48 | 0.0127 | 0.0436 | 0.0889 | 0.0000 | 3.65 |
| 10 | 1.67 | 0.0142 | 0.0491 | 0.1003 | 0.0001 | 3.24 |
| 11 | 1.89 | 0.0378 | 0.1218 | 0.2458 | 0.0001 | 1.31 |
| 12 | 2.20 | 0.0461 | 0.1499 | 0.3037 | 0.0002 | 1.06 |
| 13 | 2.45 | 0.0179 | 0.0608 | 0.1238 | 0.0005 | 2.60 |
| 14 | 2.46 | 0.0280 | 0.0903 | 0.1832 | 0.0005 | 1.75 |
| 15 | 2.57 | 0.0299 | 0.0982 | 0.1991 | 0.0006 | 1.61 |
| 16 | 2.65 | 0.0403 | 0.1303 | 0.2640 | 0.0008 | 1.21 |
| 17 | 2.77 | 0.0140 | 0.0491 | 0.1007 | 0.0006 | 3.20 |
| 18 | 2.84 | 0.0354 | 0.1122 | 0.2267 | 0.0012 | 1.40 |
| 19 | 2.84 | 0.0278 | 0.0970 | 0.1994 | 0.0015 | 1.62 |
| 20 | 2.95 | 0.0307 | 0.1017 | 0.2068 | 0.0010 | 1.55 |
| 21 | 2.96 | 0.0368 | 0.1204 | 0.2445 | 0.0010 | 1.31 |
| 22 | 3.04 | 0.0260 | 0.0845 | 0.1717 | 0.0008 | 1.86 |
| 23 | 3.08 | 0.0193 | 0.0686 | 0.1420 | 0.0010 | 2.29 |
| 24 | 3.15 | 0.0520 | 0.1694 | 0.3429 | 0.0010 | 0.934 |
| 25 | 3.19 | 0.0598 | 0.1917 | 0.3871 | 0.0010 | 0.826 |
| 26 | 3.24 | 0.0319 | 0.1076 | 0.2188 | 0.0014 | 1.46 |
| 27 | 3.28 | 0.0378 | 0.1223 | 0.2482 | 0.0013 | 1.29 |
| 28 | 3.40 | 0.0181 | 0.0623 | 0.1282 | 0.0012 | 2.51 |
| 29 | 3.42 | 0.0438 | 0.1474 | 0.3025 | 0.0010 | 1.07 |
| 30 | 3.50 | 0.0178 | 0.0614 | 0.1261 | 0.0014 | 2.53 |
| 31 | 3.58 | 0.0347 | 0.1175 | 0.2388 | 0.0007 | 1.35 |
| 32 | 3.61 | 0.0310 | 0.0987 | 0.1997 | 0.0028 | 1.57 |
| 33 | 3.69 | 0.0449 | 0.1488 | 0.3020 | 0.0014 | 1.06 |
| 34 | 3.75 | 0.0211 | 0.0743 | 0.1526 | 0.0005 | 2.13 |
| 35 | 3.76 | 0.0456 | 0.1463 | 0.2959 | 0.0037 | 1.06 |
| 36 | 3.81 | 0.0387 | 0.1257 | 0.2549 | 0.0026 | 1.24 |
| 37 | 3.89 | 0.0278 | 0.0925 | 0.1883 | 0.0017 | 1.69 |
| 38 | 3.94 | 0.0407 | 0.1294 | 0.2619 | 0.0008 | 1.22 |
| 39 | 4.05 | 0.0280 | 0.0941 | 0.1918 | 0.0012 | 1.67 |
| 40 | 4.16 | 0.0433 | 0.1409 | 0.2869 | 0.0027 | 1.11 |
| 41 | 4.30 | 0.0258 | 0.0888 | 0.1820 | 0.0007 | 1.78 |
| 42 | 4.31 | 0.0340 | 0.1141 | 0.2334 | 0.0005 | 1.39 |
| 43 | 4.38 | 0.0400 | 0.1341 | 0.2749 | 0.0003 | 1.18 |
| 44 | 4.61 | 0.0244 | 0.0808 | 0.1666 | 0.0018 | 1.93 |
| 45 | 4.74 | 0.0477 | 0.1609 | 0.3302 | 0.0016 | 0.980 |
| 46 | 4.77 | 0.0848 | 0.2860 | 0.5878 | 0.0008 | 0.555 |
| 47 | 4.78 | 0.0794 | 0.2603 | 0.5312 | 0.0006 | 0.610 |
| 48 | 4.99 | 0.0418 | 0.1359 | 0.2783 | 0.0010 | 1.16 |
| 49 | 5.16 | 0.0518 | 0.1647 | 0.3337 | 0.0002 | 0.966 |
| 50 | 5.31 | 0.0557 | 0.1717 | 0.3474 | 0.0015 | 0.919 |
| 51 | 5.37 | 0.0759 | 0.2454 | 0.4992 | 0.0001 | 0.648 |
| 52 | 5.57 | 0.1068 | 0.3274 | 0.6615 | 0.0003 | 0.486 |
| 53 | 5.72 | 0.0585 | 0.1864 | 0.3798 | 0.0009 | 0.850 |
| 54 | 5.73 | 0.0689 | 0.2093 | 0.4231 | 0.0004 | 0.759 |
| 55 | 6.30 | 0.1507 | 0.5113 | 1.0537 | 0.0005 | 0.311 |
| 56 | 6.43 | 0.0689 | 0.2218 | 0.4547 | 0.0003 | 0.716 |
| 57 | 6.47 | 0.0903 | 0.2932 | 0.6021 | 0.0013 | 0.541 |
| 58 | 6.54 | 0.0849 | 0.2642 | 0.5399 | 0.0012 | 0.600 |
| 59 | 6.69 | 0.0672 | 0.2090 | 0.4279 | 0.0010 | 0.758 |
| 60 | 6.80 | 0.0957 | 0.3675 | 0.7806 | 0.0008 | 0.432 |
| 61 | 7.01 | 0.1453 | 0.4857 | 1.0022 | 0.0012 | 0.327 |
| 62 | 7.25 | 0.1105 | 0.3844 | 0.8003 | 0.0006 | 0.413 |
| 63 | 7.33 | 0.1062 | 0.3474 | 0.7187 | 0.0017 | 0.456 |
| 64 | 7.43 | 0.1018 | 0.3740 | 0.7897 | 0.0010 | 0.424 |
| 65 | 8.30 | 0.1241 | 0.4978 | 1.0801 | 0.0055 | 0.316 |
| 66 | 8.47 | 0.1044 | 0.3259 | 0.6741 | 0.0047 | 0.481 |
| 67 | 8.96 | 0.1999 | 0.5574 | 1.1190 | 0.0048 | 0.283 |
| 68 | 9.05 | 0.2070 | 0.5766 | 1.1588 | 0.0036 | 0.274 |
| 69 | 11.17 | 0.2219 | 0.6282 | 1.2650 | 0.0049 | 0.251 |
| 70 | 11.20 | 0.2650 | 0.7340 | 1.4738 | 0.0132 | 0.213 |
| 71 | 11.71 | 0.0950 | 0.3321 | 0.6943 | 0.0122 | 0.462 |
| 72 | 11.75 | 0.0778 | 0.2818 | 0.5915 | 0.0163 | 0.534 |
| 73 | 11.96 | 0.0941 | 0.3088 | 0.6398 | 0.0019 | 0.512 |
| 74 | 12.00 | 0.1465 | 0.4538 | 0.9293 | 0.0052 | 0.347 |
| 75 | 12.30 | 0.1097 | 0.3314 | 0.6702 | 0.0031 | 0.476 |
| 76 | 12.36 | 0.1063 | 0.3095 | 0.6233 | 0.0095 | 0.499 |
| 77 | 13.19 | 0.1629 | 0.4590 | 0.9190 | 0.0242 | 0.329 |
| 78 | 13.32 | 0.1688 | 0.4793 | 0.9615 | 0.0012 | 0.331 |
| 79 | 13.74 | 0.1963 | 0.5361 | 1.0709 | 0.0017 | 0.296 |
| 80 | 13.88 | 0.1624 | 0.4576 | 0.9198 | 0.0207 | 0.333 |
| 81 | 14.08 | 0.3492 | 0.8433 | 1.6544 | 0.0056 | 0.187 |
| 82 | 14.19 | 0.3664 | 0.8406 | 1.6361 | 0.0079 | 0.188 |
| 83 | 14.50 | 0.2207 | 0.5410 | 1.0620 | 0.0000 | 0.294 |
| 84 | 14.87 | 0.2146 | 0.5404 | 1.0627 | 0.0088 | 0.290 |
| 85 | 15.17 | 0.1989 | 0.5078 | 1.0016 | 0.0000 | 0.313 |
| 86 | 15.44 | 0.2249 | 0.5517 | 1.0800 | 0.0083 | 0.284 |
| 87 | 15.98 | 0.2338 | 0.5599 | 1.0923 | 0.0058 | 0.281 |
| 88 | 16.05 | 0.1149 | 0.3253 | 0.6524 | 0.0121 | 0.472 |
| 89 | 16.36 | 0.1232 | 0.3068 | 0.6021 | 0.0042 | 0.512 |
| 90 | 16.45 | 0.2351 | 0.5252 | 1.0125 | 0.0094 | 0.298 |
| 91 | 16.97 | 0.1377 | 0.3422 | 0.6716 | 0.0082 | 0.454 |
| 92 | 17.06 | 0.1470 | 0.3712 | 0.7300 | 0.0082 | 0.419 |
| 93 | 18.19 | 0.2714 | 0.6607 | 1.2893 | 0.0006 | 0.241 |
| 94 | 18.27 | 0.2537 | 0.5450 | 1.0400 | 0.0097 | 0.287 |
| 95 | 18.37 | 0.2310 | 0.4825 | 0.9152 | 0.0135 | 0.321 |
| 96 | 18.66 | 0.2100 | 0.4063 | 0.7569 | 0.0172 | 0.376 |
| 97 | 18.73 | 0.1526 | 0.3006 | 0.5611 | 0.0308 | 0.480 |
| 98 | 18.81 | 0.2124 | 0.4568 | 0.8697 | 0.0087 | 0.342 |
| 99 | 18.96 | 0.1926 | 0.4410 | 0.8493 | 0.0081 | 0.354 |
| 100 | 18.96 | 0.1628 | 0.3459 | 0.6560 | 0.0065 | 0.452 |
| 101 | 19.96 | 0.0956 | 0.2235 | 0.4295 | 0.0036 | 0.701 |
| 102 | 20.05 | 0.1315 | 0.2881 | 0.5480 | 0.0198 | 0.517 |
| 103 | 20.20 | 0.1390 | 0.3293 | 0.6359 | 0.0337 | 0.438 |
| 104 | 20.36 | 0.0895 | 0.1967 | 0.3729 | 0.0000 | 0.809 |
| 105 | 20.65 | 0.1012 | 0.2059 | 0.3847 | 0.0136 | 0.725 |
| 106 | 20.71 | 0.1096 | 0.2230 | 0.4165 | 0.0191 | 0.657 |
| 107 | 20.94 | 0.0993 | 0.2143 | 0.4049 | 0.0000 | 0.743 |
| 108 | 21.04 | 0.0975 | 0.1992 | 0.3723 | 0.1102 | 0.514 |

Over the whole mesh at 300 K, with the branches numbered by frequency and the means weighted by heat capacity:

| Branch | Mean THz | Heat capacity (kJ/(m³ K)) | Mean speed (km/s) | Mean width (THz) | Particle conductivity (mW/(m K)) |
| --- | --- | --- | --- | --- | --- |
| 1 | 0.83 | 26.0 | 0.948 | 0.0872 | 33.6 |
| 2 | 0.97 | 26.0 | 1.005 | 0.0712 | 53.5 |
| 3 | 1.12 | 26.0 | 1.013 | 0.0660 | 34.4 |
| 4 | 1.24 | 26.1 | 0.922 | 0.0665 | 30.4 |
| 5 | 1.40 | 26.1 | 0.805 | 0.0822 | 14.2 |
| 6 | 1.54 | 26.1 | 0.745 | 0.0848 | 14.1 |
| 7 | 1.67 | 26.0 | 0.742 | 0.1045 | 11.8 |
| 8 | 1.76 | 26.0 | 0.662 | 0.1202 | 7.2 |
| 9 | 1.86 | 26.0 | 0.752 | 0.1048 | 14.6 |
| 10 | 1.98 | 26.0 | 0.521 | 0.1053 | 5.3 |
| 11 | 2.10 | 26.0 | 0.526 | 0.1151 | 6.3 |
| 12 | 2.22 | 25.9 | 0.531 | 0.1152 | 4.3 |
| 13 | 2.33 | 25.9 | 0.577 | 0.0993 | 7.3 |
| 14 | 2.41 | 25.9 | 0.406 | 0.1036 | 3.3 |
| 15 | 2.49 | 25.9 | 0.440 | 0.0873 | 4.3 |
| 16 | 2.58 | 25.8 | 0.467 | 0.0889 | 4.7 |
| 17 | 2.66 | 25.8 | 0.427 | 0.0746 | 5.0 |
| 18 | 2.73 | 25.8 | 0.391 | 0.0793 | 3.4 |
| 19 | 2.80 | 25.8 | 0.379 | 0.0835 | 3.0 |
| 20 | 2.85 | 25.8 | 0.349 | 0.0892 | 2.4 |
| 21 | 2.92 | 25.7 | 0.305 | 0.0978 | 1.6 |
| 22 | 2.97 | 25.7 | 0.335 | 0.1015 | 2.2 |
| 23 | 3.03 | 25.7 | 0.320 | 0.1021 | 2.0 |
| 24 | 3.08 | 25.7 | 0.367 | 0.0953 | 2.9 |
| 25 | 3.14 | 25.7 | 0.441 | 0.1029 | 3.9 |
| 26 | 3.22 | 25.6 | 0.345 | 0.1135 | 2.4 |
| 27 | 3.28 | 25.6 | 0.381 | 0.1158 | 2.2 |
| 28 | 3.34 | 25.6 | 0.370 | 0.1274 | 1.8 |
| 29 | 3.39 | 25.6 | 0.279 | 0.1245 | 1.1 |
| 30 | 3.46 | 25.5 | 0.292 | 0.1295 | 1.1 |
| 31 | 3.52 | 25.5 | 0.280 | 0.1290 | 1.0 |
| 32 | 3.59 | 25.5 | 0.280 | 0.1201 | 1.1 |
| 33 | 3.66 | 25.5 | 0.297 | 0.1027 | 1.6 |
| 34 | 3.72 | 25.4 | 0.260 | 0.0994 | 1.2 |
| 35 | 3.78 | 25.4 | 0.251 | 0.1040 | 1.0 |
| 36 | 3.84 | 25.4 | 0.328 | 0.1053 | 1.8 |
| 37 | 3.91 | 25.4 | 0.240 | 0.1029 | 1.0 |
| 38 | 3.99 | 25.3 | 0.332 | 0.1174 | 1.5 |
| 39 | 4.09 | 25.3 | 0.297 | 0.1245 | 1.1 |
| 40 | 4.16 | 25.3 | 0.291 | 0.1245 | 1.1 |
| 41 | 4.27 | 25.2 | 0.364 | 0.1361 | 1.6 |
| 42 | 4.35 | 25.2 | 0.255 | 0.1316 | 0.8 |
| 43 | 4.52 | 25.1 | 0.551 | 0.1327 | 3.7 |
| 44 | 4.65 | 25.0 | 0.367 | 0.1465 | 1.6 |
| 45 | 4.74 | 25.0 | 0.313 | 0.2067 | 0.9 |
| 46 | 4.83 | 24.9 | 0.278 | 0.2553 | 0.5 |
| 47 | 4.92 | 24.9 | 0.310 | 0.2361 | 0.8 |
| 48 | 5.02 | 24.8 | 0.456 | 0.1963 | 1.8 |
| 49 | 5.21 | 24.7 | 0.404 | 0.2215 | 1.3 |
| 50 | 5.31 | 24.7 | 0.460 | 0.2215 | 1.7 |
| 51 | 5.49 | 24.6 | 0.487 | 0.2062 | 2.1 |
| 52 | 5.60 | 24.5 | 0.504 | 0.2084 | 1.9 |
| 53 | 5.80 | 24.4 | 0.414 | 0.2093 | 1.3 |
| 54 | 5.93 | 24.3 | 0.503 | 0.1948 | 1.9 |
| 55 | 6.21 | 24.1 | 0.443 | 0.2236 | 1.7 |
| 56 | 6.32 | 24.1 | 0.449 | 0.2303 | 1.4 |
| 57 | 6.48 | 24.0 | 0.314 | 0.2707 | 0.7 |
| 58 | 6.55 | 23.9 | 0.340 | 0.2746 | 0.7 |
| 59 | 6.66 | 23.9 | 0.430 | 0.2617 | 1.3 |
| 60 | 6.74 | 23.8 | 0.393 | 0.2801 | 1.0 |
| 61 | 6.92 | 23.7 | 0.445 | 0.4174 | 0.9 |
| 62 | 7.06 | 23.6 | 0.484 | 0.4516 | 0.8 |
| 63 | 7.27 | 23.4 | 0.354 | 0.4108 | 0.5 |
| 64 | 7.40 | 23.3 | 0.368 | 0.4586 | 0.4 |
| 65 | 8.35 | 22.6 | 0.222 | 0.4645 | 0.2 |
| 66 | 8.43 | 22.6 | 0.246 | 0.3672 | 0.2 |
| 67 | 8.97 | 22.1 | 0.337 | 0.4585 | 0.4 |
| 68 | 9.02 | 22.1 | 0.341 | 0.4563 | 0.3 |
| 69 | 11.24 | 20.2 | 0.199 | 0.6125 | 0.1 |
| 70 | 11.27 | 20.1 | 0.229 | 0.6507 | 0.1 |
| 71 | 11.71 | 19.7 | 0.215 | 0.3123 | 0.2 |
| 72 | 11.78 | 19.7 | 0.276 | 0.3028 | 0.3 |
| 73 | 12.02 | 19.4 | 0.228 | 0.3572 | 0.2 |
| 74 | 12.11 | 19.3 | 0.303 | 0.3536 | 0.3 |
| 75 | 12.25 | 19.2 | 0.290 | 0.3444 | 0.3 |
| 76 | 12.37 | 19.1 | 0.229 | 0.3740 | 0.2 |
| 77 | 13.18 | 18.3 | 0.179 | 0.5196 | 0.1 |
| 78 | 13.25 | 18.3 | 0.181 | 0.5204 | 0.1 |
| 79 | 13.79 | 17.7 | 0.256 | 0.5705 | 0.1 |
| 80 | 13.88 | 17.6 | 0.239 | 0.5121 | 0.1 |
| 81 | 14.14 | 17.4 | 0.417 | 0.7708 | 0.2 |
| 82 | 14.30 | 17.2 | 0.629 | 0.7725 | 0.5 |
| 83 | 14.71 | 16.8 | 0.504 | 0.6957 | 0.4 |
| 84 | 14.85 | 16.7 | 0.232 | 0.6700 | 0.1 |
| 85 | 15.44 | 16.1 | 0.477 | 0.4813 | 0.5 |
| 86 | 15.53 | 16.0 | 0.398 | 0.5146 | 0.3 |
| 87 | 15.97 | 15.6 | 0.380 | 0.4783 | 0.3 |
| 88 | 16.10 | 15.5 | 0.369 | 0.4516 | 0.3 |
| 89 | 16.31 | 15.3 | 0.382 | 0.4267 | 0.3 |
| 90 | 16.46 | 15.2 | 0.429 | 0.4346 | 0.4 |
| 91 | 16.77 | 14.8 | 0.652 | 0.5303 | 0.9 |
| 92 | 16.88 | 14.7 | 0.622 | 0.8395 | 0.7 |
| 93 | 18.33 | 13.4 | 0.299 | 0.5055 | 0.1 |
| 94 | 18.37 | 13.4 | 0.282 | 0.4535 | 0.2 |
| 95 | 18.57 | 13.2 | 0.479 | 0.4178 | 0.4 |
| 96 | 18.68 | 13.1 | 0.343 | 0.3900 | 0.3 |
| 97 | 18.87 | 12.9 | 0.424 | 0.3878 | 0.5 |
| 98 | 18.91 | 12.9 | 0.463 | 0.4021 | 0.5 |
| 99 | 19.22 | 12.6 | 0.851 | 0.4477 | 1.5 |
| 100 | 19.30 | 12.5 | 0.773 | 0.4534 | 1.2 |
| 101 | 19.98 | 11.9 | 0.436 | 0.3144 | 0.5 |
| 102 | 20.05 | 11.8 | 0.506 | 0.2951 | 0.8 |
| 103 | 20.21 | 11.7 | 0.238 | 0.2998 | 0.1 |
| 104 | 20.28 | 11.6 | 0.199 | 0.2546 | 0.1 |
| 105 | 20.56 | 11.4 | 0.263 | 0.2872 | 0.2 |
| 106 | 20.66 | 11.3 | 0.285 | 0.2775 | 0.2 |
| 107 | 21.03 | 11.0 | 0.189 | 0.2804 | 0.1 |
| 108 | 21.06 | 11.0 | 0.134 | 0.3019 | 0.0 |

The heat capacity comes to 2.32 MJ/(m³ K), and the last column to 0.343 W/(m K). The mean mode moves at 0.42 km/s and has a width of 0.25 THz, against a mean spacing between branches of 21.14/108 = 0.20 THz. Weighted by the particle conductivity, the median speed is 1.10 km/s, the median lifetime 2.4 ps and the median mean free path 2.6 nm.

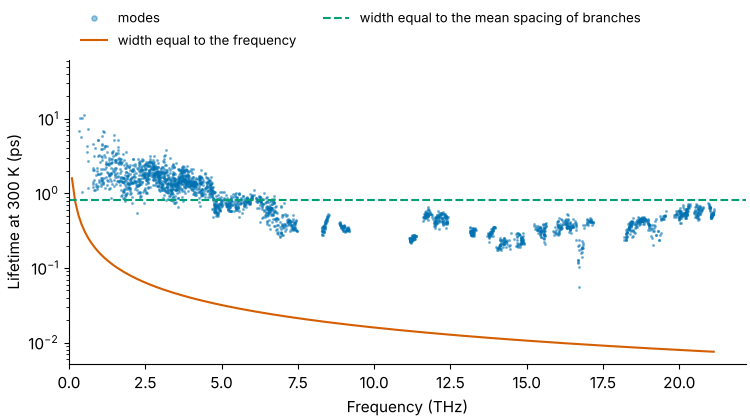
The lifetimes at 300 K of 2,500 modes of S134, picked at random from the mesh's distinct wave vectors. Modes below the dashed line overlap their neighbours, as do some above it where branches crowd. Below the solid line a mode would hardly oscillate, and none of those drawn lies there.

#### The conductivity

Conductivities are in W/(m K). x, y and z are the Cartesian axes in which the conventional cell's unit vectors are a = (1.000, 0.000, 0.000), b = (0.000, 1.000, 0.001), c = (0.000, 0.016, 1.000).

| T (K) | xx | yy | zz | yz | xz | xy | Mean as particles | Mean between branches | Mean in total | Width ÷ frequency, capped at 100%, mean by heat capacity |
| --- | --- | --- | --- | --- | --- | --- | --- | --- | --- | --- |
| 50 | 2.662 | 2.333 | 1.261 | −0.079 | 0.000 | 0.000 | 2.027 | 0.059 | 2.086 | 0.6% |
| 100 | 1.489 | 1.221 | 0.794 | −0.080 | 0.000 | 0.000 | 1.007 | 0.161 | 1.168 | 1.3% |
| 150 | 1.149 | 0.919 | 0.663 | −0.078 | 0.000 | 0.000 | 0.673 | 0.236 | 0.910 | 2.0% |
| 200 | 1.000 | 0.789 | 0.612 | −0.078 | 0.000 | 0.000 | 0.508 | 0.292 | 0.800 | 2.6% |
| 300 | 0.871 | 0.680 | 0.579 | −0.077 | 0.000 | 0.000 | 0.343 | 0.367 | 0.710 | 3.9% |
| 400 | 0.813 | 0.636 | 0.572 | −0.077 | 0.000 | 0.000 | 0.259 | 0.414 | 0.674 | 5.2% |
| 500 | 0.778 | 0.615 | 0.573 | −0.078 | 0.000 | 0.000 | 0.209 | 0.447 | 0.656 | 6.4% |
| 600 | 0.756 | 0.604 | 0.577 | −0.078 | 0.000 | 0.000 | 0.175 | 0.471 | 0.646 | 7.6% |
| 750 | 0.735 | 0.596 | 0.584 | −0.079 | 0.000 | 0.000 | 0.140 | 0.498 | 0.638 | 9.5% |
| 900 | 0.721 | 0.594 | 0.592 | −0.080 | 0.000 | 0.000 | 0.117 | 0.519 | 0.636 | 11.4% |

At 300 K the principal values are 0.537, 0.722 and 0.871, and the terms between branches give 52% of the mean. From 300 to 600 K the mean goes as T to the power −0.14, where particles with a classical heat capacity would give −1. The value at 50 K hangs on few modes, and is the least sure.

With the heat capacity C, the mean conductivity gives the diffusivity κ/C, which sets how fast a change of temperature spreads, and the effusivity √(κC), which sets how much heat a surface takes up.

| T (K) | κ (W/(m K)) | C (MJ/(m³ K)) | Diffusivity (mm²/s) | Effusivity (W √s/(m² K)) |
| --- | --- | --- | --- | --- |
| 100 | 1.17 | 1.32 | 0.886 | 1240 |
| 300 | 0.710 | 2.32 | 0.306 | 1280 |
| 600 | 0.646 | 2.67 | 0.242 | 1310 |

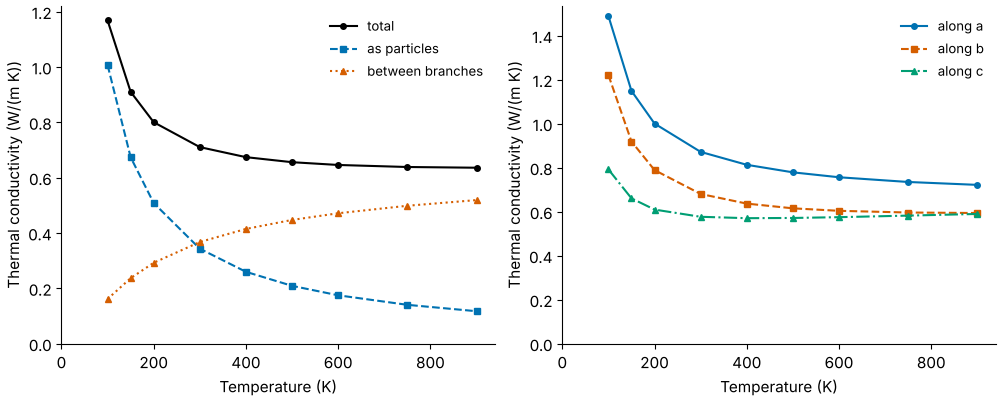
The lattice's thermal conductivity of S134, from the first run (on a mesh, with Lorentzian lines), as the mean over directions with its two parts (left), and in total along the conventional cell's axes (right).

#### Which phonons carry it

| Frequency (THz) | Particle conductivity at 300 K (mW/(m K)) |
| --- | --- |
| 0.00 to 1.06 | 113.4 |
| 1.06 to 2.11 | 111.7 |
| 2.11 to 3.17 | 48.8 |
| 3.17 to 4.23 | 23.0 |
| 4.23 to 5.28 | 13.2 |
| 5.28 to 6.34 | 11.4 |
| 6.34 to 7.40 | 6.4 |
| 7.40 to 8.45 | 0.5 |
| 8.45 to 9.51 | 0.8 |
| 9.51 to 10.57 | 0.0 |
| 10.57 to 11.62 | 0.2 |
| 11.62 to 12.68 | 1.4 |
| 12.68 to 13.74 | 0.2 |
| 13.74 to 14.79 | 1.4 |
| 14.79 to 15.85 | 0.9 |
| 15.85 to 16.91 | 2.1 |
| 16.91 to 17.96 | 0.8 |
| 17.96 to 19.02 | 1.8 |
| 19.02 to 20.08 | 4.0 |
| 20.08 to 21.13 | 0.9 |

| Mean free path up to (nm) | Share of the particle conductivity |
| --- | --- |
| 0.12 | 0.8% |
| 0.24 | 4.0% |
| 0.48 | 10.9% |
| 0.96 | 26.1% |
| 1.9 | 42.5% |
| 3.9 | 63.1% |
| 7.7 | 80.4% |
| 15 | 94.7% |

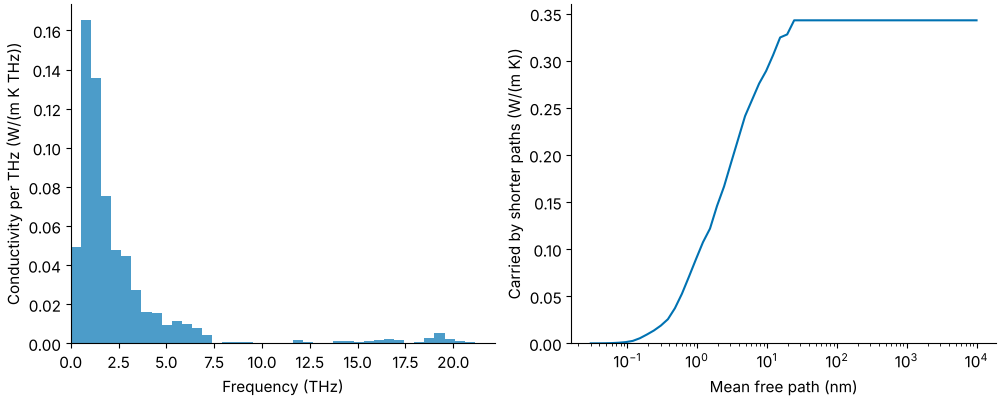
Which phonons of S134 carry the particle part of the conductivity at 300 K, by frequency (left) and accumulated over mean free path (right). Half of it comes from under 1.4 THz, and half from paths shorter than 2.6 nm.

Walls a distance L apart add a rate of about v/L to each mode. This is the mean conductivity with them, taking the terms between branches as unchanged, beside that of an isotopically pure crystal.

| T (K) | Large crystal | L = 10 nm | L = 30 nm | L = 100 nm | L = 1,000 nm | No isotopes |
| --- | --- | --- | --- | --- | --- | --- |
| 100 | 1.17 | 0.664 | 0.869 | 1.03 | 1.15 | 1.18 |
| 300 | 0.710 | 0.624 | 0.670 | 0.696 | 0.708 | 0.712 |
| 600 | 0.646 | 0.619 | 0.635 | 0.642 | 0.645 | 0.646 |

#### Convergence

At 300 K, as means over directions in W/(m K):

| Run | Wave vectors | Range of the constants (Å) | As particles | Between branches | Total |
| --- | --- | --- | --- | --- | --- |
| Main | 147 | 5.21 | 0.343 | 0.367 | 0.710 |
| Coarser mesh | 50 | 5.21 | 0.323 | 0.379 | 0.703 |
| Coarser mesh and shorter range | 50 | 4.28 | 0.341 | 0.378 | 0.719 |

The bar below also uses the test against r²SCAN+rVV10 that was made for the thermal expansion, in which the potential's harmonic forces were 1.01 times DFT's, and its anharmonic ones 0.98 times.

The runs' differences give an error bar on the mean at 300 K. Where the finer mesh gives more, what a mesh misses is taken to go as its spacing. The particle part goes as the harmonic constants to the power 3.5, over the square of the cubic ones, and the coherence roughly as the root of the harmonic ones. Scaling each set to match DFT's forces gives the last two rows.

| Source | Arithmetic | Change (W/(m K)) |
| --- | --- | --- |
| Mesh, carried on to an endless one | (0.710 − 0.703)/(∛(147/50) − 1) | 0.016 |
| Range of the constants | 0.719 − 0.703 | 0.016 |
| The potential against DFT, in the particle part | 0.343 × (0.98²/1.01^3.5 − 1) | −0.025 |
| The potential against DFT, in the coherence | 0.367 × (1/√1.01 − 1) | −0.002 |

The root of the sum of their squares is 0.034 W/(m K).

A finite mesh misses the longest sound waves, and relaxation times treat collisions that keep the crystal momentum as if they resisted the flow. Both tend to make the value too low, and leaving out four-phonon scattering and defects makes it too high.

### The polymorph's values

At 300 K the mean is 0.71 ± 0.03 W/(m K). That bar is the mean's alone, and covers the mesh and the range of the third-order constants, and the potential's difference from DFT. It doesn't cover the harmonic supercell's size, four-phonon scattering, the shift of frequencies with temperature or defects, which may matter more.

At 300 K S134 conducts 0.871, 0.680 and 0.576 W/(m K) along its conventional axes a, b and c. Half of its particle part comes from mean free paths under 2.6 nm, and grains of 30 nm would bring the mean down to 0.670 W/(m K).

The potential has no spins, so magnetic order, its heat capacity and its coupling to the lattice are left out. In S134 43% of the rms force at 600 K isn't harmonic, so its values at that temperature and above are rough. For Sr in S134 43% of the rms force isn't harmonic at 300 K, so that element's motion is rough from there. No separate long-range electric term is added to the phonons, so the splitting of longitudinal from transverse optical modes is missing at Γ and rough near it. The values are for a perfect crystal, and assume that the phase survives at each temperature.



Further known sources of error: the mesh of k-points or wave vectors.

## Inelastic neutron scattering of polymorph S134

The phonons here are calculated in the learned interatomic potential that was used for the structure search.

A neutron that creates a phonon loses that phonon's energy, so the scattering at each momentum transfer Q maps the spectrum. For one mode of angular frequency ω and eigenvector e, the strength is |Σ b·exp(−Q·U·Q/2)·(Q·e)/√m|²·(n + 1)·ħ/(2ω). Σ runs over the primitive cell's N atoms, b is the natural element's coherent scattering length in pymatgen's table, U the atom's mean square displacement, m its mass and n the mode's occupation. The dynamical matrix is taken at Q with the atoms' positions in its phases, so e already holds the phase factor through which the atoms interfere. S(Q, E) is the sum of the strengths in an energy bin, averaged over the directions of Q, and divided by N and by the bin's width. Modes under 0.1 THz are left out.

### Polymorph S134

The phonons are the learned potential's, from a supercell of 3024 atoms. In each of 40 shells of Q, 0.25 1/Å thick, 100 vectors were drawn at random. The table gives S(Q, E) in thousandths of fm² per meV and atom, averaged over ranges of Q in 1/Å. Empty rows are skipped. Below the optical modes the scattering comes from few of the vectors, and is the least sure. Warming fills the low modes, but its thermal factor also weakens every one-phonon line, so the warm spectrum can lie under the cold one at high energies.

| Energy (meV) | 20 K, Q 0 to 2 | 20 K, Q 2 to 4 | 20 K, Q 4 to 6 | 20 K, Q 6 to 8 | 20 K, Q 8 to 10 | 300 K, Q 2 to 10 |
| --- | --- | --- | --- | --- | --- | --- |
| 0.0 to 2.3 | 0.4 | 17.7 | 26.7 | 59.9 | 67.7 | 238.8 |
| 2.3 to 4.5 | 2.9 | 46.2 | 123.3 | 229.9 | 325.2 | 576.5 |
| 4.5 to 6.8 | 4.0 | 49.3 | 136.2 | 245.0 | 351.2 | 472.8 |
| 6.8 to 9.1 | 4.6 | 44.4 | 121.2 | 204.1 | 296.6 | 312.5 |
| 9.1 to 11.4 | 5.5 | 43.7 | 116.6 | 216.0 | 294.2 | 249.7 |
| 11.4 to 13.6 | 7.4 | 52.4 | 134.2 | 244.0 | 344.7 | 245.3 |
| 13.6 to 15.9 | 5.3 | 41.1 | 108.1 | 197.8 | 284.8 | 178.0 |
| 15.9 to 18.2 | 2.7 | 25.6 | 63.9 | 119.7 | 175.4 | 99.0 |
| 18.2 to 20.5 | 2.1 | 17.7 | 44.0 | 83.8 | 112.1 | 57.4 |
| 20.5 to 22.7 | 1.4 | 11.9 | 30.5 | 57.6 | 77.4 | 38.7 |
| 22.7 to 25.0 | 1.1 | 8.6 | 22.7 | 43.1 | 59.7 | 28.0 |
| 25.0 to 27.3 | 1.4 | 10.6 | 29.0 | 53.8 | 73.1 | 33.1 |
| 27.3 to 29.5 | 1.7 | 12.0 | 31.3 | 57.5 | 76.6 | 32.4 |
| 29.5 to 31.8 | 1.1 | 8.1 | 19.9 | 36.6 | 47.7 | 17.6 |
| 34.1 to 36.4 | 1.2 | 8.3 | 20.3 | 35.9 | 51.8 | 21.2 |
| 36.4 to 38.6 | 1.3 | 7.5 | 18.8 | 33.2 | 48.0 | 17.9 |
| 45.5 to 47.7 | 0.7 | 5.5 | 14.7 | 25.1 | 35.9 | 12.2 |
| 47.7 to 50.0 | 1.3 | 9.2 | 24.1 | 42.7 | 61.9 | 21.0 |
| 50.0 to 52.3 | 1.1 | 7.3 | 17.7 | 34.3 | 48.1 | 16.5 |
| 52.3 to 54.5 | 0.3 | 2.2 | 5.4 | 9.9 | 14.4 | 4.9 |
| 54.5 to 56.8 | 0.6 | 3.6 | 9.0 | 15.9 | 22.6 | 7.8 |
| 56.8 to 59.1 | 1.3 | 8.3 | 21.6 | 38.0 | 56.0 | 18.5 |
| 59.1 to 61.4 | 0.6 | 4.2 | 10.8 | 18.8 | 29.5 | 9.4 |
| 61.4 to 63.6 | 0.3 | 2.3 | 5.2 | 9.5 | 15.1 | 4.7 |
| 63.6 to 65.9 | 0.7 | 4.5 | 10.6 | 19.1 | 29.0 | 9.1 |
| 65.9 to 68.2 | 1.3 | 7.2 | 19.1 | 30.8 | 51.5 | 16.1 |
| 68.2 to 70.5 | 0.7 | 4.0 | 10.6 | 17.9 | 28.1 | 8.7 |
| 70.5 to 72.7 | 0.1 | 0.7 | 1.9 | 2.9 | 5.5 | 1.5 |
| 75.0 to 77.3 | 0.9 | 6.4 | 16.3 | 28.7 | 44.7 | 14.5 |
| 77.3 to 79.5 | 1.1 | 6.9 | 17.6 | 31.3 | 47.8 | 15.4 |
| 79.5 to 81.8 | 0.4 | 2.0 | 5.6 | 9.8 | 14.0 | 4.5 |
| 81.8 to 84.1 | 1.3 | 7.3 | 18.0 | 29.8 | 48.3 | 15.2 |
| 84.1 to 86.4 | 0.8 | 3.7 | 8.9 | 15.4 | 26.0 | 7.6 |
| 86.4 to 88.6 | 0.7 | 3.4 | 8.3 | 14.5 | 23.1 | 6.4 |

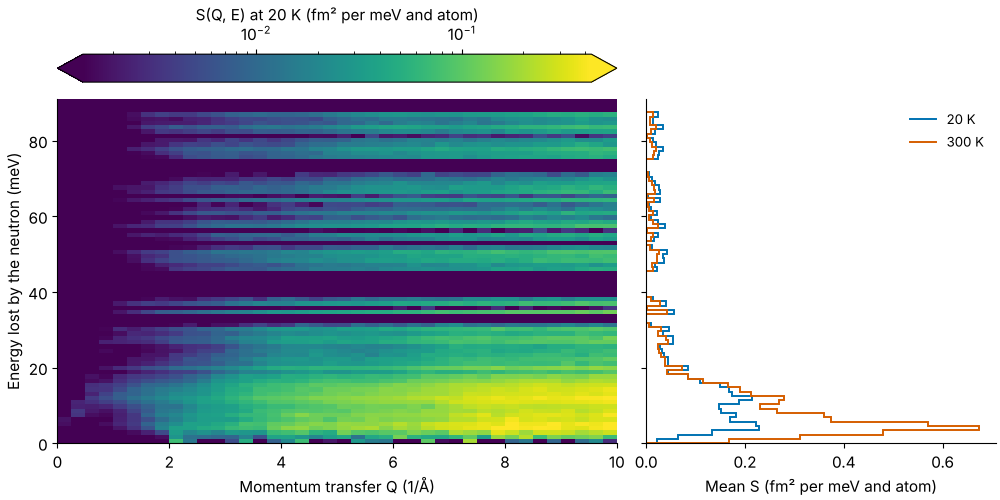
The coherent one-phonon scattering by a powder of S134 at 20 K (left, on a logarithmic scale), and its mean over Q from 2 to 10 1/Å at two temperatures (right). The speckle comes from sampling 100 vectors in each shell of Q.

These are the peaks of the mean spectrum at 20 K. A peak is a bin, 1.14 meV wide, that stands over three combined standard errors above the dip between it and any higher one. The search starts after the first bin that lies wholly above 0.1 THz, and at most the ten highest are listed.

| Energy (meV) | THz | S (fm² per meV and atom) | Standard error of S over ten batches of directions |
| --- | --- | --- | --- |
| 4.0 | 0.96 | 0.2285 | ±0.0064 |
| 11.9 | 2.89 | 0.2133 | ±0.0024 |
| 19.9 | 4.81 | 0.0847 | ±0.0010 |
| 27.8 | 6.73 | 0.0547 | ±0.0007 |
| 30.1 | 7.28 | 0.0466 | ±0.0008 |
| 34.7 | 8.38 | 0.0571 | ±0.0008 |
| 36.9 | 8.93 | 0.0406 | ±0.0007 |
| 50.6 | 12.23 | 0.0426 | ±0.0008 |
| 57.4 | 13.88 | 0.0380 | ±0.0004 |
| 83.5 | 20.20 | 0.0334 | ±0.0007 |

### Limits

As a test, six supercells were drawn from the harmonic phonons' own distribution of displacements, with zero-point motion. This is the rms force that the harmonic constants miss in them, as a share of the whole, at the first of 100, 300 and 600 K where it passes 40%. The test's supercell is smaller than the phonons', and has harmonic constants of its own. A large share need not shift an element's mean frequency much.

| T (K) | All atoms of S134 | O | Co | Cu | Sr |
| --- | --- | --- | --- | --- | --- |
| 300 | 30% | 30% | 33% | 27% | 43% |
| 600 | 43% | 43% | 40% | 38% | 58% |

The bars cover the sampling alone. Incoherent scattering, absorption, scattering by several phonons and the modes' widths are left out, as is which Q and E an instrument can reach. In S134 43% of the rms force at 600 K isn't harmonic, so its values at that temperature and above are rough. For Sr in S134 43% of the rms force isn't harmonic at 300 K, so that element's motion is rough from there. No separate long-range electric term is added to the phonons, so the splitting of longitudinal from transverse optical modes is missing at Γ and rough near it. The potential has no spins, and magnetic scattering is left out.

## Powder patterns and thermal motion of polymorph S134

DFT here is VASP in r²SCAN+rVV10.

The phonons here are calculated in the learned interatomic potential that was used for the structure search.

A powder pattern is how a laboratory would recognise the phase. The lines' places follow from the cell by Bragg's law, λ = 2d sin θ, and their strengths from the structure factor F = Σ f·exp(−2π² g·U·g)·exp(2πi g·r), summed over the atoms. Here g is the reciprocal vector of length 1/d, r an atom's place, U its tensor of mean square displacements, and f its scattering strength. For X-rays f starts at the atomic number and falls with sin θ/λ, and for neutrons it's a fixed length, which doesn't grow with the atomic number. Both come from standard tables for neutral, natural atoms. The wavelength is set to λ = 1.5406 Å (copper Kα₁) throughout.

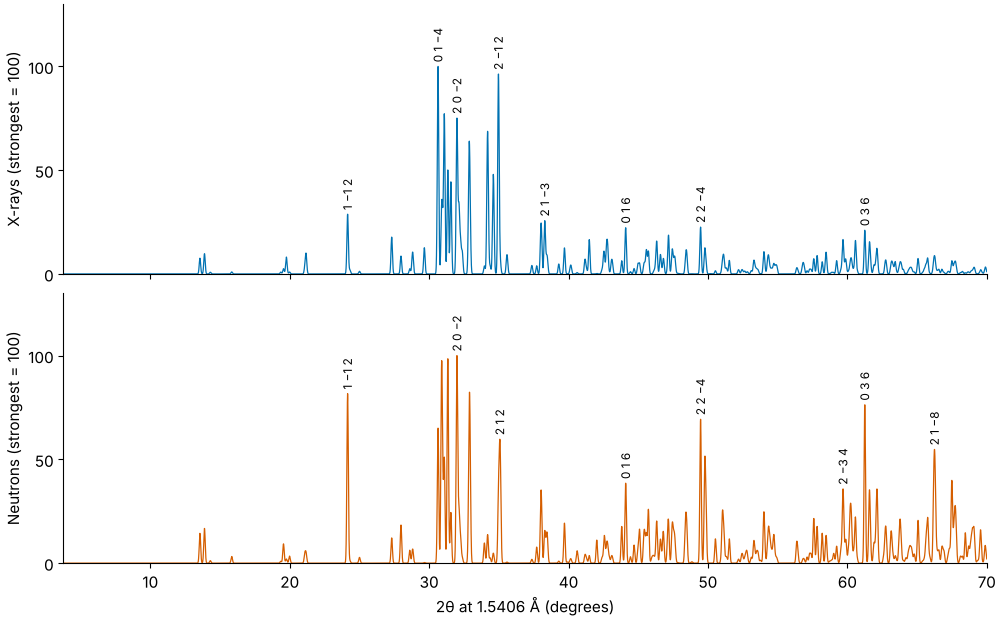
The calculated powder pattern of S134, for X-rays (top) and neutrons (bottom). Lines are given a full width of 0.12°, and some strong peaks are labelled, in the conventional cell of S134, by the reflection that adds the most at their top.

### Polymorph S134

DFT's static cell, in P1, has a = 6.219, b = 6.346 and c = 13.053 Å, with α = 89.6°, β = 89.9° and γ = 89.9°. The thermal strain comes from the learned potential's phonons in twelve strained cells. To first order it is the elastic compliance times Σ E·γ/V, where E is a mode's energy with its zero-point part, γ its Grüneisen tensor and V the volume. At 300 K that gives −0.52%, 0.42% and −0.04% along a, b and c. The cell then has a = 6.187, b = 6.373 and c = 13.050 Å, with α = 90.6°, β = 89.9° and γ = 89.9°, which is −0.1% larger in volume. The fractional coordinates are left as DFT's.

#### Thermal motion

An atom of mass m has U = Σ E·e·e*/(m·ω²), averaged over the mesh's wave vectors and summed over the branches, where E is a mode's energy with its zero-point part and e the atom's part of its eigenvector. These come from the learned potential's harmonic phonons, on a mesh of 10×10×4. A finite mesh misses a little of the longest waves' motion. At 300 K the distinct sites have the following, in Å², with B = 8π²U for the mean.

| Element and Wyckoff letter | x | y | z | Least U | Middle | Greatest | Mean U | B |
| --- | --- | --- | --- | --- | --- | --- | --- | --- |
| O a | 0.1669 | 0.3183 | 0.8703 | 0.0141 | 0.0154 | 0.0175 | 0.0157 | 1.24 |
| O a | 0.4425 | 0.0611 | 0.1578 | 0.0108 | 0.0169 | 0.0282 | 0.0186 | 1.47 |
| O a | 0.5952 | 0.1098 | 0.4730 | 0.0135 | 0.0144 | 0.0206 | 0.0162 | 1.28 |
| O a | 0.0484 | 0.6572 | 0.5498 | 0.0097 | 0.0141 | 0.0192 | 0.0143 | 1.13 |
| O a | 0.8714 | 0.6635 | 0.8552 | 0.0101 | 0.0158 | 0.0518 | 0.0259 | 2.04 |
| O a | 0.8185 | 0.0638 | 0.6601 | 0.0109 | 0.0169 | 0.0281 | 0.0186 | 1.47 |
| O a | 0.6279 | 0.4761 | 0.1376 | 0.0108 | 0.0124 | 0.0201 | 0.0144 | 1.14 |
| O a | 0.3882 | 0.6648 | 0.3547 | 0.0101 | 0.0158 | 0.0518 | 0.0259 | 2.04 |
| O a | 0.0973 | 0.3169 | 0.3709 | 0.0141 | 0.0154 | 0.0176 | 0.0157 | 1.24 |
| O a | 0.2868 | 0.1378 | 0.6525 | 0.0102 | 0.0155 | 0.0183 | 0.0147 | 1.16 |
| O a | 0.6690 | 0.1094 | 0.9714 | 0.0136 | 0.0144 | 0.0205 | 0.0162 | 1.28 |
| O a | 0.2107 | 0.6550 | 0.0502 | 0.0097 | 0.0141 | 0.0192 | 0.0143 | 1.13 |
| O a | 0.8970 | 0.7270 | 0.3495 | 0.0096 | 0.0145 | 0.0184 | 0.0142 | 1.12 |
| O a | 0.9727 | 0.1367 | 0.1528 | 0.0102 | 0.0155 | 0.0183 | 0.0147 | 1.16 |
| O a | 0.6311 | 0.4775 | 0.6376 | 0.0108 | 0.0124 | 0.0201 | 0.0144 | 1.14 |
| O a | 0.3626 | 0.7295 | 0.8500 | 0.0096 | 0.0146 | 0.0184 | 0.0142 | 1.12 |
| Co a | 0.6881 | 0.1931 | 0.1149 | 0.0108 | 0.0128 | 0.0164 | 0.0133 | 1.05 |
| Co a | 0.1214 | 0.6051 | 0.9210 | 0.0098 | 0.0105 | 0.0160 | 0.0121 | 0.95 |
| Co a | 0.5731 | 0.1932 | 0.6167 | 0.0108 | 0.0128 | 0.0164 | 0.0133 | 1.05 |
| Co a | 0.1385 | 0.6047 | 0.4208 | 0.0098 | 0.0105 | 0.0160 | 0.0121 | 0.95 |
| Cu a | 0.3353 | 0.1837 | 0.4207 | 0.0133 | 0.0165 | 0.0221 | 0.0173 | 1.37 |
| Cu a | 0.4139 | 0.8853 | 0.2660 | 0.0117 | 0.0160 | 0.0195 | 0.0157 | 1.24 |
| Cu a | 0.8472 | 0.8856 | 0.7672 | 0.0117 | 0.0160 | 0.0195 | 0.0157 | 1.24 |
| Cu a | 0.7528 | 0.5936 | 0.2471 | 0.0110 | 0.0147 | 0.0208 | 0.0155 | 1.22 |
| Cu a | 0.9294 | 0.1837 | 0.9197 | 0.0133 | 0.0165 | 0.0221 | 0.0173 | 1.37 |
| Cu a | 0.1495 | 0.9087 | 0.5944 | 0.0116 | 0.0166 | 0.0252 | 0.0178 | 1.41 |
| Cu a | 0.4243 | 0.2141 | 0.9126 | 0.0138 | 0.0150 | 0.0186 | 0.0158 | 1.25 |
| Cu a | 0.3199 | 0.9559 | 0.7643 | 0.0125 | 0.0145 | 0.0201 | 0.0157 | 1.24 |
| Cu a | 0.9381 | 0.9548 | 0.2645 | 0.0124 | 0.0145 | 0.0201 | 0.0157 | 1.24 |
| Cu a | 0.5069 | 0.5954 | 0.7475 | 0.0110 | 0.0147 | 0.0208 | 0.0155 | 1.22 |
| Cu a | 0.8405 | 0.2128 | 0.4140 | 0.0138 | 0.0150 | 0.0187 | 0.0158 | 1.25 |
| Cu a | 0.1098 | 0.9065 | 0.0951 | 0.0116 | 0.0167 | 0.0252 | 0.0178 | 1.41 |
| Sr a | 0.6027 | 0.7328 | 0.9989 | 0.0103 | 0.0117 | 0.0274 | 0.0165 | 1.30 |
| Sr a | 0.0124 | 0.4074 | 0.6958 | 0.0097 | 0.0139 | 0.0241 | 0.0159 | 1.25 |
| Sr a | 0.6557 | 0.7319 | 0.4982 | 0.0103 | 0.0117 | 0.0275 | 0.0165 | 1.30 |
| Sr a | 0.2479 | 0.4045 | 0.1958 | 0.0097 | 0.0139 | 0.0242 | 0.0159 | 1.26 |

| T (K) | Mean U of O | Mean U of Co | Mean U of Cu | Mean U of Sr |
| --- | --- | --- | --- | --- |
| 0 | 0.0038 | 0.0021 | 0.0026 | 0.0021 |
| 100 | 0.0070 | 0.0047 | 0.0059 | 0.0058 |
| 200 | 0.0117 | 0.0086 | 0.0110 | 0.0109 |
| 300 | 0.0167 | 0.0127 | 0.0163 | 0.0162 |
| 400 | 0.0219 | 0.0168 | 0.0216 | 0.0215 |
| 600 | 0.0323 | 0.0251 | 0.0323 | 0.0322 |
| 900 | 0.0482 | 0.0375 | 0.0484 | 0.0482 |

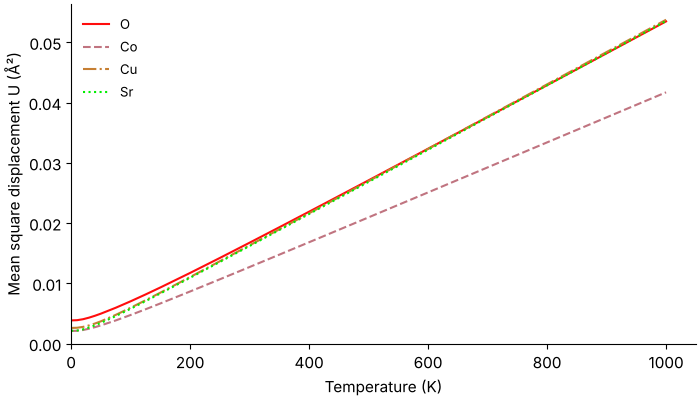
The harmonic mean square displacement along one direction in S134, averaged over directions and over each element's atoms. What remains at 0 K is zero-point motion.

#### The strongest X-ray line, worked through

For 0 1 −4, d = 2.9157 Å, so 2θ = 30.64° and sin θ/λ = 0.1715 per Å. Each element's sum is over its atoms in the calculated cell of 36, and holds their phases and thermal factors.

| Element | f (electrons) | Sum, real part | Imaginary part |
| --- | --- | --- | --- |
| O | 6.11 | −3.313 | 4.097 |
| Co | 22.10 | 1.473 | −2.835 |
| Cu | 24.58 | −4.742 | −5.194 |
| Sr | 31.22 | −1.540 | −3.300 |

Adding f times each sum gives |F| = 308.5 electrons. The line's strength is |F|² times the number of equivalent reflections, 2, times the Lorentz and polarisation factor (1 + cos²2θ)/(sin²θ·cos θ) = 25.9. Neutrons have the same form without the factor 1 + cos²2θ.

#### Lines

From 2θ = 3.1° to 70°, 355 distinct reflections reach 1% of the strongest for X-rays or for neutrons. These are the 150 strongest. Reflections that overlap are listed apart.

| h k l | d (Å) | 2θ (°) | Equivalents | X-ray F (electrons) | X-ray strength (strongest = 100) | Neutron F (fm) | Neutron strength (strongest = 100) |
| --- | --- | --- | --- | --- | --- | --- | --- |
| 0 0 2 | 6.5248 | 13.56 | 2 | 36.5 | 7.6 | 16.7 | 14.6 |
| 0 1 0 | 6.3726 | 13.89 | 2 | 42.3 | 9.8 | 18.4 | 17.0 |
| 0 1 2 | 4.5365 | 19.55 | 2 | 30.6 | 2.5 | 19.2 | 9.4 |
| 1 −1 2 | 3.6825 | 24.15 | 2 | 91.5 | 14.6 | 49.6 | 41.7 |
| 1 1 −2 | 3.6815 | 24.16 | 2 | 90.5 | 14.3 | 49.5 | 41.5 |
| 0 0 4 | 3.2624 | 27.31 | 2 | 114.9 | 17.7 | 30.3 | 12.3 |
| 0 2 0 | 3.1863 | 27.98 | 2 | 82.1 | 8.6 | 38.2 | 18.6 |
| 2 0 1 | 3.0110 | 29.65 | 2 | 75.2 | 6.4 | 3.9 | 0.2 |
| 2 0 −1 | 3.0090 | 29.67 | 2 | 76.1 | 6.5 | 3.7 | 0.2 |
| 0 1 −4 | 2.9157 | 30.64 | 2 | 308.5 | 100.0 | 78.3 | 66.1 |
| 0 1 4 | 2.8924 | 30.89 | 2 | 154.8 | 24.7 | 89.3 | 84.8 |
| 1 0 4 | 2.8876 | 30.94 | 2 | 101.8 | 10.6 | 39.2 | 16.3 |
| 1 0 −4 | 2.8840 | 30.98 | 2 | 102.5 | 10.8 | 39.2 | 16.2 |
| 0 2 −2 | 2.8744 | 31.09 | 2 | 272.6 | 75.6 | 68.7 | 49.4 |
| 0 2 2 | 2.8520 | 31.34 | 2 | 223.7 | 50.0 | 98.4 | 100.0 |
| 1 2 0 | 2.8339 | 31.54 | 2 | 154.4 | 23.5 | 35.9 | 13.2 |
| 1 −2 0 | 2.8315 | 31.57 | 2 | 151.4 | 22.6 | 35.1 | 12.6 |
| 2 0 2 | 2.7968 | 31.97 | 2 | 202.3 | 39.2 | 73.6 | 53.9 |
| 2 0 −2 | 2.7936 | 32.01 | 2 | 206.1 | 40.6 | 74.1 | 54.6 |
| 2 1 0 | 2.7840 | 32.12 | 2 | 130.7 | 16.2 | 36.2 | 12.9 |
| 2 −1 0 | 2.7817 | 32.15 | 2 | 130.2 | 16.1 | 35.8 | 12.6 |
| 1 2 −1 | 2.7741 | 32.24 | 2 | 85.1 | 6.8 | 24.1 | 5.7 |
| 1 −2 1 | 2.7725 | 32.26 | 2 | 89.4 | 7.5 | 25.0 | 6.1 |
| −1 2 1 | 2.7616 | 32.39 | 2 | 78.5 | 5.7 | 12.3 | 1.5 |
| 2 1 −1 | 2.7244 | 32.85 | 2 | 140.7 | 17.9 | 38.1 | 13.7 |
| 2 −1 1 | 2.7237 | 32.86 | 2 | 139.4 | 17.6 | 38.3 | 13.9 |
| 2 1 1 | 2.7211 | 32.89 | 2 | 155.5 | 21.8 | 62.7 | 37.1 |
| −2 1 1 | 2.7174 | 32.93 | 2 | 154.4 | 21.4 | 62.9 | 37.2 |
| 1 1 4 | 2.6220 | 34.17 | 2 | 216.4 | 38.9 | 29.4 | 7.6 |
| −1 1 4 | 2.6183 | 34.22 | 2 | 215.6 | 38.4 | 30.3 | 8.1 |
| 1 2 2 | 2.5917 | 34.58 | 2 | 181.0 | 26.5 | 17.4 | 2.6 |
| −1 2 2 | 2.5885 | 34.63 | 2 | 180.1 | 26.1 | 17.9 | 2.8 |
| 2 −1 2 | 2.5641 | 34.96 | 2 | 247.5 | 48.3 | 41.5 | 14.5 |
| 2 1 −2 | 2.5634 | 34.97 | 2 | 244.2 | 47.0 | 40.4 | 13.8 |
| 2 1 2 | 2.5580 | 35.05 | 2 | 76.0 | 4.5 | 64.6 | 35.1 |
| −2 1 2 | 2.5536 | 35.11 | 2 | 70.4 | 3.9 | 63.6 | 33.8 |
| 1 2 3 | 2.3657 | 38.01 | 2 | 142.5 | 13.3 | 52.1 | 19.7 |
| −1 2 3 | 2.3628 | 38.05 | 2 | 147.1 | 14.2 | 53.3 | 20.5 |
| 2 −1 3 | 2.3496 | 38.28 | 2 | 142.0 | 13.0 | 33.1 | 7.8 |
| 2 1 −3 | 2.3481 | 38.30 | 2 | 142.2 | 13.1 | 33.5 | 8.0 |
| 2 1 3 | 2.3417 | 38.41 | 2 | 92.8 | 5.5 | 36.4 | 9.4 |
| −2 1 3 | 2.3375 | 38.48 | 2 | 97.2 | 6.0 | 37.8 | 10.1 |
| 0 2 4 | 2.2683 | 39.70 | 2 | 145.0 | 12.5 | 54.1 | 19.6 |
| 0 0 6 | 2.1749 | 41.49 | 2 | 174.7 | 16.5 | 24.5 | 3.7 |
| 0 3 0 | 2.1242 | 42.52 | 2 | 118.6 | 7.2 | 14.3 | 1.2 |
| 2 −1 4 | 2.1227 | 42.56 | 2 | 73.8 | 2.8 | 35.2 | 7.3 |
| 2 1 −4 | 2.1209 | 42.59 | 2 | 67.4 | 2.3 | 32.6 | 6.3 |
| 2 1 4 | 2.1147 | 42.73 | 2 | 153.6 | 11.9 | 36.3 | 7.7 |
| −2 1 4 | 2.1108 | 42.81 | 2 | 149.0 | 11.2 | 34.9 | 7.1 |
| 0 1 −6 | 2.0646 | 43.81 | 2 | 114.5 | 6.3 | 55.7 | 17.5 |
| 1 0 6 | 2.0528 | 44.08 | 2 | 107.5 | 5.4 | 48.0 | 12.8 |
| 0 1 6 | 2.0521 | 44.09 | 2 | 163.1 | 12.6 | 53.6 | 16.0 |
| 1 0 −6 | 2.0509 | 44.12 | 2 | 105.4 | 5.2 | 47.9 | 12.8 |
| 0 3 −2 | 2.0258 | 44.70 | 2 | 75.4 | 2.6 | 40.4 | 8.9 |
| 0 3 2 | 2.0140 | 44.97 | 2 | 100.9 | 4.6 | 33.8 | 6.1 |
| 1 3 0 | 2.0097 | 45.07 | 2 | 74.3 | 2.5 | 39.4 | 8.3 |
| 1 −3 0 | 2.0084 | 45.11 | 2 | 77.7 | 2.7 | 40.2 | 8.6 |
| 2 0 5 | 1.9963 | 45.40 | 2 | 87.8 | 3.4 | 44.2 | 10.3 |
| 2 0 −5 | 1.9933 | 45.47 | 2 | 89.5 | 3.5 | 44.8 | 10.6 |
| 1 3 −1 | 1.9890 | 45.57 | 2 | 115.1 | 5.8 | 36.7 | 7.1 |
| 1 −3 1 | 1.9880 | 45.60 | 2 | 115.2 | 5.8 | 36.6 | 7.0 |
| 2 −2 3 | 1.9826 | 45.73 | 2 | 104.7 | 4.8 | 49.0 | 12.6 |
| 2 2 −3 | 1.9825 | 45.73 | 2 | 109.3 | 5.2 | 50.7 | 13.4 |
| 1 −1 6 | 1.9591 | 46.31 | 2 | 137.9 | 8.0 | 45.7 | 10.7 |
| 1 1 −6 | 1.9578 | 46.34 | 2 | 137.5 | 8.0 | 45.4 | 10.5 |
| 1 1 6 | 1.9488 | 46.56 | 2 | 114.8 | 5.5 | 36.7 | 6.8 |
| −1 1 6 | 1.9468 | 46.62 | 2 | 112.0 | 5.2 | 36.2 | 6.6 |
| 3 1 1 | 1.9404 | 46.78 | 2 | 100.8 | 4.2 | 38.1 | 7.3 |
| −3 1 1 | 1.9384 | 46.83 | 2 | 101.3 | 4.2 | 37.9 | 7.2 |
| 1 3 −2 | 1.9255 | 47.16 | 2 | 151.4 | 9.3 | 42.9 | 9.1 |
| 1 −3 2 | 1.9249 | 47.18 | 2 | 148.9 | 9.0 | 41.7 | 8.6 |
| 1 3 2 | 1.9159 | 47.41 | 2 | 125.1 | 6.3 | 44.3 | 9.6 |
| −1 3 2 | 1.9142 | 47.46 | 2 | 123.3 | 6.1 | 44.3 | 9.6 |
| 1 2 5 | 1.9121 | 47.51 | 2 | 75.0 | 2.2 | 35.4 | 6.1 |
| −1 2 5 | 1.9100 | 47.57 | 2 | 74.2 | 2.2 | 35.3 | 6.1 |
| 3 1 2 | 1.8787 | 48.41 | 2 | 136.1 | 7.1 | 53.2 | 13.4 |
| −3 1 2 | 1.8761 | 48.48 | 2 | 138.9 | 7.3 | 54.6 | 14.1 |
| 2 −2 4 | 1.8413 | 49.46 | 2 | 175.4 | 11.2 | 87.6 | 35.0 |
| 2 2 −4 | 1.8407 | 49.48 | 2 | 178.8 | 11.6 | 89.0 | 36.1 |
| 2 2 4 | 1.8308 | 49.76 | 2 | 114.4 | 4.7 | 75.1 | 25.5 |
| 1 3 −3 | 1.8306 | 49.77 | 2 | 95.4 | 3.3 | 46.8 | 9.9 |
| 1 −3 3 | 1.8303 | 49.78 | 2 | 97.8 | 3.4 | 48.1 | 10.4 |
| −2 2 4 | 1.8276 | 49.86 | 2 | 114.3 | 4.7 | 73.7 | 24.5 |
| 0 2 −6 | 1.8047 | 50.53 | 2 | 66.7 | 1.5 | 52.0 | 11.9 |
| 0 3 −4 | 1.7882 | 51.03 | 2 | 32.3 | 0.4 | 52.5 | 12.0 |
| 3 1 3 | 1.7880 | 51.04 | 2 | 109.8 | 4.1 | 42.3 | 7.7 |
| −3 1 3 | 1.7851 | 51.13 | 2 | 111.4 | 4.2 | 42.0 | 7.6 |
| 0 3 4 | 1.7721 | 51.53 | 2 | 140.4 | 6.5 | 52.7 | 11.9 |
| 2 −2 5 | 1.6970 | 53.99 | 2 | 127.8 | 4.9 | 54.6 | 11.8 |
| 2 2 −5 | 1.6962 | 54.02 | 2 | 128.0 | 4.9 | 53.8 | 11.4 |
| 2 3 2 | 1.6889 | 54.27 | 2 | 131.3 | 5.1 | 42.5 | 7.1 |
| −2 3 2 | 1.6867 | 54.35 | 2 | 131.4 | 5.1 | 42.0 | 6.9 |
| 2 2 5 | 1.6865 | 54.36 | 2 | 85.2 | 2.1 | 44.8 | 7.9 |
| −2 2 5 | 1.6836 | 54.45 | 2 | 84.6 | 2.1 | 45.4 | 8.0 |
| 3 2 −2 | 1.6759 | 54.73 | 2 | 83.2 | 2.0 | 38.7 | 5.8 |
| 3 −2 2 | 1.6754 | 54.75 | 2 | 84.6 | 2.1 | 39.4 | 6.0 |
| 0 0 8 | 1.6312 | 56.36 | 2 | 95.6 | 2.5 | 48.8 | 8.8 |
| 1 −3 5 | 1.5993 | 57.59 | 2 | 120.9 | 3.8 | 55.4 | 10.9 |
| 1 3 −5 | 1.5992 | 57.59 | 2 | 115.2 | 3.4 | 53.5 | 10.2 |
| 0 4 0 | 1.5931 | 57.83 | 2 | 185.7 | 8.8 | 70.7 | 17.8 |
| 0 1 −8 | 1.5840 | 58.19 | 2 | 151.2 | 5.7 | 62.0 | 13.5 |
| 1 0 8 | 1.5779 | 58.44 | 2 | 146.2 | 5.3 | 42.2 | 6.2 |
| 1 0 −8 | 1.5767 | 58.49 | 2 | 146.2 | 5.3 | 42.5 | 6.3 |
| 2 3 −4 | 1.5482 | 59.67 | 2 | 173.2 | 7.1 | 65.1 | 14.3 |
| 2 −3 4 | 1.5481 | 59.68 | 2 | 177.0 | 7.4 | 67.5 | 15.4 |
| 4 0 0 | 1.5467 | 59.74 | 2 | 94.6 | 2.1 | 53.2 | 9.6 |
| 2 3 4 | 1.5388 | 60.08 | 2 | 71.9 | 1.2 | 43.4 | 6.3 |
| −2 3 4 | 1.5365 | 60.18 | 2 | 68.2 | 1.1 | 42.2 | 5.9 |
| 4 0 1 | 1.5362 | 60.19 | 2 | 79.6 | 1.5 | 49.0 | 8.0 |
| 4 0 −1 | 1.5357 | 60.21 | 2 | 69.6 | 1.1 | 44.4 | 6.6 |
| 1 4 −1 | 1.5342 | 60.28 | 2 | 76.3 | 1.4 | 41.6 | 5.7 |
| 0 3 −6 | 1.5272 | 60.58 | 2 | 238.4 | 13.1 | 65.4 | 14.2 |
| 0 3 6 | 1.5122 | 61.25 | 2 | 306.5 | 21.0 | 154.5 | 77.6 |
| 4 0 2 | 1.5055 | 61.55 | 2 | 137.3 | 4.2 | 51.9 | 8.7 |
| 1 4 −2 | 1.5049 | 61.58 | 2 | 126.8 | 3.6 | 55.1 | 9.8 |
| 4 0 −2 | 1.5045 | 61.59 | 2 | 133.6 | 3.9 | 50.9 | 8.3 |
| 1 −4 2 | 1.5044 | 61.60 | 2 | 124.9 | 3.4 | 54.9 | 9.7 |
| 3 0 6 | 1.4976 | 61.91 | 2 | 116.4 | 3.0 | 48.1 | 7.4 |
| 3 0 −6 | 1.4954 | 62.01 | 2 | 116.9 | 3.0 | 47.0 | 7.1 |
| 4 1 1 | 1.4934 | 62.10 | 2 | 161.6 | 5.7 | 77.0 | 18.9 |
| −4 1 1 | 1.4922 | 62.16 | 2 | 159.1 | 5.5 | 75.8 | 18.3 |
| 3 3 0 | 1.4805 | 62.71 | 2 | 142.1 | 4.3 | 60.8 | 11.6 |
| 3 −3 0 | 1.4789 | 62.78 | 2 | 146.5 | 4.6 | 62.3 | 12.1 |
| 3 3 −1 | 1.4720 | 63.11 | 2 | 109.2 | 2.5 | 53.6 | 8.9 |
| 3 −3 1 | 1.4708 | 63.17 | 2 | 106.5 | 2.4 | 53.0 | 8.7 |
| 3 1 −6 | 1.4583 | 63.77 | 2 | 98.6 | 2.0 | 43.4 | 5.8 |
| 4 0 3 | 1.4580 | 63.78 | 2 | 99.7 | 2.0 | 45.3 | 6.3 |
| 4 0 −3 | 1.4566 | 63.85 | 2 | 102.5 | 2.1 | 46.2 | 6.5 |
| 2 0 8 | 1.4438 | 64.49 | 2 | 106.1 | 2.3 | 44.4 | 5.9 |
| 2 −2 7 | 1.4328 | 65.04 | 2 | 141.5 | 3.9 | 60.2 | 10.8 |
| 2 2 −7 | 1.4319 | 65.09 | 2 | 148.4 | 4.3 | 64.5 | 12.4 |
| 4 1 3 | 1.4206 | 65.67 | 2 | 82.7 | 1.3 | 52.9 | 8.2 |
| −4 1 3 | 1.4187 | 65.77 | 2 | 88.6 | 1.5 | 56.9 | 9.5 |
| 2 −1 8 | 1.4106 | 66.20 | 2 | 156.5 | 4.6 | 104.3 | 31.6 |
| 2 1 −8 | 1.4092 | 66.27 | 2 | 150.8 | 4.3 | 101.9 | 30.1 |
| 1 2 8 | 1.4088 | 66.29 | 2 | 86.3 | 1.4 | 56.4 | 9.2 |
| −1 2 8 | 1.4077 | 66.35 | 2 | 84.1 | 1.3 | 55.0 | 8.8 |
| 2 4 −2 | 1.3870 | 67.47 | 2 | 137.0 | 3.4 | 88.3 | 22.1 |
| 2 −4 2 | 1.3863 | 67.51 | 2 | 137.3 | 3.4 | 87.6 | 21.7 |
| 4 2 1 | 1.3837 | 67.65 | 2 | 90.9 | 1.5 | 58.6 | 9.7 |
| 2 4 2 | 1.3824 | 67.73 | 2 | 102.8 | 1.9 | 51.2 | 7.4 |
| −4 2 1 | 1.3822 | 67.74 | 2 | 93.6 | 1.6 | 59.0 | 9.8 |
| −2 4 2 | 1.3808 | 67.82 | 2 | 100.8 | 1.8 | 50.9 | 7.3 |
| 2 −3 6 | 1.3696 | 68.45 | 2 | 42.2 | 0.3 | 53.1 | 7.8 |
| 2 3 −6 | 1.3693 | 68.47 | 2 | 36.8 | 0.2 | 51.2 | 7.3 |
| 4 1 4 | 1.3650 | 68.71 | 2 | 51.9 | 0.5 | 49.2 | 6.7 |
| −4 1 4 | 1.3629 | 68.83 | 2 | 48.2 | 0.4 | 46.4 | 5.9 |
| 4 2 2 | 1.3606 | 68.97 | 2 | 73.8 | 0.9 | 61.6 | 10.4 |
| −4 2 2 | 1.3587 | 69.07 | 2 | 74.2 | 1.0 | 62.4 | 10.7 |
| 3 3 4 | 1.3452 | 69.87 | 2 | 110.2 | 2.1 | 50.2 | 6.8 |

### Limits

As a test, six supercells were drawn from the harmonic phonons' own distribution of displacements, with zero-point motion. This is the rms force that the harmonic constants miss in them, as a share of the whole, at the first of 100, 300 and 600 K where it passes 40%. The test's supercell is smaller than the phonons', and has harmonic constants of its own. A large share need not shift an element's mean frequency much.

| T (K) | All atoms of S134 | O | Co | Cu | Sr |
| --- | --- | --- | --- | --- | --- |
| 300 | 30% | 30% | 33% | 27% | 43% |
| 600 | 43% | 43% | 40% | 38% | 58% |

Texture, absorption, anomalous scattering and diffuse scattering are left out. The neutron pattern is the nuclei's alone, with no magnetic lines. In S134 43% of the rms force at 600 K isn't harmonic, so its values at that temperature and above are rough. For Sr in S134 43% of the rms force isn't harmonic at 300 K, so that element's motion is rough from there. No separate long-range electric term is added to the phonons, so the splitting of longitudinal from transverse optical modes is missing at Γ and rough near it. Fluorescence from Co would raise the background at this wavelength (copper Kα₁).

## Local structure and the atoms' vibrations of polymorph S134

The phonons here are calculated in the learned interatomic potential that was used for the structure search.

Total scattering and X-ray absorption fine structure see distances between atoms, blurred by vibration. Neighbours tend to move together, so the blur is less than their separate motions would give. For two atoms joined by the unit vector d, the mean square relative displacement is σ² = d·U₁·d + d·U₂·d − 2⟨(d·u₁)(d·u₂)⟩, where U is an atom's own mean square displacement and the last term is summed over all the phonons with their phases.

### Polymorph S134

The phonons are the learned potential's, from a supercell of 3024 atoms and a mesh of 10×10×4 wave vectors. Distances are those of its static structure, with no thermal expansion.

#### Near contacts

Each row is a set of contacts that symmetry makes equal, in the first shell of its two elements. Two elements are listed if their shortest distance is within 1.25 times the larger of their nearest-neighbour distances. A shell ends at the widest gap in their distances that begins within 1.35 times the shortest. σ² is in Å². The last column is the share of the two atoms' separate motion at 300 K that their moving together removes.

| Pair | Length (Å) | In the primitive cell | σ² at 20 K | σ² at 100 K | σ² at 200 K | σ² at 300 K | σ² at 450 K | σ² at 600 K | Correlation |
| --- | --- | --- | --- | --- | --- | --- | --- | --- | --- |
| Co–O | 1.791 | 2 | 0.0021 | 0.0021 | 0.0022 | 0.0025 | 0.0030 | 0.0036 | 88% |
| Co–O | 1.823 | 2 | 0.0022 | 0.0023 | 0.0024 | 0.0027 | 0.0032 | 0.0039 | 87% |
| Co–O | 1.840 | 2 | 0.0024 | 0.0025 | 0.0027 | 0.0031 | 0.0038 | 0.0047 | 87% |
| Co–O | 1.847 | 2 | 0.0027 | 0.0028 | 0.0033 | 0.0040 | 0.0052 | 0.0065 | 85% |
| Co–O | 1.877 | 2 | 0.0025 | 0.0026 | 0.0028 | 0.0032 | 0.0041 | 0.0050 | 86% |
| Co–O | 1.920 | 2 | 0.0026 | 0.0027 | 0.0029 | 0.0034 | 0.0043 | 0.0054 | 85% |
| Co–O | 1.927 | 2 | 0.0028 | 0.0029 | 0.0032 | 0.0038 | 0.0049 | 0.0061 | 87% |
| Co–O | 1.966 | 2 | 0.0030 | 0.0030 | 0.0034 | 0.0040 | 0.0052 | 0.0065 | 87% |
| Cu–O | 1.817 | 2 | 0.0022 | 0.0023 | 0.0024 | 0.0027 | 0.0033 | 0.0041 | 89% |
| Cu–O | 1.821 | 2 | 0.0023 | 0.0023 | 0.0024 | 0.0027 | 0.0034 | 0.0041 | 88% |
| Cu–O | 1.822 | 2 | 0.0022 | 0.0022 | 0.0024 | 0.0027 | 0.0033 | 0.0040 | 90% |
| Cu–O | 1.824 | 2 | 0.0023 | 0.0024 | 0.0025 | 0.0028 | 0.0035 | 0.0043 | 89% |
| Cu–O | 1.829 | 2 | 0.0023 | 0.0023 | 0.0024 | 0.0027 | 0.0034 | 0.0041 | 90% |
| Cu–O | 1.830 | 2 | 0.0024 | 0.0024 | 0.0026 | 0.0029 | 0.0036 | 0.0044 | 89% |
| Cu–O | 1.834 | 2 | 0.0023 | 0.0023 | 0.0025 | 0.0028 | 0.0035 | 0.0043 | 91% |
| Cu–O | 1.837 | 2 | 0.0023 | 0.0024 | 0.0025 | 0.0028 | 0.0035 | 0.0043 | 90% |
| Cu–O | 1.840 | 2 | 0.0023 | 0.0024 | 0.0025 | 0.0029 | 0.0036 | 0.0044 | 90% |
| Cu–O | 1.850 | 2 | 0.0024 | 0.0024 | 0.0026 | 0.0030 | 0.0037 | 0.0046 | 88% |
| Cu–O | 1.864 | 2 | 0.0025 | 0.0026 | 0.0028 | 0.0033 | 0.0042 | 0.0052 | 87% |
| Cu–O | 1.866 | 2 | 0.0026 | 0.0027 | 0.0028 | 0.0033 | 0.0041 | 0.0051 | 88% |
| Sr–O | 2.455 | 2 | 0.0038 | 0.0043 | 0.0056 | 0.0074 | 0.0103 | 0.0134 | 73% |
| Sr–O | 2.464 | 2 | 0.0037 | 0.0041 | 0.0055 | 0.0073 | 0.0101 | 0.0132 | 69% |
| Sr–O | 2.465 | 2 | 0.0038 | 0.0043 | 0.0058 | 0.0077 | 0.0108 | 0.0140 | 79% |
| Sr–O | 2.479 | 2 | 0.0039 | 0.0044 | 0.0058 | 0.0077 | 0.0108 | 0.0140 | 77% |
| Sr–O | 2.480 | 2 | 0.0040 | 0.0044 | 0.0059 | 0.0077 | 0.0108 | 0.0141 | 68% |
| Sr–O | 2.486 | 2 | 0.0039 | 0.0044 | 0.0059 | 0.0078 | 0.0110 | 0.0142 | 73% |
| Sr–O | 2.528 | 2 | 0.0049 | 0.0055 | 0.0076 | 0.0103 | 0.0146 | 0.0191 | 67% |
| Sr–O | 2.544 | 2 | 0.0050 | 0.0061 | 0.0090 | 0.0125 | 0.0179 | 0.0235 | 76% |
| Sr–O | 2.555 | 2 | 0.0055 | 0.0066 | 0.0096 | 0.0132 | 0.0190 | 0.0250 | 65% |
| Sr–O | 2.565 | 2 | 0.0051 | 0.0058 | 0.0082 | 0.0111 | 0.0159 | 0.0208 | 65% |
| Sr–O | 2.901 | 2 | 0.0103 | 0.0224 | 0.0410 | 0.0603 | 0.0897 | 0.1192 | −11% |
| Sr–O | 3.251 | 2 | 0.0130 | 0.0325 | 0.0612 | 0.0907 | 0.1352 | 0.1799 | −27% |

Where a shell is narrow, a measurement sees its thermal σ² and the static variance of its lengths added together. By kind, and split at any gap of over 0.2 Å, these are:

| Pair | Contacts in the primitive cell | Mean length (Å) | Static variance (Å²) | Thermal σ² at 20 K (Å²) | At 300 K | Range of lengths (Å) | Range of σ² at 300 K |
| --- | --- | --- | --- | --- | --- | --- | --- |
| Co–O | 16 | 1.874 | 0.0031 | 0.0025 | 0.0033 | 1.791 to 1.966 | 0.0025 to 0.0040 |
| Cu–O | 24 | 1.836 | 0.0002 | 0.0024 | 0.0029 | 1.817 to 1.866 | 0.0027 to 0.0033 |
| Sr–O from 2.46 Å | 20 | 2.502 | 0.0016 | 0.0044 | 0.0093 | 2.455 to 2.565 | 0.0073 to 0.0132 |
| Sr–O from 2.90 Å | 2 | 2.901 | 0.0000 | 0.0103 | 0.0603 | 2.901 to 2.901 | 0.0603 to 0.0603 |
| Sr–O from 3.25 Å | 2 | 3.251 | 0.0000 | 0.0130 | 0.0907 | 3.251 to 3.251 | 0.0907 to 0.0907 |

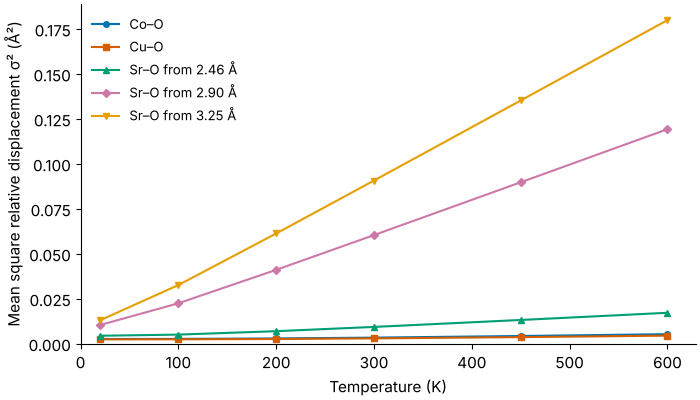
The mean σ² of each kind of near contact in S134. A stiff bond has a small value that rises slowly.

#### Pair distribution

Every pair within 13.5 Å adds a Gaussian of variance σ² at its distance. With ρᵢⱼ(r) the pairs of two elements per Å and per atom, each counted from both of its atoms, ρ the atoms per Å³ and w an element's weight, G(r) = Σ wᵢ·wⱼ·ρᵢⱼ(r)/(⟨w⟩²·r) − 4πr·ρ. Here ρ = 1/14.637. For X-rays w is taken as the atomic number, and for neutrons it is the natural element's scattering length in pymatgen's table. At 300 K, in 1/Å²:

| r (Å) | X-rays | neutrons |
| --- | --- | --- |
| 1.20 | −1.03 | −1.03 |
| 1.30 | −1.12 | −1.12 |
| 1.40 | −1.20 | −1.20 |
| 1.50 | −1.29 | −1.29 |
| 1.60 | −1.37 | −1.37 |
| 1.70 | −1.22 | −1.08 |
| 1.80 | 1.83 | 4.22 |
| 1.90 | 0.82 | 2.08 |
| 2.00 | −1.31 | −1.36 |
| 2.10 | −1.78 | −1.78 |
| 2.20 | −1.86 | −1.85 |
| 2.30 | −1.73 | −1.63 |
| 2.40 | −0.85 | −0.48 |
| 2.50 | −0.02 | 0.46 |
| 2.60 | −0.53 | −0.28 |
| 2.70 | −1.09 | −0.94 |
| 2.80 | −0.92 | −0.80 |
| 2.90 | −0.26 | −0.45 |
| 3.00 | 0.50 | 0.03 |
| 3.10 | 1.45 | 0.79 |
| 3.20 | 2.26 | 1.20 |
| 3.30 | 2.14 | 0.97 |
| 3.40 | 1.74 | 0.83 |
| 3.50 | 1.97 | 1.12 |
| 3.60 | 1.95 | 1.58 |
| 3.70 | 1.34 | 1.28 |
| 3.80 | 0.67 | 0.34 |
| 3.90 | 0.21 | −0.07 |
| 4.00 | −0.32 | −0.33 |
| 4.10 | −0.69 | −0.34 |
| 4.20 | −0.63 | 0.01 |
| 4.30 | −0.54 | 0.31 |
| 4.40 | −0.71 | 0.16 |
| 4.50 | −0.95 | −0.22 |
| 4.60 | −1.04 | −0.34 |
| 4.70 | −0.97 | −0.17 |
| 4.80 | −0.75 | 0.02 |
| 4.90 | −0.44 | −0.01 |
| 5.00 | −0.22 | −0.28 |
| 5.10 | −0.17 | −0.66 |
| 5.20 | −0.34 | −1.07 |
| 5.30 | −0.72 | −1.45 |
| 5.40 | −1.17 | −1.67 |
| 5.50 | −1.44 | −1.59 |
| 5.60 | −1.32 | −1.21 |
| 5.70 | −0.96 | −0.67 |
| 5.80 | −0.56 | −0.12 |
| 5.90 | −0.18 | 0.35 |
| 6.00 | 0.39 | 0.85 |
| 6.10 | 1.43 | 1.53 |
| 6.20 | 2.82 | 2.23 |
| 6.30 | 3.83 | 2.63 |
| 6.40 | 3.84 | 2.45 |
| 6.50 | 2.92 | 1.78 |
| 6.60 | 1.60 | 0.88 |
| 6.70 | 0.29 | −0.06 |
| 6.80 | −0.79 | −0.86 |
| 6.90 | −1.49 | −1.35 |
| 7.00 | −1.64 | −1.42 |
| 7.10 | −1.39 | −1.05 |
| 7.20 | −1.04 | −0.43 |
| 7.30 | −0.82 | 0.08 |
| 7.40 | −0.89 | 0.15 |
| 7.50 | −1.16 | −0.20 |
| 7.60 | −1.38 | −0.64 |
| 7.70 | −1.39 | −0.87 |
| 7.80 | −1.10 | −0.85 |
| 7.90 | −0.60 | −0.64 |
| 8.00 | −0.07 | −0.34 |

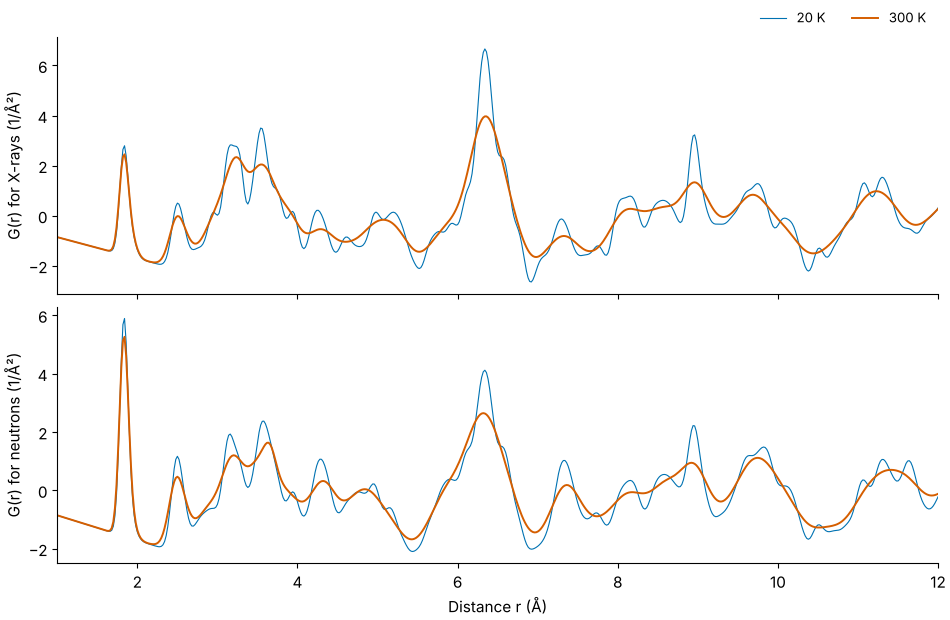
The reduced pair distribution function of S134 at 20 and 300 K, weighted for X-rays and for neutrons. The peaks' widths come from harmonic vibration alone, with no instrument's blur.

#### Kinetic energies and isotopes

An atom's kinetic energy K is half of its share of every mode's energy, and its mean force constant is its mass times its mean square angular frequency. K exceeds the classical 3kT/2 by an amount that, when hot, goes as the force constant over the mass, so among one element's sites the stiffest draws the heavy isotopes most. Modes too soft to count elsewhere are given their classical energy here. For a nominal isotope one unit heavier than the element's mean mass m, whether or not it has one, ln β = (K/kT − 3/2)/(m + 1), to first order in the mass. For the first site below at 300 K that is (55.294/25.852 − 1.5)/(16.00 + 1) = 37.58×10⁻³. Between two phases at equilibrium the difference of their 1000 ln β is the vibrational part of the fractionation, per thousand. In the heaviest elements the nucleus's size matters more.

| Element | Atoms | Nearest neighbour (Å) | K at 20 K (meV) | K at 300 K | K at 600 K | Force constant (N/m) | 1000 ln β at 300 K | At 600 K |
| --- | --- | --- | --- | --- | --- | --- | --- | --- |
| O | 2 | 1.829 | 43.481 | 55.294 | 86.506 | 234 | 37.58 | 10.18 |
| O | 2 | 1.817 | 35.625 | 51.326 | 84.376 | 179 | 28.55 | 7.76 |
| O | 2 | 1.822 | 44.081 | 55.749 | 86.776 | 241 | 38.62 | 10.49 |
| O | 2 | 1.823 | 40.077 | 53.424 | 85.483 | 207 | 33.33 | 9.02 |
| O | 2 | 1.791 | 36.577 | 52.360 | 84.994 | 195 | 30.91 | 8.46 |
| O | 2 | 1.821 | 39.219 | 52.945 | 85.224 | 200 | 32.24 | 8.72 |
| O | 2 | 1.864 | 42.536 | 54.498 | 86.021 | 221 | 35.77 | 9.63 |
| O | 2 | 1.837 | 43.368 | 55.301 | 86.523 | 235 | 37.60 | 10.20 |
| Co | 2 | 1.840 | 20.967 | 43.917 | 80.265 | 258 | 3.32 | 0.87 |
| Co | 2 | 1.791 | 22.403 | 44.714 | 80.718 | 303 | 3.83 | 1.02 |
| Cu | 2 | 1.822 | 15.278 | 42.147 | 79.359 | 186 | 2.02 | 0.54 |
| Cu | 2 | 1.817 | 14.822 | 42.027 | 79.291 | 179 | 1.95 | 0.52 |
| Cu | 2 | 1.821 | 15.273 | 42.063 | 79.303 | 180 | 1.97 | 0.52 |
| Cu | 2 | 1.830 | 14.715 | 41.892 | 79.207 | 170 | 1.87 | 0.49 |
| Cu | 2 | 1.834 | 15.305 | 42.003 | 79.270 | 177 | 1.93 | 0.51 |
| Cu | 2 | 1.837 | 15.293 | 41.989 | 79.255 | 175 | 1.92 | 0.51 |
| Sr | 2 | 2.455 | 12.042 | 40.315 | 78.335 | 109 | 0.67 | 0.17 |
| Sr | 2 | 2.464 | 11.984 | 40.297 | 78.325 | 107 | 0.66 | 0.17 |

### Limits

As a test, six supercells were drawn from the harmonic phonons' own distribution of displacements, with zero-point motion. This is the rms force that the harmonic constants miss in them, as a share of the whole, at the first of 100, 300 and 600 K where it passes 40%. The test's supercell is smaller than the phonons', and has harmonic constants of its own. A large share need not shift an element's mean frequency much.

| T (K) | All atoms of S134 | O | Co | Cu | Sr |
| --- | --- | --- | --- | --- | --- |
| 300 | 30% | 30% | 33% | 27% | 43% |
| 600 | 43% | 43% | 40% | 38% | 58% |

The motion is harmonic, so the peaks are symmetric. These values have no error bar of their own. The potential has no spins, so magnetic order, its heat capacity and its coupling to the lattice are left out. In S134 43% of the rms force at 600 K isn't harmonic, so its values at that temperature and above are rough. For Sr in S134 43% of the rms force isn't harmonic at 300 K, so that element's motion is rough from there. No separate long-range electric term is added to the phonons, so the splitting of longitudinal from transverse optical modes is missing at Γ and rough near it.

## Optical properties of SrCoCu3O4 in polymorph S134

It is one ordered structure, in space group P1.

#### Set-up

The cell has 36 atoms, and these vectors in Å, which fix the axes x, y and z and all fractional coordinates: a₁ = (6.2192, 0.0026, 0.0040); a₂ = (0.0041, 6.3457, -0.0267); a₃ = (0.0114, 0.1370, 13.0526). The ground state is that of r²SCAN+rVV10 in VASP, at 600 eV on a 3×3×2 mesh, with 336 valence electrons. A Hubbard U − J of 4 eV on the d shell of Co is added, as calculated in VASP for this composition, chosen within the range tried to match half of HSE06's gap, and the structure is kept as it was relaxed, without a U and with the relaxation's own spins. The spins are in the lowest collinear order that was found for a cell of 36 atoms, with all parallel.

```
       N       E                     dE             d eps       ncg     rms          rms(c)
DAV:   1     0.738909215270E+04    0.73891E+04   -0.16007E+05 12270   0.304E+03
DAV:   2     0.142805723569E+04   -0.59610E+04   -0.55178E+04 12482   0.104E+03
DAV:   3    -0.173570291487E+03   -0.16016E+04   -0.14902E+04 16594   0.641E+02
DAV:   4    -0.489637625437E+03   -0.31607E+03   -0.28244E+03 16706   0.327E+02
DAV:   5    -0.555979655954E+03   -0.66342E+02   -0.62583E+02 16800   0.212E+02
DAV:   6    -0.571729857774E+03   -0.15750E+02   -0.15121E+02 16800   0.771E+01    0.815E+01
DAV:   7    -0.385050821335E+03    0.18668E+03   -0.26012E+02 15240   0.337E+02    0.472E+01
DAV:   8    -0.387054942649E+03   -0.20041E+01   -0.81589E+01 16760   0.758E+01    0.331E+01
DAV:   9    -0.388280006314E+03   -0.12251E+01   -0.18470E+01 15248   0.106E+02    0.276E+01
DAV:  10    -0.389113812016E+03   -0.83381E+00   -0.15775E+01 16688   0.433E+01    0.152E+01
DAV:  11    -0.389080906170E+03    0.32906E-01   -0.41157E+00 16384   0.559E+01    0.956E+00
DAV:  12    -0.389303553455E+03   -0.22265E+00   -0.20176E+00 16712   0.311E+01    0.509E+00
DAV:  13    -0.389478011076E+03   -0.17446E+00   -0.77357E-01 16792   0.100E+01    0.307E+00
DAV:  14    -0.389487156719E+03   -0.91456E-02   -0.28404E-01 15944   0.115E+01    0.167E+00
DAV:  15    -0.389501881358E+03   -0.14725E-01   -0.64316E-02 16800   0.187E+00    0.158E+00
DAV:  16    -0.389513082686E+03   -0.11201E-01   -0.17917E-02 16776   0.233E+00    0.131E+00
DAV:  17    -0.389526509415E+03   -0.13427E-01   -0.17250E-02 16408   0.267E+00    0.540E-01
DAV:  18    -0.389530266193E+03   -0.37568E-02   -0.85649E-03 16168   0.203E+00    0.348E-01
DAV:  19    -0.389531084247E+03   -0.81805E-03   -0.24751E-03 16440   0.661E-01    0.258E-01
DAV:  20    -0.389532216950E+03   -0.11327E-02   -0.14738E-03 16592   0.878E-01    0.172E-01
DAV:  21    -0.389532943073E+03   -0.72612E-03   -0.66139E-04 15448   0.481E-01    0.136E-01
DAV:  22    -0.389533998776E+03   -0.10557E-02   -0.34701E-04 12624   0.669E-01    0.102E-01
DAV:  23    -0.389534840019E+03   -0.84124E-03   -0.66799E-04 13944   0.760E-01    0.828E-02
DAV:  24    -0.389535126287E+03   -0.28627E-03   -0.36688E-04 11328   0.313E-01    0.802E-02
DAV:  25    -0.389535401634E+03   -0.27535E-03   -0.11069E-04  9304   0.339E-01    0.684E-02
DAV:  26    -0.389535757111E+03   -0.35548E-03   -0.35626E-04 11352   0.506E-01    0.532E-02
DAV:  27    -0.389535963491E+03   -0.20638E-03   -0.24967E-04  9640   0.315E-01    0.481E-02
DAV:  28    -0.389536222456E+03   -0.25897E-03   -0.22030E-04  9560   0.458E-01    0.445E-02
DAV:  29    -0.389536406086E+03   -0.18363E-03   -0.26481E-04  9736   0.351E-01    0.413E-02
DAV:  30    -0.389536667565E+03   -0.26148E-03   -0.40536E-04 10824   0.627E-01    0.376E-02
DAV:  31    -0.389536885344E+03   -0.21778E-03   -0.58840E-04 13360   0.576E-01    0.343E-02
DAV:  32    -0.389537009973E+03   -0.12463E-03   -0.23749E-04  9576   0.372E-01    0.305E-02
DAV:  33    -0.389537134849E+03   -0.12488E-03   -0.22946E-04  9888   0.532E-01    0.279E-02
DAV:  34    -0.389537217662E+03   -0.82813E-04   -0.29358E-04  9880   0.288E-01    0.249E-02
DAV:  35    -0.389537278441E+03   -0.60779E-04   -0.15519E-04  8528   0.252E-01    0.232E-02
DAV:  36    -0.389537348289E+03   -0.69848E-04   -0.15193E-04  9296   0.441E-01    0.229E-02
DAV:  37    -0.389537411365E+03   -0.63076E-04   -0.25934E-04  9632   0.254E-01    0.201E-02
DAV:  38    -0.389537462460E+03   -0.51094E-04   -0.14470E-04  9000   0.507E-01    0.187E-02
DAV:  39    -0.389537521928E+03   -0.59469E-04   -0.49794E-04 11664   0.494E-01    0.160E-02
DAV:  40    -0.389537566862E+03   -0.44933E-04   -0.32579E-04  9984   0.168E-01    0.149E-02
DAV:  41    -0.389537575392E+03   -0.85301E-05   -0.41339E-05  7344   0.785E-02
   1 F= -.38953758E+03 E0= -.38953758E+03  d E =-.668167E-91  mag=    16.0000
```

Its density was then held while many empty bands were found on other meshes. ε₂ is the sum of the squared dipoles of all the vertical transitions at each energy, broadened by Gaussians of 0.1 eV, since tetrahedra need too much memory in so large a cell. This treats electrons and holes as independent, so it has no excitons, no local fields and no transitions that need a phonon. These are the optical run's main settings.

```
ENCUT = 600
NBANDS = 330
ISMEAR = 0
SIGMA = 0.1
ISPIN = 2
LDAU = True
LDAUL = -1 2 -1 -1
LDAUU = 0 4 0 0
METAGGA = R2SCAN
LUSE_VDW = True
BPARAM = 11.95
CPARAM = 0.0093
ICHARG = 11
LOPTICS = True
OMEGAMAX = 120
NEDOS = 12001
CSHIFT = 1e-06
```

#### Convergence

On the 3×2×1 mesh VASP's real part begins with the static tensor:

```
  frequency dependent      REAL DIELECTRIC FUNCTION (independent particle, no local field effects) density-density
     E(ev)        X           Y           Z
    0.000000    6.414164    6.295338    7.128070
```

On the 4×3×2 mesh VASP's real part begins with the static tensor:

```
  frequency dependent      REAL DIELECTRIC FUNCTION (independent particle, no local field effects) density-density
     E(ev)        X           Y           Z
    0.000000    6.386511    6.292054    6.793468
```

| Mesh | Distinct points | Bands | Complete to (eV) | Least direct gap (eV) | ε₁(0) along x | Along y | Along z | Mean |
| --- | --- | --- | --- | --- | --- | --- | --- | --- |
| 3×2×1 | 4 | 336 | 24.1 | 0.917 | 6.410 | 6.292 | 7.121 | 6.608 |
| 4×3×2 | 14 | 336 | 23.99 | 0.947 | 6.383 | 6.288 | 6.789 | 6.487 |

A run is complete up to its top band's lowest level, measured from the valence top. VASP rounds the number of bands up to suit its processors, so two meshes can have unlike numbers. The finer mesh is the one used from here on. As a check, the static limit was also summed directly from the dipoles at the mesh's points, as ε = 1 + (8π e²/V) Σ w r²/ΔE, where r² is the squared dipole as a mean over x, y and z, with e² = 14.400 eV Å, V = 515.15 Å³ and w each point's weight with its spins. That gives 6.486, against 6.491 from VASP. Up to 21 eV, where both runs are complete, this sum is 6.413 on the coarser mesh and 6.291 on the finer. The table shows how this sum and the oscillator strengths build up with the transitions' energy.

| Up to (eV) | ε₁(0) so far | Electrons' worth of strength |
| --- | --- | --- |
| 1 | 1.031 | 0.01 |
| 2 | 2.204 | 1.05 |
| 3 | 3.057 | 3.01 |
| 4 | 3.705 | 6.03 |
| 5 | 4.325 | 10.69 |
| 6 | 4.791 | 15.91 |
| 7 | 5.095 | 20.68 |
| 8 | 5.335 | 25.70 |
| 10 | 5.656 | 35.30 |
| 12 | 5.875 | 45.11 |
| 14 | 6.025 | 54.48 |
| 16 | 6.127 | 62.96 |
| 18 | 6.201 | 70.99 |
| 20 | 6.262 | 79.15 |
| 22 | 6.321 | 88.98 |
| 24 | 6.387 | 102.02 |
| 26 | 6.440 | 114.40 |
| 28 | 6.463 | 120.40 |
| 30 | 6.473 | 123.52 |
| all | 6.486 | 133.77 |

A complete set of bands would give about the cell's 336 electrons, so 202 are missing, all in transitions above 23.99 eV. One electron's strength at the energy ΔE adds (4π e² ħ²/mV)/ΔE² = 2.68 eV²/ΔE² to the static permittivity. So the permittivity here is too low, by at most 202 × 2.68/23.99² = 0.94, and by less as far as those transitions lie higher.

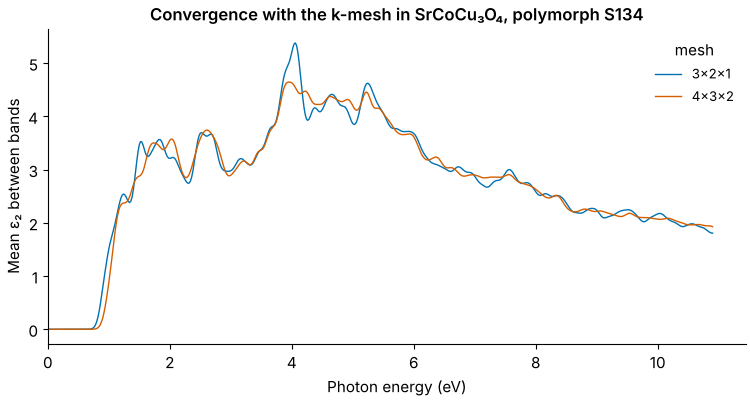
The mean ε₂ of transitions between bands on each k-mesh, as calculated, with no shift and no further smoothing.

#### The gap

The band edges were sought on the finer mesh and in a further run at the held density, at Γ and at the points where the band edges lay without a U. These are VASP's levels in eV round the gap, where the edges and the least direct gap lie.

```
 spin component 2
 k-point     2 :       0.2500    0.5000    0.0000
  band No.  band energies     occupation
    159       3.4124      1.00000
    160       3.5235      1.00000
    161       4.4606      0.00000
    162       4.5500      0.00000
 spin component 2
 k-point     3 :       0.5000    0.5000    0.0000
  band No.  band energies     occupation
    159       3.4214      1.00000
    160       3.4789      1.00000
    161       4.3958      0.00000
    162       4.5416      0.00000
```

So r²SCAN+rVV10+U has the valence top at (0.25, 0.5, 0), spin 2 and the conduction bottom at (0.5, 0.5, 0), spin 2, and its gap is 4.3958 − 3.5235 = 0.872 eV. The least direct gap is 0.917 eV, at (0.5, 0.5, 0), spin 2.

A semilocal functional tends to make gaps too narrow, so the levels were calculated again in the hybrid HSE06, with no U. A gap needs fewer k-points than a spectrum does. It was run at 500 eV on a 2×2×1 mesh, with the points where the band edges lay without a U added at no weight where the mesh lacks them. r²SCAN+U was run first with the same settings and no rVV10, to give the starting orbitals and a gap to compare with.

```
 spin component 1
 k-point     1 :       0.0000    0.0000    0.0000
  band No.  band energies     occupation
    175       3.3708      1.00000
    176       3.4056      1.00000
    177       5.2772      0.00000
    178       5.9209      0.00000
 k-point     2 :       0.5000    0.0000    0.0000
  band No.  band energies     occupation
    175       3.2951      1.00000
    176       3.3902      1.00000
    177       6.2375      0.00000
    178       6.2522      0.00000
 k-point     3 :       0.0000    0.5000    0.0000
  band No.  band energies     occupation
    175       3.4321      1.00000
    176       3.4997      1.00000
    177       6.0091      0.00000
    178       6.0801      0.00000
 k-point     4 :       0.5000    0.5000    0.0000
  band No.  band energies     occupation
    175       3.4335      1.00000
    176       3.4452      1.00000
    177       6.3044      0.00000
    178       6.5143      0.00000
 k-point     5 :       0.2500    0.5000    0.0000
  band No.  band energies     occupation
    175       3.4208      1.00000
    176       3.4873      1.00000
    177       6.1352      0.00000
    178       6.2145      0.00000
 spin component 2
 k-point     1 :       0.0000    0.0000    0.0000
  band No.  band energies     occupation
    159       3.1859      1.00000
    160       3.5160      1.00000
    161       4.4390      0.00000
    162       4.5386      0.00000
 k-point     2 :       0.5000    0.0000    0.0000
  band No.  band energies     occupation
    159       3.2657      1.00000
    160       3.3488      1.00000
    161       4.4874      0.00000
    162       4.5420      0.00000
 k-point     3 :       0.0000    0.5000    0.0000
  band No.  band energies     occupation
    159       3.4759      1.00000
    160       3.5527      1.00000
    161       4.5035      0.00000
    162       4.5668      0.00000
 k-point     4 :       0.5000    0.5000    0.0000
  band No.  band energies     occupation
    159       3.4546      1.00000
    160       3.5112      1.00000
    161       4.4105      0.00000
    162       4.5554      0.00000
 k-point     5 :       0.2500    0.5000    0.0000
  band No.  band energies     occupation
    159       3.4443      1.00000
    160       3.5567      1.00000
    161       4.4730      0.00000
    162       4.5616      0.00000
```

Its gap is 4.4105 − 3.5567 = 0.854 eV, and its least direct gap among these few points 0.899 eV. The hybrid then took these settings and cycles.

```
ENCUT = 500
NBANDS = 192
ISPIN = 2
GGA = PE
LHFCALC = True
HFSCREEN = 0.20787
PRECFOCK = Fast
```

```
       N       E                     dE             d eps       ncg     rms          rms(c)
DAV:   1    -0.264654080587E+03   -0.26465E+03   -0.55157E+00  7280   0.511E+01    0.658E+00
DAV:   2    -0.264634216162E+03    0.19864E-01   -0.31482E+00  6256   0.289E+01    0.767E+00
DAV:   3    -0.264693343306E+03   -0.59127E-01   -0.48670E-01  7680   0.732E+00    0.904E+00
DAV:   4    -0.264686846512E+03    0.64968E-02   -0.11138E-01  7152   0.688E+00    0.793E+00
DAV:   5    -0.264682751756E+03    0.40948E-02   -0.36152E-02  6000   0.363E+00    0.650E+00
DAV:   6    -0.264680462813E+03    0.22889E-02   -0.68332E-03  4112   0.147E+00    0.512E+00
DAV:   7    -0.264678197722E+03    0.22651E-02   -0.15379E-03  2992   0.136E+00    0.387E+00
DAV:   8    -0.264677234667E+03    0.96305E-03   -0.17519E-03  2848   0.539E-01    0.298E+00
DAV:   9    -0.264676651096E+03    0.58357E-03   -0.96360E-04  2432   0.633E-01    0.226E+00
DAV:  10    -0.264676493049E+03    0.15805E-03   -0.21875E-03  2880   0.463E-01
   1 F= -.26467649E+03 E0= -.26467649E+03  d E =-.286950E-30  mag=    16.0000
```

These are its levels at every point that was run.

```
 spin component 1
 k-point     1 :       0.0000    0.0000    0.0000
  band No.  band energies     occupation
    175       2.5844      1.00000
    176       2.6210      1.00000
    177       5.6497      0.00000
    178       6.3197      0.00000
 k-point     2 :       0.5000    0.0000    0.0000
  band No.  band energies     occupation
    175       2.4942      1.00000
    176       2.6468      1.00000
    177       6.6531      0.00000
    178       6.7053      0.00000
 k-point     3 :       0.0000    0.5000    0.0000
  band No.  band energies     occupation
    175       2.6492      1.00000
    176       2.7552      1.00000
    177       6.2998      0.00000
    178       6.4887      0.00000
 k-point     4 :       0.5000    0.5000    0.0000
  band No.  band energies     occupation
    175       2.6987      1.00000
    176       2.7152      1.00000
    177       6.6922      0.00000
    178       6.9227      0.00000
 k-point     5 :       0.2500    0.5000    0.0000
  band No.  band energies     occupation
    175       2.6587      1.00000
    176       2.7470      1.00000
    177       6.4789      0.00000
    178       6.6099      0.00000
 spin component 2
 k-point     1 :       0.0000    0.0000    0.0000
  band No.  band energies     occupation
    159       2.4482      1.00000
    160       2.8391      1.00000
    161       4.6467      0.00000
    162       4.7172      0.00000
 k-point     2 :       0.5000    0.0000    0.0000
  band No.  band energies     occupation
    159       2.5702      1.00000
    160       2.6401      1.00000
    161       4.4937      0.00000
    162       4.6157      0.00000
 k-point     3 :       0.0000    0.5000    0.0000
  band No.  band energies     occupation
    159       2.7759      1.00000
    160       2.9115      1.00000
    161       4.5702      0.00000
    162       4.6936      0.00000
 k-point     4 :       0.5000    0.5000    0.0000
  band No.  band energies     occupation
    159       2.8043      1.00000
    160       2.8422      1.00000
    161       4.4444      0.00000
    162       4.6117      0.00000
 k-point     5 :       0.2500    0.5000    0.0000
  band No.  band energies     occupation
    159       2.7523      1.00000
    160       2.9043      1.00000
    161       4.5091      0.00000
    162       4.6658      0.00000
```

The valence top lies at (0, 0.5, 0) in spin 2 and the conduction bottom at (0.5, 0.5, 0) in spin 2, so the gap is 4.4444 − 2.9115 = 1.533 eV. Among these points the least direct gap is 1.602 eV, at (0.5, 0.5, 0). At the same settings the hybrid thus changes the gap by +0.679 eV. Those settings, with no rVV10, a lower cutoff and fewer points, take the gap from r²SCAN+rVV10+U's 0.872 to 0.854 eV, which no error bar here covers. Against the gap of the spectrum's own bands, HSE06's lies 1.5329 − 0.8723 = 0.6606 eV higher. Moving all their empty levels up by that puts their least direct gap at 0.917 + 0.661 = 1.58 eV.

HSE06's gap in this composition was used in choosing U, so the two gaps aren't independent.

These are the gaps within each spin, from the levels of those two runs.

| Spin | r²SCAN+U (eV) | HSE06 (eV) | Change |
| --- | --- | --- | --- |
| 1 | 1.777 | 2.894 | +1.117 |
| 2 | 0.854 | 1.533 | +0.679 |

So one shift doesn't suit every transition. The table of error bars also has the values with all of them moved by 1.117 eV, which shows what that could do to the permittivity and index, and doesn't apply to the edge.

For an error bar both were run again on a 2×1×1 mesh. First r²SCAN+U, then HSE06:

```
 spin component 2
 k-point     3 :       0.2500    0.5000    0.0000
  band No.  band energies     occupation
    159       3.4235      1.00000
    160       3.5332      1.00000
    161       4.5385      0.00000
    162       4.6227      0.00000
 spin component 2
 k-point     4 :       0.5000    0.5000    0.0000
  band No.  band energies     occupation
    159       3.4313      1.00000
    160       3.4845      1.00000
    161       4.4770      0.00000
    162       4.6087      0.00000
```

```
 spin component 2
 k-point     3 :       0.2500    0.5000    0.0000
  band No.  band energies     occupation
    159       2.8332      1.00000
    160       2.9767      0.70176
    161       4.5258      0.00000
    162       4.6763      0.00000
 spin component 2
 k-point     4 :       0.5000    0.5000    0.0000
  band No.  band energies     occupation
    159       2.8707      1.00000
    160       2.9190      0.99942
    161       4.4772      0.00000
    162       4.6257      0.00000
```

Filled bands are counted from the number of electrons, so the lower half of each point's levels is filled. VASP prints other occupations for some, since it smears them, and points of no weight don't set its Fermi level.

Here the gaps are 4.4770 − 3.5332 = 0.944 eV and 4.4772 − 2.9767 = 1.500 eV, so the hybrid's change is +0.557 eV. HSE06's gaps on the two meshes differ by |1.5329 − 1.5005| = 0.0324 eV.

r²SCAN+U was also run with spinors and spin–orbit coupling, self-consistently on a 2×2×1 mesh with the points where the band edges lay without a U added, and with the spins along z. These are the edges without the coupling, and then with it, where each level holds one electron.

```
 spin component 2
 k-point     5 :       0.2500    0.5000    0.0000
  band No.  band energies     occupation
    159       3.4446      1.00000
    160       3.5567      1.00000
    161       4.4736      0.00000
    162       4.5621      0.00000
 spin component 2
 k-point     4 :       0.5000    0.5000    0.0000
  band No.  band energies     occupation
    159       3.4547      1.00000
    160       3.5113      1.00000
    161       4.4110      0.00000
    162       4.5557      0.00000
```

```
 k-point     5 :       0.2500    0.5000    0.0000
  band No.  band energies     occupation
    333       3.4308      1.00000
    334       3.4524      1.00000
    335       3.4955      1.00000
    336       3.5636      1.00000
    337       4.4575      0.00000
    338       4.5783      0.00000
    339       4.6597      0.00000
    340       4.6942      0.00000
 k-point     4 :       0.5000    0.5000    0.0000
  band No.  band energies     occupation
    333       3.4350      1.00000
    334       3.4435      1.00000
    335       3.4764      1.00000
    336       3.5236      1.00000
    337       4.4111      0.00000
    338       4.5543      0.00000
    339       4.6178      0.00000
    340       4.6387      0.00000
```

The gap goes from 4.4110 − 3.5567 = 0.854 eV to 4.4111 − 3.5636 = 0.848 eV, a change of -0.007 eV. Added to HSE06's gap, that gives 1.53 eV. The spectrum below leaves the coupling out.

#### Which transitions are allowed

A transition's oscillator strength along an axis is f = ΔE |r|² / (ħ²/2m), with r the dipole between its two states, read from VASP's file WAVEDER. It is added up over degenerate levels, for one spin. ħ²/2m is 3.810 eV Å². Here and below, physical constants are CODATA's. V1 is the highest filled band and C1 the lowest empty one. Here a transition counts as allowed if f reaches 0.05 along some axis, as forbidden if it stays under 0.001, and as weak in between. These are the lowest at the points of the further run, among those from at most the 11 highest filled bands to at most the 7 lowest empty ones, with r²SCAN+rVV10+U's own energies.

At Γ:

| ΔE (eV) | Spin | From | To | r² along x, y, z (Å²) | f along x | f along y | f along z | Kind |
| --- | --- | --- | --- | --- | --- | --- | --- | --- |
| 0.947 | 2 | V1 (Cu d 69% and O p 17%) | C1 (Co d 65%, O p 13% and Cu d 11%) | 0.3204, 0.0015, 0.0001 | 0.0797 | 0.0004 | 0.0000 | allowed |
| 1.046 | 2 | V1 (Cu d 69% and O p 17%) | C2 (Co d 61%, O p 17% and Cu d 12%) | 0.0042, 0.2038, 0.1324 | 0.0012 | 0.0560 | 0.0364 | allowed |
| 1.144 | 2 | V1 (Cu d 69% and O p 17%) | C3 (Co d 78% and O p 12%) | 0.0002, 0.0135, 0.8391 | 0.0001 | 0.0040 | 0.2520 | allowed |
| 1.259 | 2 | V1 (Cu d 69% and O p 17%) | C4 (Co d 78% and O p 12%) | 0.2067, 0.0001, 0.0000 | 0.0683 | 0.0000 | 0.0000 | allowed |
| 1.279 | 2 | V2 (Cu d 74% and O p 12%) | C1 (Co d 65%, O p 13% and Cu d 11%) | 0.0000, 0.0535, 0.2102 | 0.0000 | 0.0180 | 0.0706 | allowed |
| 1.325 | 2 | V3 (Cu d 77%) | C1 (Co d 65%, O p 13% and Cu d 11%) | 0.0019, 0.0823, 0.0480 | 0.0007 | 0.0286 | 0.0167 | weak |
| 1.330 | 2 | V1 (Cu d 69% and O p 17%) | C5 (Co d 68% and O p 19%) | 0.0201, 0.0004, 0.0005 | 0.0070 | 0.0001 | 0.0002 | weak |
| 1.363 | 2 | V4 (Cu d 73% and O p 11%) | C1 (Co d 65%, O p 13% and Cu d 11%) | 0.0102, 0.0036, 0.0014 | 0.0036 | 0.0013 | 0.0005 | weak |
| 1.371 | 2 | V1 (Cu d 69% and O p 17%) | C6 (Co d 61%, O p 21% and Cu d 11%) | 0.0003, 0.0524, 0.0085 | 0.0001 | 0.0188 | 0.0031 | weak |
| 1.378 | 2 | V2 (Cu d 74% and O p 12%) | C2 (Co d 61%, O p 17% and Cu d 12%) | 0.0744, 0.0014, 0.0001 | 0.0269 | 0.0005 | 0.0000 | weak |
| 1.424 | 2 | V3 (Cu d 77%) | C2 (Co d 61%, O p 17% and Cu d 12%) | 0.5531, 0.0006, 0.0008 | 0.2068 | 0.0002 | 0.0003 | allowed |
| 1.441 | 2 | V5 (Cu d 71% and O p 13%) | C1 (Co d 65%, O p 13% and Cu d 11%) | 0.0084, 0.1801, 0.0001 | 0.0032 | 0.0681 | 0.0000 | allowed |

At (0.25, 0.5, 0):

| ΔE (eV) | Spin | From | To | r² along x, y, z (Å²) | f along x | f along y | f along z | Kind |
| --- | --- | --- | --- | --- | --- | --- | --- | --- |
| 0.937 | 2 | V1 (Cu d 69%, O p 16% and Cu s 10%) | C1 (Co d 75% and O p 11%) | 0.0059, 0.0431, 0.7302 | 0.0015 | 0.0106 | 0.1796 | allowed |
| 1.026 | 2 | V1 (Cu d 69%, O p 16% and Cu s 10%) | C2 (Co d 71% and O p 16%) | 0.2145, 0.0332, 0.0099 | 0.0578 | 0.0089 | 0.0027 | allowed |
| 1.048 | 2 | V2 (Cu d 72% and O p 14%) | C1 (Co d 75% and O p 11%) | 0.0023, 0.0365, 0.4218 | 0.0006 | 0.0100 | 0.1160 | allowed |
| 1.123 | 2 | V1 (Cu d 69%, O p 16% and Cu s 10%) | C3 (Co d 65% and O p 20%) | 0.0118, 0.0002, 0.1089 | 0.0035 | 0.0001 | 0.0321 | weak |
| 1.138 | 2 | V2 (Cu d 72% and O p 14%) | C2 (Co d 71% and O p 16%) | 0.0020, 0.0053, 0.0124 | 0.0006 | 0.0016 | 0.0037 | weak |
| 1.156 | 2 | V1 (Cu d 69%, O p 16% and Cu s 10%) | C4 (Co d 67%, O p 18% and Cu d 10%) | 0.0140, 0.0180, 0.0027 | 0.0042 | 0.0055 | 0.0008 | weak |
| 1.161 | 2 | V3 (Cu d 71% and O p 15%) | C1 (Co d 75% and O p 11%) | 0.0932, 0.0623, 0.1461 | 0.0284 | 0.0190 | 0.0445 | weak |
| 1.221 | 2 | V1 (Cu d 69%, O p 16% and Cu s 10%) | C5 (Co d 76%) | 0.0387, 0.0930, 0.2658 | 0.0124 | 0.0298 | 0.0852 | allowed |
| 1.234 | 2 | V2 (Cu d 72% and O p 14%) | C3 (Co d 65% and O p 20%) | 0.0054, 0.0161, 0.0166 | 0.0018 | 0.0052 | 0.0054 | weak |
| 1.250 | 2 | V3 (Cu d 71% and O p 15%) | C2 (Co d 71% and O p 16%) | 0.0682, 0.0088, 0.0174 | 0.0224 | 0.0029 | 0.0057 | weak |
| 1.267 | 2 | V2 (Cu d 72% and O p 14%) | C4 (Co d 67%, O p 18% and Cu d 10%) | 0.0068, 0.0374, 0.1413 | 0.0023 | 0.0124 | 0.0470 | weak |
| 1.332 | 2 | V2 (Cu d 72% and O p 14%) | C5 (Co d 76%) | 0.0551, 0.2569, 0.0056 | 0.0193 | 0.0898 | 0.0020 | allowed |

At (0.5, 0.5, 0):

| ΔE (eV) | Spin | From | To | r² along x, y, z (Å²) | f along x | f along y | f along z | Kind |
| --- | --- | --- | --- | --- | --- | --- | --- | --- |
| 0.917 | 2 | V1 (Cu d 72% and O p 15%) | C1 (Co d 77%) | 0.0059, 0.0002, 0.0000 | 0.0014 | 0.0000 | 0.0000 | weak |
| 0.974 | 2 | V2 (Cu d 73% and O p 14%) | C1 (Co d 77%) | 0.0003, 0.1018, 1.5998 | 0.0001 | 0.0260 | 0.4092 | allowed |
| 1.063 | 2 | V1 (Cu d 72% and O p 15%) | C2 (Co d 74% and O p 13%) | 0.0003, 0.0008, 0.0001 | 0.0001 | 0.0002 | 0.0000 | forbidden |
| 1.095 | 2 | V3 (Cu d 71% and O p 15%) | C1 (Co d 77%) | 0.0005, 0.0371, 0.0453 | 0.0001 | 0.0107 | 0.0130 | weak |
| 1.120 | 2 | V2 (Cu d 73% and O p 14%) | C2 (Co d 74% and O p 13%) | 0.1467, 0.0011, 0.0078 | 0.0431 | 0.0003 | 0.0023 | weak |
| 1.133 | 2 | V1 (Cu d 72% and O p 15%) | C3 (Co d 69% and O p 17%) | 0.0010, 0.0042, 0.0674 | 0.0003 | 0.0013 | 0.0200 | weak |
| 1.146 | 2 | V1 (Cu d 72% and O p 15%) | C4 (Co d 63%, O p 19% and Cu d 12%) | 0.1325, 0.0002, 0.0000 | 0.0399 | 0.0001 | 0.0000 | weak |
| 1.190 | 2 | V2 (Cu d 73% and O p 14%) | C3 (Co d 69% and O p 17%) | 0.0091, 0.0000, 0.0012 | 0.0029 | 0.0000 | 0.0004 | weak |
| 1.204 | 2 | V2 (Cu d 73% and O p 14%) | C4 (Co d 63%, O p 19% and Cu d 12%) | 0.0000, 0.0080, 0.1102 | 0.0000 | 0.0025 | 0.0348 | weak |
| 1.240 | 2 | V3 (Cu d 71% and O p 15%) | C2 (Co d 74% and O p 13%) | 0.0002, 0.0013, 0.0001 | 0.0001 | 0.0004 | 0.0000 | forbidden |
| 1.305 | 2 | V4 (Cu d 69% and O p 19%) | C1 (Co d 77%) | 0.2529, 0.0001, 0.0005 | 0.0866 | 0.0000 | 0.0002 | allowed |
| 1.310 | 2 | V3 (Cu d 71% and O p 15%) | C3 (Co d 69% and O p 17%) | 0.1872, 0.0000, 0.0006 | 0.0644 | 0.0000 | 0.0002 | allowed |

The lowest transition, at (0.5, 0.5, 0), goes from Cu d 72% and O p 15% to Co d 77%. It is weak, with f = 0.001 along x. The lowest allowed one at the points listed lies 0.020 eV higher, at (0.25, 0.5, 0).

#### The spectrum

These are rows of VASP's imaginary part, every 0.1 eV and then every 0.5, on the 4×3×2 mesh, from just under the gap, before any shift.

```
  frequency dependent IMAGINARY DIELECTRIC FUNCTION (independent particle, no local field effects) density-density
     E(ev)      X         Y         Z
    0.700000    0.000253    0.000005    0.000128
    0.800000    0.015277    0.000764    0.018020
    0.900000    0.158732    0.028846    0.393887
    1.000000    0.601820    0.299331    1.683256
    1.100000    1.485229    1.083110    2.863489
    1.200000    1.887108    1.643683    3.582799
    1.300000    2.160335    1.552309    3.433072
    1.400000    2.813055    1.678149    3.681741
    1.500000    2.995095    2.194531    3.497017
    1.600000    2.498754    3.601634    3.228299
    1.700000    2.896658    4.110151    3.391543
    1.800000    3.228249    3.657622    3.581130
    1.900000    3.623461    3.097216    3.393677
    2.000000    3.921142    3.183735    3.495103
    2.100000    3.522093    3.194017    3.528405
    2.200000    2.834478    2.823445    3.238252
    2.300000    2.542588    2.797330    3.299568
    2.400000    2.958528    3.298356    3.372472
    2.500000    3.077501    4.345052    3.328084
    2.600000    2.789306    5.061556    3.404825
    2.700000    2.707424    4.822128    3.414025
    2.800000    2.811244    4.354275    2.974602
    2.900000    2.723746    3.676091    2.638429
    3.000000    3.043065    3.091973    2.582022
    3.100000    3.297665    2.970207    2.811495
    3.200000    3.295155    3.084897    3.061671
    3.300000    3.221879    3.013523    3.023540
    3.400000    3.314014    3.306075    3.067834
    3.500000    3.178358    3.645485    3.314138
    3.600000    3.231058    3.755491    3.850858
    3.700000    3.572743    3.616266    4.260324
    3.800000    4.154320    3.570683    4.694970
    3.900000    4.983573    3.644159    5.138379
    4.000000    5.415764    3.550635    4.951361
    4.100000    5.455284    3.322770    4.600806
    4.200000    5.310047    3.535848    4.569671
    4.300000    4.911987    3.648828    4.440602
    4.400000    4.834171    3.732850    4.096797
    4.500000    4.843139    3.934250    3.956618
    4.600000    4.692199    4.328235    4.060726
    4.700000    4.575562    4.418681    4.041308
    4.800000    4.330339    4.426508    4.099915
    4.900000    4.102058    4.317229    4.492945
    5.000000    4.169320    4.214135    4.249164
    5.100000    4.240789    4.214682    4.035101
    5.200000    4.503857    4.390720    4.392597
    5.300000    4.366191    4.190090    4.251455
    5.400000    4.252607    4.009262    4.190649
    5.500000    4.128921    4.036025    4.009202
    5.600000    3.894318    3.873821    3.952158
    5.700000    3.759227    3.668356    3.759262
    5.800000    3.843952    3.600343    3.532587
    5.900000    3.892197    3.581729    3.520473
    6.000000    3.789148    3.582816    3.486367
    6.100000    3.490700    3.380258    3.206607
    6.200000    3.273966    3.173149    3.110617
    6.300000    3.285905    3.221868    3.104667
    6.400000    3.332229    3.274109    3.071681
    6.500000    3.123613    3.221372    2.862020
    6.600000    3.059478    3.213680    2.814650
    6.700000    3.185822    3.000646    2.752221
    6.800000    3.064304    2.893015    2.695078
    6.900000    2.901025    3.011086    2.776006
    7.000000    2.842332    3.021131    2.835378
    7.100000    2.881502    2.907160    2.785026
    7.200000    2.891523    2.796180    2.852472
    7.300000    2.925812    2.787715    2.864001
    7.400000    2.927941    2.793244    2.828213
    7.500000    2.794997    2.822706    3.040357
    7.600000    2.761230    2.819597    3.083923
    7.700000    2.727385    2.648448    2.978804
    7.800000    2.602151    2.675542    2.944812
    7.900000    2.506239    2.738611    2.849301
    8.000000    2.542178    2.667326    2.676328
    8.100000    2.499226    2.523509    2.569070
    8.200000    2.412109    2.456492    2.523915
    8.300000    2.390935    2.559051    2.567210
    8.400000    2.297415    2.555346    2.563674
    8.500000    2.149421    2.403110    2.345734
    8.600000    2.112994    2.342923    2.184870
    8.700000    2.140545    2.330907    2.178479
    8.800000    2.180608    2.311726    2.277141
    8.900000    2.151383    2.263175    2.277039
    9.000000    2.114058    2.266723    2.269857
    9.100000    2.121412    2.248357    2.264597
    9.200000    2.058637    2.209221    2.263209
    9.300000    2.099105    2.143911    2.198198
    9.400000    2.130100    2.150944    2.077978
    9.500000    2.215226    2.197487    2.075500
    9.600000    2.257579    2.081918    2.121214
    9.700000    2.247930    1.965130    2.093999
    9.800000    2.263750    1.952652    2.078382
    9.900000    2.208067    1.940549    2.115383
   10.000000    2.180798    1.973634    2.051194
   10.100000    2.169847    2.067118    1.972835
   10.200000    2.108355    2.150501    1.988522
   10.300000    2.073661    2.105887    1.927842
   10.400000    2.033491    2.064355    1.900848
   10.500000    1.984349    2.052877    1.845119
   10.600000    2.005036    2.047268    1.847573
   10.700000    2.030527    1.972266    1.894325
   10.800000    1.993590    1.989840    1.851787
   10.900000    1.936877    2.027239    1.818814
   11.000000    1.874803    1.944013    1.779153
   11.500000    1.759025    1.696281    1.837687
   12.000000    1.672212    1.638902    1.737059
   12.500000    1.612790    1.614456    1.741267
   13.000000    1.526336    1.526391    1.509344
   13.500000    1.368875    1.409780    1.441140
   14.000000    1.383838    1.370593    1.340288
   14.500000    1.242541    1.257984    1.247677
   15.000000    1.186574    1.177774    1.168287
   15.500000    1.168221    1.127583    1.136805
   16.000000    0.994939    1.055722    1.063111
   16.500000    0.979612    0.951130    0.999527
   17.000000    0.986907    0.997252    0.968752
   17.500000    0.976032    0.990174    1.007554
   18.000000    0.910354    0.939080    0.974240
   18.500000    0.881713    0.950373    0.922926
   19.000000    0.918078    0.907712    0.884821
   19.500000    0.896349    0.897225    0.830716
   20.000000    0.865768    0.903169    0.854233
   20.500000    0.935574    1.027171    0.898645
   21.000000    1.117083    1.056232    0.942409
   21.500000    1.168262    1.050294    0.894227
   22.000000    1.014696    0.850780    1.011846
   22.500000    1.028874    1.025549    1.095977
   23.000000    1.179674    1.229803    1.204874
   23.500000    1.238505    1.317532    1.500664
```

Every transition under 30 eV was moved up by the 0.661 eV that brings the gap to HSE06's, with its dipole kept, and ε₁ was found again. That takes the mean static permittivity from 6.49 to 5.59, with principal values from 5.35 to 5.90.

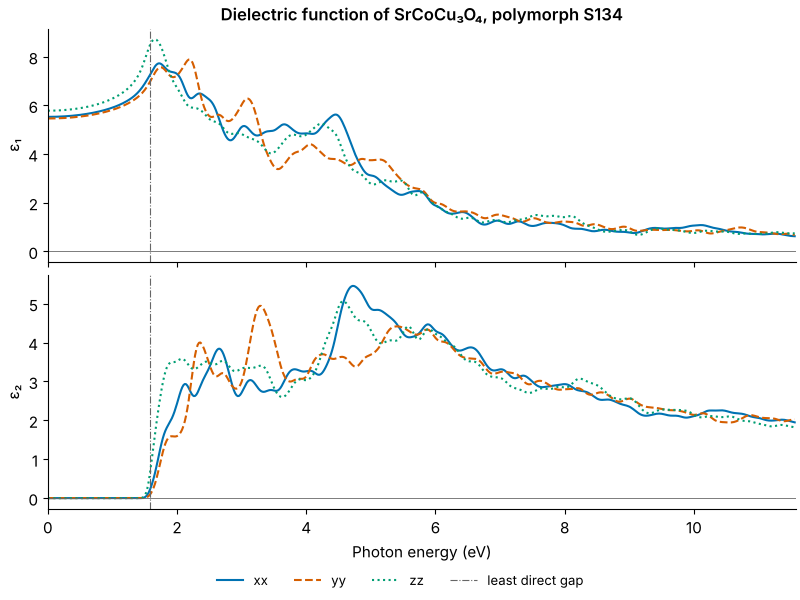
The real (top) and imaginary (bottom) diagonal parts of the dielectric tensor from independent transitions in r²SCAN+rVV10+U, moved up by 0.66 eV to HSE06's gap, smoothed by 0.05 eV.

The table gives the tensor that results, in the axes above, each value as a mean over 0.02 eV. The complex index is n + ik = √ε, the absorption coefficient is α = 4πk/λ, and the reflectance face on is |(√ε − 1)/(√ε + 1)|². In the table n, k and α are those of the mean of the tensor's diagonal, and R is the mean over its three principal polarisations.

| Energy (eV) | ε₁ xx | ε₁ yy | ε₁ zz | ε₁ xy | ε₁ xz | ε₁ yz | ε₂ xx | ε₂ yy | ε₂ zz | ε₂ xy | ε₂ xz | ε₂ yz | n | k | α (1/µm) | R (%) |
| --- | --- | --- | --- | --- | --- | --- | --- | --- | --- | --- | --- | --- | --- | --- | --- | --- |
| 0.0 | 5.53 | 5.46 | 5.79 | 0.00 | 0.01 | 0.23 | 0.00 | 0.00 | 0.00 | 0.00 | 0.00 | 0.00 | 2.365 | 0.000 | 0.00 | 16.4 |
| 0.5 | 5.61 | 5.54 | 5.89 | 0.00 | 0.01 | 0.24 | 0.00 | 0.00 | 0.00 | 0.00 | 0.00 | 0.00 | 2.384 | 0.000 | 0.00 | 16.7 |
| 0.6 | 5.65 | 5.58 | 5.94 | 0.00 | 0.01 | 0.25 | 0.00 | 0.00 | 0.00 | 0.00 | 0.00 | 0.00 | 2.392 | 0.000 | 0.00 | 16.8 |
| 0.7 | 5.70 | 5.62 | 6.00 | 0.00 | 0.01 | 0.26 | 0.00 | 0.00 | 0.00 | 0.00 | 0.00 | 0.00 | 2.403 | 0.000 | 0.00 | 17.0 |
| 0.8 | 5.76 | 5.68 | 6.07 | 0.00 | 0.01 | 0.27 | 0.00 | 0.00 | 0.00 | 0.00 | 0.00 | 0.00 | 2.416 | 0.000 | 0.00 | 17.2 |
| 0.9 | 5.83 | 5.74 | 6.17 | 0.00 | 0.01 | 0.28 | 0.00 | 0.00 | 0.00 | 0.00 | 0.00 | 0.00 | 2.431 | 0.000 | 0.00 | 17.4 |
| 1.0 | 5.91 | 5.82 | 6.28 | 0.00 | 0.01 | 0.30 | 0.00 | 0.00 | 0.00 | 0.00 | 0.00 | 0.00 | 2.450 | 0.000 | 0.00 | 17.6 |
| 1.1 | 6.01 | 5.91 | 6.42 | 0.00 | 0.01 | 0.32 | 0.00 | 0.00 | 0.00 | 0.00 | 0.00 | 0.00 | 2.473 | 0.000 | 0.00 | 18.0 |
| 1.2 | 6.14 | 6.02 | 6.60 | 0.00 | 0.01 | 0.35 | 0.00 | 0.00 | 0.00 | 0.00 | 0.00 | 0.00 | 2.501 | 0.000 | 0.00 | 18.4 |
| 1.3 | 6.30 | 6.17 | 6.84 | 0.00 | 0.02 | 0.39 | 0.00 | 0.00 | 0.00 | 0.00 | 0.00 | 0.00 | 2.537 | 0.000 | 0.00 | 18.9 |
| 1.4 | 6.53 | 6.35 | 7.20 | 0.00 | 0.02 | 0.46 | 0.00 | 0.00 | 0.00 | 0.00 | 0.00 | 0.00 | 2.587 | 0.000 | 0.00 | 19.5 |
| 1.5 | 6.88 | 6.62 | 7.84 | 0.01 | 0.04 | 0.58 | 0.00 | 0.00 | 0.00 | 0.00 | 0.00 | 0.00 | 2.667 | 0.000 | 0.00 | 20.6 |
| 1.6 | 7.35 | 7.05 | 8.70 | 0.01 | 0.03 | 0.78 | 0.29 | 0.09 | 0.88 | 0.00 | 0.06 | 0.15 | 2.776 | 0.076 | 1.22 | 22.1 |
| 1.7 | 7.81 | 7.57 | 8.72 | 0.01 | -0.03 | 0.90 | 0.93 | 0.58 | 2.19 | 0.01 | 0.04 | 0.51 | 2.843 | 0.216 | 3.73 | 23.2 |
| 1.8 | 7.59 | 7.55 | 8.12 | -0.01 | -0.03 | 0.62 | 1.73 | 1.38 | 3.22 | 0.00 | 0.00 | 1.05 | 2.810 | 0.375 | 6.85 | 23.4 |
| 1.9 | 7.36 | 7.14 | 7.16 | 0.02 | 0.01 | -0.15 | 1.95 | 1.63 | 3.53 | 0.00 | -0.04 | 0.91 | 2.722 | 0.435 | 8.38 | 22.7 |
| 2.0 | 7.36 | 7.20 | 6.75 | 0.00 | 0.07 | 0.01 | 2.41 | 1.55 | 3.50 | 0.02 | 0.01 | 0.34 | 2.705 | 0.459 | 9.31 | 22.6 |
| 2.1 | 6.86 | 7.58 | 6.23 | 0.00 | 0.01 | 0.33 | 3.03 | 1.78 | 3.63 | 0.01 | 0.09 | 0.59 | 2.677 | 0.526 | 11.19 | 22.6 |
| 2.2 | 6.16 | 8.06 | 5.89 | -0.01 | -0.07 | 0.00 | 2.75 | 2.67 | 3.34 | 0.02 | 0.01 | 1.05 | 2.647 | 0.551 | 12.29 | 22.3 |
| 2.3 | 6.50 | 7.26 | 5.91 | -0.02 | 0.00 | -0.73 | 2.57 | 4.04 | 3.32 | 0.01 | -0.03 | 0.76 | 2.637 | 0.628 | 14.63 | 22.7 |
| 2.4 | 6.46 | 5.98 | 5.76 | -0.01 | 0.00 | -0.68 | 3.07 | 3.95 | 3.49 | 0.01 | 0.00 | 0.02 | 2.556 | 0.685 | 16.66 | 22.1 |
| 2.5 | 6.26 | 5.48 | 5.40 | -0.04 | 0.01 | -0.22 | 3.32 | 3.45 | 3.51 | 0.00 | -0.01 | -0.19 | 2.488 | 0.688 | 17.45 | 21.3 |
| 2.6 | 5.88 | 5.62 | 5.34 | -0.01 | 0.03 | 0.07 | 3.83 | 3.03 | 3.40 | -0.03 | 0.02 | -0.08 | 2.469 | 0.692 | 18.25 | 21.1 |
| 2.7 | 5.03 | 5.57 | 5.15 | -0.01 | 0.01 | 0.13 | 3.84 | 3.30 | 3.58 | 0.01 | 0.04 | 0.13 | 2.408 | 0.742 | 20.30 | 20.9 |
| 2.8 | 4.50 | 5.28 | 4.80 | -0.01 | 0.00 | 0.10 | 3.26 | 3.02 | 3.41 | -0.02 | 0.02 | 0.15 | 2.312 | 0.698 | 19.80 | 19.3 |
| 2.9 | 4.68 | 5.56 | 4.88 | 0.02 | 0.00 | 0.12 | 2.60 | 2.78 | 3.22 | 0.01 | 0.05 | 0.24 | 2.328 | 0.616 | 18.11 | 18.7 |
| 3.0 | 5.20 | 6.05 | 4.84 | -0.02 | -0.04 | 0.09 | 2.67 | 2.90 | 3.35 | 0.02 | 0.04 | 0.26 | 2.398 | 0.620 | 18.84 | 19.7 |
| 3.1 | 5.08 | 6.39 | 4.67 | -0.03 | -0.03 | 0.09 | 3.08 | 3.72 | 3.35 | -0.01 | 0.00 | 0.33 | 2.423 | 0.698 | 21.93 | 20.5 |
| 3.2 | 4.74 | 5.90 | 4.61 | -0.03 | -0.02 | 0.05 | 2.98 | 4.70 | 3.35 | -0.03 | 0.00 | 0.37 | 2.382 | 0.771 | 25.01 | 20.7 |
| 3.3 | 4.80 | 4.77 | 4.43 | -0.01 | -0.02 | -0.02 | 2.71 | 5.04 | 3.44 | -0.04 | -0.01 | 0.49 | 2.306 | 0.809 | 27.04 | 20.4 |
| 3.4 | 4.97 | 3.97 | 4.05 | 0.01 | -0.01 | -0.25 | 2.77 | 4.64 | 3.28 | -0.06 | 0.00 | 0.44 | 2.229 | 0.799 | 27.55 | 19.7 |
| 3.5 | 4.93 | 3.44 | 4.03 | 0.05 | -0.01 | -0.21 | 2.77 | 4.14 | 2.81 | -0.03 | 0.00 | 0.30 | 2.166 | 0.748 | 26.52 | 18.5 |
| 3.6 | 5.20 | 3.36 | 4.34 | 0.06 | -0.01 | -0.33 | 2.78 | 3.37 | 2.57 | 0.01 | 0.00 | 0.34 | 2.178 | 0.667 | 24.34 | 17.8 |
| 3.7 | 5.23 | 3.73 | 4.70 | 0.02 | -0.02 | -0.40 | 3.18 | 2.99 | 2.65 | 0.04 | -0.01 | 0.14 | 2.233 | 0.658 | 24.68 | 18.1 |
| 3.8 | 4.98 | 4.06 | 4.83 | -0.01 | 0.00 | -0.35 | 3.34 | 3.01 | 2.94 | 0.02 | -0.01 | -0.04 | 2.257 | 0.686 | 26.41 | 18.5 |
| 3.9 | 4.82 | 4.10 | 4.71 | -0.01 | 0.00 | -0.12 | 3.27 | 3.09 | 3.09 | 0.00 | 0.00 | -0.16 | 2.245 | 0.702 | 27.74 | 18.5 |
| 4.0 | 4.87 | 4.34 | 4.78 | 0.01 | -0.01 | 0.10 | 3.25 | 3.06 | 3.00 | 0.00 | 0.00 | 0.01 | 2.266 | 0.684 | 27.75 | 18.6 |
| 4.1 | 4.80 | 4.42 | 5.03 | 0.00 | 0.00 | 0.05 | 3.30 | 3.52 | 3.14 | 0.00 | 0.00 | 0.19 | 2.296 | 0.723 | 30.04 | 19.4 |
| 4.2 | 4.97 | 4.14 | 5.28 | 0.02 | -0.01 | 0.00 | 3.11 | 3.67 | 3.47 | -0.01 | -0.01 | 0.30 | 2.311 | 0.739 | 31.47 | 19.8 |
| 4.3 | 5.34 | 3.87 | 5.20 | 0.02 | 0.00 | -0.27 | 3.35 | 3.72 | 4.07 | 0.01 | -0.02 | 0.38 | 2.332 | 0.797 | 34.71 | 20.6 |
| 4.4 | 5.58 | 3.80 | 4.98 | 0.01 | 0.01 | -0.37 | 3.74 | 3.55 | 4.37 | 0.02 | -0.01 | 0.08 | 2.340 | 0.830 | 37.01 | 21.0 |
| 4.5 | 5.66 | 3.78 | 4.67 | -0.01 | 0.01 | -0.26 | 4.54 | 3.62 | 4.99 | 0.02 | -0.01 | 0.06 | 2.360 | 0.929 | 42.38 | 22.3 |
| 4.6 | 5.09 | 3.61 | 3.83 | -0.01 | 0.01 | -0.36 | 5.19 | 3.65 | 5.09 | -0.01 | 0.00 | -0.03 | 2.282 | 1.017 | 47.41 | 22.6 |
| 4.7 | 4.37 | 3.51 | 3.37 | 0.02 | 0.01 | -0.22 | 5.51 | 3.43 | 4.80 | 0.00 | 0.01 | -0.29 | 2.199 | 1.042 | 49.61 | 22.1 |
| 4.8 | 3.73 | 3.77 | 3.26 | 0.00 | 0.00 | 0.05 | 5.39 | 3.35 | 4.53 | 0.02 | 0.01 | -0.19 | 2.154 | 1.027 | 49.98 | 21.7 |
| 4.9 | 3.24 | 3.81 | 3.06 | -0.01 | -0.01 | 0.02 | 5.17 | 3.63 | 4.59 | 0.00 | 0.01 | -0.11 | 2.117 | 1.055 | 52.38 | 21.9 |
| 5.0 | 3.13 | 3.74 | 2.74 | 0.01 | 0.00 | 0.14 | 4.81 | 3.67 | 4.32 | 0.01 | -0.01 | -0.12 | 2.065 | 1.033 | 52.34 | 21.2 |
| 5.1 | 3.04 | 3.77 | 2.78 | -0.01 | 0.01 | 0.22 | 4.87 | 3.81 | 4.00 | 0.02 | -0.01 | -0.05 | 2.061 | 1.025 | 52.97 | 21.0 |
| 5.2 | 2.76 | 3.79 | 2.95 | -0.01 | 0.02 | 0.35 | 4.78 | 4.08 | 3.98 | 0.00 | 0.01 | 0.14 | 2.061 | 1.039 | 54.74 | 21.2 |
| 5.3 | 2.57 | 3.47 | 2.88 | 0.01 | 0.00 | 0.14 | 4.65 | 4.39 | 4.08 | 0.00 | 0.02 | 0.38 | 2.032 | 1.076 | 57.80 | 21.5 |
| 5.4 | 2.38 | 3.14 | 2.87 | 0.00 | 0.00 | -0.02 | 4.50 | 4.43 | 4.01 | 0.01 | 0.00 | 0.24 | 1.992 | 1.083 | 59.26 | 21.4 |
| 5.5 | 2.30 | 2.86 | 2.96 | -0.01 | 0.01 | 0.04 | 4.20 | 4.39 | 4.25 | 0.01 | 0.01 | 0.20 | 1.972 | 1.085 | 60.51 | 21.2 |
| 5.6 | 2.45 | 2.66 | 2.47 | -0.01 | 0.00 | 0.08 | 4.12 | 4.29 | 4.51 | 0.01 | 0.01 | 0.26 | 1.939 | 1.111 | 63.03 | 21.4 |
| 5.7 | 2.48 | 2.59 | 2.25 | -0.03 | 0.00 | 0.04 | 4.17 | 4.18 | 4.04 | 0.00 | 0.01 | 0.30 | 1.902 | 1.086 | 62.73 | 20.7 |
| 5.8 | 2.49 | 2.56 | 2.52 | -0.02 | -0.01 | 0.04 | 4.34 | 4.27 | 4.15 | -0.02 | 0.01 | 0.38 | 1.932 | 1.100 | 64.69 | 21.2 |
| 5.9 | 2.10 | 2.19 | 2.14 | 0.00 | -0.01 | -0.05 | 4.53 | 4.38 | 4.42 | -0.01 | 0.00 | 0.43 | 1.881 | 1.182 | 70.65 | 22.4 |
| 6.0 | 1.87 | 1.97 | 1.90 | 0.00 | -0.01 | -0.13 | 4.26 | 4.09 | 4.19 | -0.01 | 0.00 | 0.48 | 1.804 | 1.158 | 70.42 | 21.6 |
| 6.1 | 1.75 | 1.97 | 1.71 | 0.00 | -0.01 | -0.27 | 4.25 | 4.02 | 4.15 | -0.02 | -0.01 | 0.49 | 1.779 | 1.165 | 72.02 | 21.6 |
| 6.2 | 1.55 | 1.77 | 1.61 | 0.01 | 0.00 | -0.40 | 4.03 | 3.99 | 3.96 | -0.01 | 0.00 | 0.40 | 1.727 | 1.157 | 72.68 | 21.4 |
| 6.3 | 1.55 | 1.63 | 1.45 | 0.00 | 0.00 | -0.44 | 3.83 | 3.78 | 3.91 | 0.01 | -0.01 | 0.30 | 1.686 | 1.139 | 72.73 | 20.9 |
| 6.4 | 1.64 | 1.65 | 1.32 | 0.00 | 0.01 | -0.48 | 3.78 | 3.63 | 3.66 | 0.00 | 0.00 | 0.21 | 1.663 | 1.109 | 71.96 | 20.3 |
| 6.5 | 1.57 | 1.65 | 1.40 | 0.00 | 0.00 | -0.47 | 3.88 | 3.59 | 3.50 | 0.01 | 0.00 | 0.09 | 1.659 | 1.102 | 72.60 | 20.1 |
| 6.6 | 1.35 | 1.59 | 1.36 | -0.02 | 0.00 | -0.39 | 3.88 | 3.59 | 3.54 | 0.00 | 0.01 | 0.05 | 1.639 | 1.119 | 74.86 | 20.3 |
| 6.7 | 1.11 | 1.40 | 1.17 | -0.02 | -0.01 | -0.36 | 3.68 | 3.53 | 3.38 | -0.02 | 0.01 | 0.07 | 1.576 | 1.120 | 76.06 | 20.2 |
| 6.8 | 1.10 | 1.35 | 1.23 | 0.00 | -0.01 | -0.41 | 3.38 | 3.27 | 3.15 | -0.03 | 0.00 | 0.06 | 1.535 | 1.064 | 73.32 | 18.9 |
| 6.9 | 1.25 | 1.50 | 1.30 | 0.02 | 0.00 | -0.42 | 3.26 | 3.17 | 3.11 | -0.01 | 0.00 | -0.02 | 1.550 | 1.026 | 71.75 | 18.1 |
| 7.0 | 1.28 | 1.52 | 1.28 | 0.02 | 0.00 | -0.35 | 3.33 | 3.25 | 3.11 | 0.01 | 0.00 | -0.08 | 1.559 | 1.036 | 73.50 | 18.3 |
| 7.1 | 1.11 | 1.42 | 1.17 | 0.00 | 0.00 | -0.33 | 3.26 | 3.25 | 2.98 | 0.01 | 0.00 | -0.02 | 1.521 | 1.039 | 74.77 | 18.3 |
| 7.2 | 1.17 | 1.38 | 1.27 | 0.00 | 0.00 | -0.38 | 3.06 | 3.22 | 2.83 | 0.00 | 0.00 | -0.06 | 1.510 | 1.005 | 73.33 | 17.5 |
| 7.3 | 1.27 | 1.22 | 1.30 | 0.00 | -0.01 | -0.34 | 3.13 | 3.16 | 2.81 | 0.00 | 0.01 | -0.09 | 1.508 | 1.005 | 74.35 | 17.5 |
| 7.4 | 1.11 | 1.24 | 1.35 | 0.00 | -0.01 | -0.37 | 3.16 | 2.92 | 2.71 | 0.00 | -0.01 | -0.10 | 1.485 | 0.987 | 73.99 | 17.1 |
| 7.5 | 1.03 | 1.39 | 1.48 | 0.00 | 0.00 | -0.42 | 2.99 | 2.93 | 2.71 | 0.00 | 0.00 | -0.17 | 1.493 | 0.964 | 73.25 | 16.6 |
| 7.6 | 1.09 | 1.32 | 1.50 | 0.00 | 0.00 | -0.35 | 2.85 | 3.04 | 2.82 | 0.00 | 0.00 | -0.33 | 1.498 | 0.968 | 74.59 | 16.6 |
| 7.7 | 1.18 | 1.20 | 1.43 | 0.00 | 0.00 | -0.20 | 2.86 | 2.98 | 2.82 | 0.00 | 0.00 | -0.32 | 1.487 | 0.970 | 75.73 | 16.5 |
| 7.8 | 1.18 | 1.15 | 1.47 | 0.01 | 0.00 | -0.13 | 2.89 | 2.86 | 2.80 | 0.00 | 0.01 | -0.28 | 1.481 | 0.961 | 75.98 | 16.3 |
| 7.9 | 1.15 | 1.21 | 1.44 | 0.01 | 0.00 | -0.07 | 2.91 | 2.78 | 2.88 | 0.00 | 0.01 | -0.23 | 1.482 | 0.963 | 77.11 | 16.4 |
| 8.0 | 1.08 | 1.24 | 1.39 | 0.00 | 0.00 | -0.06 | 2.94 | 2.80 | 2.82 | 0.00 | 0.00 | -0.15 | 1.475 | 0.969 | 78.54 | 16.5 |
| 8.1 | 0.94 | 1.21 | 1.49 | 0.00 | 0.00 | -0.12 | 2.88 | 2.79 | 2.90 | 0.00 | 0.00 | -0.13 | 1.469 | 0.973 | 79.85 | 16.7 |
| 8.2 | 0.94 | 1.17 | 1.34 | 0.00 | 0.00 | -0.12 | 2.76 | 2.85 | 3.09 | 0.00 | 0.01 | -0.19 | 1.461 | 0.993 | 82.53 | 17.1 |
| 8.3 | 0.92 | 1.02 | 1.11 | 0.01 | 0.00 | -0.03 | 2.76 | 2.74 | 3.04 | 0.00 | 0.01 | -0.15 | 1.421 | 1.001 | 84.23 | 17.2 |
| 8.4 | 0.83 | 1.10 | 1.04 | 0.00 | -0.01 | -0.09 | 2.68 | 2.63 | 2.96 | 0.01 | 0.01 | -0.06 | 1.401 | 0.985 | 83.84 | 16.8 |
| 8.5 | 0.83 | 1.13 | 0.92 | 0.00 | -0.01 | -0.15 | 2.54 | 2.71 | 2.92 | 0.00 | 0.00 | -0.11 | 1.387 | 0.981 | 84.53 | 16.7 |
| 8.6 | 0.91 | 1.00 | 0.81 | 0.00 | -0.01 | -0.16 | 2.52 | 2.73 | 2.78 | 0.00 | 0.00 | -0.13 | 1.366 | 0.980 | 85.39 | 16.7 |
| 8.7 | 0.86 | 0.91 | 0.81 | 0.01 | 0.00 | -0.13 | 2.54 | 2.62 | 2.62 | 0.00 | 0.00 | -0.18 | 1.341 | 0.968 | 85.32 | 16.4 |
| 8.8 | 0.81 | 0.94 | 0.85 | 0.01 | 0.00 | -0.10 | 2.47 | 2.48 | 2.55 | 0.00 | 0.00 | -0.15 | 1.325 | 0.943 | 84.12 | 15.8 |
| 8.9 | 0.81 | 1.04 | 0.90 | 0.01 | -0.01 | -0.14 | 2.40 | 2.49 | 2.53 | 0.01 | 0.01 | -0.14 | 1.333 | 0.927 | 83.64 | 15.4 |
| 9.0 | 0.78 | 0.97 | 0.84 | 0.00 | -0.01 | -0.15 | 2.37 | 2.59 | 2.59 | 0.01 | -0.01 | -0.21 | 1.327 | 0.948 | 86.47 | 16.0 |
| 9.1 | 0.74 | 0.83 | 0.67 | -0.01 | 0.00 | -0.07 | 2.23 | 2.48 | 2.48 | 0.00 | -0.01 | -0.23 | 1.278 | 0.939 | 86.65 | 15.8 |
| 9.2 | 0.84 | 0.86 | 0.70 | -0.01 | 0.00 | -0.03 | 2.12 | 2.37 | 2.26 | 0.00 | -0.01 | -0.18 | 1.262 | 0.892 | 83.15 | 14.6 |
| 9.3 | 0.94 | 0.89 | 0.84 | 0.00 | 0.00 | -0.07 | 2.12 | 2.33 | 2.16 | 0.00 | 0.00 | -0.14 | 1.279 | 0.862 | 81.26 | 13.8 |
| 9.4 | 0.98 | 0.89 | 0.96 | 0.00 | 0.00 | -0.10 | 2.17 | 2.33 | 2.22 | 0.00 | 0.00 | -0.20 | 1.299 | 0.862 | 82.11 | 13.8 |
| 9.5 | 0.94 | 0.87 | 0.93 | 0.00 | 0.00 | -0.05 | 2.18 | 2.29 | 2.29 | 0.00 | 0.00 | -0.22 | 1.293 | 0.871 | 83.85 | 14.0 |
| 9.6 | 0.94 | 0.89 | 0.90 | 0.00 | 0.00 | -0.07 | 2.12 | 2.26 | 2.26 | 0.00 | 0.00 | -0.20 | 1.286 | 0.862 | 83.87 | 13.8 |
| 9.7 | 0.98 | 0.88 | 0.89 | 0.00 | 0.00 | -0.04 | 2.12 | 2.26 | 2.27 | 0.00 | 0.00 | -0.29 | 1.288 | 0.862 | 84.75 | 13.8 |
| 9.8 | 0.95 | 0.85 | 0.85 | 0.00 | 0.00 | 0.04 | 2.10 | 2.24 | 2.26 | 0.00 | 0.00 | -0.27 | 1.276 | 0.862 | 85.62 | 13.8 |
| 9.9 | 1.03 | 0.82 | 0.79 | 0.00 | 0.00 | 0.08 | 2.06 | 2.19 | 2.25 | 0.00 | 0.00 | -0.24 | 1.268 | 0.854 | 85.68 | 13.6 |
| 10.0 | 1.07 | 0.86 | 0.74 | 0.00 | 0.00 | 0.11 | 2.12 | 2.12 | 2.15 | 0.00 | 0.00 | -0.22 | 1.264 | 0.842 | 85.35 | 13.4 |
| 10.1 | 1.09 | 0.88 | 0.82 | 0.00 | 0.00 | 0.15 | 2.15 | 2.18 | 2.06 | 0.00 | 0.00 | -0.18 | 1.276 | 0.835 | 85.45 | 13.2 |
| 10.2 | 1.05 | 0.76 | 0.86 | 0.00 | 0.00 | 0.15 | 2.26 | 2.17 | 2.10 | -0.01 | 0.00 | -0.12 | 1.274 | 0.855 | 88.42 | 13.7 |
| 10.3 | 0.97 | 0.73 | 0.83 | 0.00 | 0.00 | 0.14 | 2.25 | 2.02 | 2.11 | 0.00 | 0.00 | -0.11 | 1.251 | 0.850 | 88.69 | 13.6 |
| 10.4 | 0.93 | 0.82 | 0.81 | 0.00 | 0.00 | 0.15 | 2.26 | 1.96 | 2.08 | -0.01 | 0.00 | -0.05 | 1.250 | 0.840 | 88.52 | 13.4 |
| 10.5 | 0.85 | 0.87 | 0.83 | 0.01 | 0.00 | 0.10 | 2.25 | 1.95 | 2.09 | 0.00 | 0.01 | -0.02 | 1.247 | 0.840 | 89.45 | 13.3 |
| 10.6 | 0.81 | 0.93 | 0.75 | 0.00 | -0.01 | 0.09 | 2.19 | 1.94 | 2.10 | 0.00 | 0.00 | -0.05 | 1.240 | 0.838 | 90.05 | 13.3 |
| 10.7 | 0.80 | 1.00 | 0.71 | 0.00 | 0.00 | 0.12 | 2.18 | 2.00 | 2.01 | 0.00 | -0.01 | -0.02 | 1.237 | 0.835 | 90.53 | 13.3 |
| 10.8 | 0.74 | 0.97 | 0.75 | 0.00 | 0.00 | 0.07 | 2.15 | 2.11 | 1.98 | 0.00 | 0.00 | 0.03 | 1.237 | 0.842 | 92.13 | 13.4 |
| 10.9 | 0.72 | 0.85 | 0.72 | 0.00 | 0.00 | 0.03 | 2.08 | 2.15 | 1.97 | 0.00 | 0.00 | -0.02 | 1.218 | 0.848 | 93.64 | 13.6 |
| 11.0 | 0.72 | 0.80 | 0.72 | 0.00 | 0.00 | 0.07 | 2.07 | 2.08 | 1.91 | 0.00 | 0.00 | -0.02 | 1.204 | 0.839 | 93.59 | 13.4 |
| 11.1 | 0.70 | 0.79 | 0.73 | 0.00 | 0.00 | 0.07 | 2.01 | 2.06 | 1.88 | 0.00 | 0.00 | 0.01 | 1.194 | 0.829 | 93.30 | 13.2 |
| 11.2 | 0.73 | 0.76 | 0.77 | 0.00 | 0.00 | 0.06 | 1.99 | 2.06 | 1.83 | 0.00 | 0.00 | 0.05 | 1.195 | 0.821 | 93.15 | 13.0 |
| 11.3 | 0.74 | 0.70 | 0.81 | 0.00 | 0.00 | -0.02 | 2.01 | 2.02 | 1.88 | 0.00 | 0.00 | 0.07 | 1.195 | 0.824 | 94.36 | 13.0 |
| 11.4 | 0.68 | 0.73 | 0.75 | 0.00 | 0.00 | -0.04 | 2.02 | 1.96 | 1.88 | 0.00 | 0.00 | 0.00 | 1.183 | 0.826 | 95.41 | 13.1 |
| 11.5 | 0.63 | 0.73 | 0.74 | 0.00 | 0.00 | -0.01 | 1.97 | 2.02 | 1.84 | 0.00 | 0.00 | 0.00 | 1.176 | 0.826 | 96.28 | 13.2 |
| 12.0 | 0.53 | 0.61 | 0.73 | 0.00 | 0.01 | -0.09 | 1.84 | 1.76 | 1.79 | 0.00 | 0.00 | -0.03 | 1.123 | 0.800 | 97.30 | 12.8 |
| 12.5 | 0.54 | 0.65 | 0.70 | 0.00 | 0.00 | -0.03 | 1.72 | 1.64 | 1.71 | 0.00 | 0.00 | -0.11 | 1.104 | 0.765 | 96.92 | 11.9 |
| 13.0 | 0.64 | 0.64 | 0.62 | 0.00 | 0.00 | 0.04 | 1.52 | 1.62 | 1.78 | 0.00 | 0.00 | -0.18 | 1.093 | 0.751 | 98.97 | 11.6 |
| 13.5 | 0.59 | 0.51 | 0.48 | 0.00 | 0.00 | 0.04 | 1.50 | 1.63 | 1.56 | 0.00 | 0.00 | -0.11 | 1.042 | 0.749 | 102.54 | 11.9 |
| 14.0 | 0.48 | 0.55 | 0.49 | 0.00 | 0.00 | 0.07 | 1.45 | 1.44 | 1.49 | 0.00 | 0.00 | -0.07 | 1.013 | 0.721 | 102.31 | 11.4 |
| 14.5 | 0.62 | 0.56 | 0.51 | 0.00 | 0.00 | 0.07 | 1.30 | 1.41 | 1.36 | 0.00 | 0.00 | -0.05 | 1.007 | 0.672 | 98.77 | 10.1 |
| 15.0 | 0.51 | 0.53 | 0.54 | 0.00 | 0.00 | 0.08 | 1.38 | 1.27 | 1.23 | 0.00 | 0.00 | -0.04 | 0.982 | 0.659 | 100.16 | 10.0 |
| 15.5 | 0.52 | 0.56 | 0.56 | 0.00 | 0.00 | 0.05 | 1.17 | 1.18 | 1.18 | 0.00 | 0.00 | -0.02 | 0.960 | 0.613 | 96.34 | 9.0 |
| 16.0 | 0.58 | 0.57 | 0.57 | 0.00 | 0.00 | 0.05 | 1.16 | 1.14 | 1.17 | 0.00 | 0.00 | 0.02 | 0.964 | 0.599 | 97.11 | 8.5 |
| 16.5 | 0.51 | 0.54 | 0.53 | 0.00 | 0.00 | 0.04 | 1.03 | 1.09 | 1.10 | 0.00 | 0.00 | 0.03 | 0.927 | 0.577 | 96.52 | 8.4 |
| 17.0 | 0.62 | 0.58 | 0.57 | 0.00 | 0.00 | 0.04 | 1.03 | 0.97 | 1.04 | 0.00 | 0.00 | 0.02 | 0.940 | 0.539 | 92.83 | 7.3 |
| 17.5 | 0.63 | 0.67 | 0.61 | 0.00 | 0.00 | 0.03 | 1.02 | 1.00 | 0.99 | 0.00 | 0.00 | 0.04 | 0.955 | 0.525 | 93.11 | 6.8 |
| 18.0 | 0.65 | 0.68 | 0.65 | 0.00 | 0.00 | 0.00 | 1.01 | 0.97 | 1.00 | 0.00 | 0.00 | -0.04 | 0.962 | 0.516 | 94.14 | 6.5 |
| 18.5 | 0.62 | 0.67 | 0.65 | 0.00 | 0.00 | 0.06 | 0.92 | 0.97 | 0.97 | 0.00 | 0.00 | -0.04 | 0.948 | 0.505 | 94.68 | 6.4 |
| 19.0 | 0.68 | 0.72 | 0.63 | 0.00 | 0.00 | 0.06 | 0.89 | 0.94 | 0.95 | 0.00 | 0.00 | -0.03 | 0.954 | 0.485 | 93.33 | 5.9 |
| 19.5 | 0.74 | 0.67 | 0.62 | 0.00 | 0.00 | 0.06 | 0.92 | 0.94 | 0.91 | 0.00 | 0.00 | 0.04 | 0.954 | 0.484 | 95.69 | 5.9 |
| 20.0 | 0.72 | 0.72 | 0.66 | 0.00 | 0.00 | 0.06 | 0.91 | 0.89 | 0.84 | 0.00 | 0.00 | 0.03 | 0.956 | 0.460 | 93.27 | 5.3 |
| 20.5 | 0.75 | 0.77 | 0.75 | 0.00 | 0.00 | 0.06 | 0.94 | 0.89 | 0.85 | 0.00 | 0.00 | 0.01 | 0.981 | 0.455 | 94.51 | 5.0 |
| 21.0 | 0.85 | 0.82 | 0.75 | 0.00 | 0.00 | 0.04 | 0.88 | 0.94 | 0.90 | 0.00 | 0.00 | 0.07 | 1.004 | 0.451 | 96.00 | 4.8 |
| 21.5 | 0.88 | 0.73 | 0.78 | 0.00 | 0.00 | 0.05 | 1.07 | 1.09 | 0.93 | 0.00 | 0.00 | 0.06 | 1.025 | 0.502 | 109.45 | 5.8 |
| 22.0 | 0.72 | 0.63 | 0.75 | 0.00 | 0.00 | -0.04 | 1.22 | 1.08 | 0.90 | 0.00 | 0.00 | 0.03 | 0.994 | 0.536 | 119.62 | 6.8 |
| 22.5 | 0.59 | 0.65 | 0.88 | 0.00 | 0.00 | 0.05 | 1.03 | 0.83 | 0.92 | 0.00 | 0.00 | -0.02 | 0.967 | 0.479 | 109.20 | 5.8 |
| 23.0 | 0.65 | 0.82 | 0.86 | 0.00 | 0.00 | 0.10 | 1.01 | 0.99 | 1.06 | -0.01 | 0.00 | 0.03 | 1.014 | 0.502 | 117.03 | 6.0 |
| 23.5 | 0.71 | 0.78 | 0.71 | 0.00 | 0.00 | -0.03 | 1.09 | 1.15 | 1.21 | 0.00 | 0.00 | 0.16 | 1.024 | 0.561 | 133.58 | 7.1 |
| 24.0 | 0.49 | 0.61 | 0.72 | 0.00 | -0.01 | -0.07 | 1.33 | 1.28 | 1.44 | 0.00 | 0.00 | 0.14 | 1.022 | 0.663 | 161.16 | 9.7 |
| 24.5 | 0.34 | 0.35 | 0.30 | 0.00 | -0.01 | -0.18 | 1.17 | 1.32 | 1.41 | 0.00 | -0.01 | 0.20 | 0.914 | 0.712 | 176.70 | 12.3 |

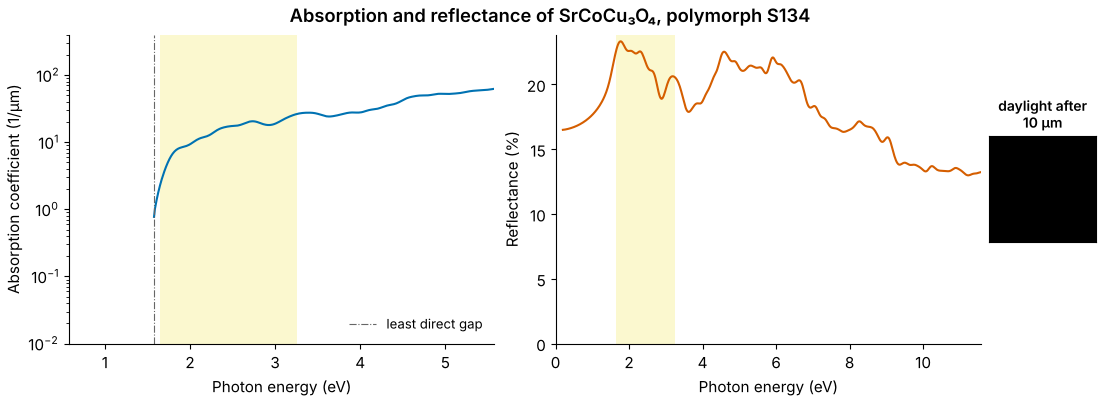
The absorption coefficient of the mean permittivity (left), and the reflectance face on as a mean over polarisations, smoothed by 0.05 eV (middle), moved up by 0.66 eV to HSE06's gap. Yellow marks the visible range. The square is the colour of daylight after 10 µm of the crystal, with no loss to reflection.

Daylight that has passed 10 µm of the crystal has the CIELAB coordinates L* 0, a* 0, b* 0, which is black. With no shift it has L* 0, a* 0, b* 0, which is black. Daylight and the eye are the CIE's standards, D65 and the observer of 1931.

These are the most prominent peaks of the mean ε₂ between bands below 12 eV, after smoothing by 0.1 eV. The shares are those of the transitions within 0.25 eV of each, by the shells on which they start and end.

| Energy (eV) | ε₂ | Largest shares |
| --- | --- | --- |
| 2.60 | 3.45 | Cu d → Co d 52%, Cu d → O p 11% and O p → Co d 11% |
| 3.28 | 3.63 | Cu d → Co d 51% and Cu d → O p 12% |
| 4.66 | 4.54 | Cu d → O p 19%, Cu d → Cu d 18% and Cu d → Cu p 12% |

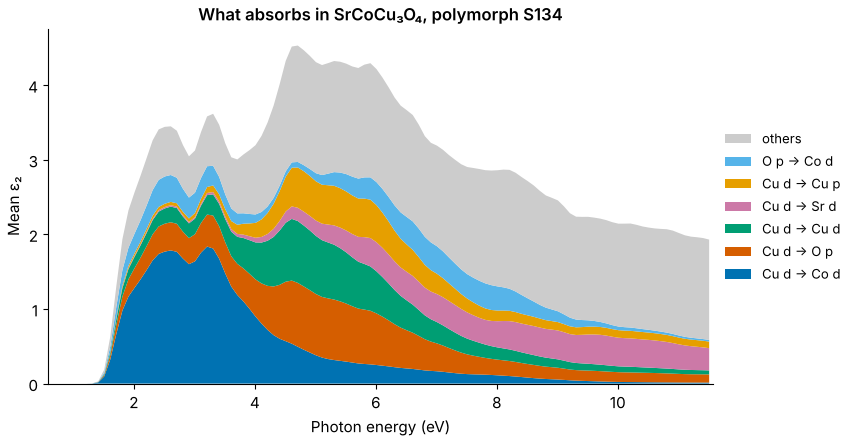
The mean ε₂, moved up by 0.66 eV to HSE06's gap, smoothed by 0.1 eV and split by the shells on which its transitions start and end. The shares are those at the coarser mesh's points, by the states' weights in the atoms' spheres.

#### Energy loss and films

A fast electron loses energy in proportion to −Im(1/ε), which peaks at a plasmon, where ε₁ passes through zero. A peak at which ε₁ stays far from zero comes from transitions between bands, and the main plasmon can lie above the range shown. Local fields, which are left out, move such peaks, and transitions above 30 eV count here only by their static part. The curve is highest near the end of its range, and isn't reliable there, since local fields can damp such a rise strongly and the calculated bands are running out.

A free-standing film of thickness d passes the share |(1 − r²) e^(iδ) / (1 − r² e^(2iδ))|² of the light, with r = (√ε − 1)/(√ε + 1) and δ = 2π √ε d/λ. The table gives it in %, for the mean permittivity.

| Wavelength (nm) | 50 nm | 200 nm | 1000 nm |
| --- | --- | --- | --- |
| 193 | 2.6 | 0.0 | 0.0 |
| 248 | 5.9 | 0.0 | 0.0 |
| 355 | 19.3 | 0.4 | 0.0 |
| 405 | 22.8 | 1.1 | 0.0 |
| 486 | 24.0 | 2.0 | 0.0 |
| 589 | 28.1 | 6.8 | 0.0 |
| 656 | 31.0 | 11.4 | 0.0 |
| 1064 | 67.1 | 95.9 | 56.4 |
| 1550 | 81.9 | 53.8 | 88.6 |
| 2500 | 92.3 | 54.5 | 92.5 |

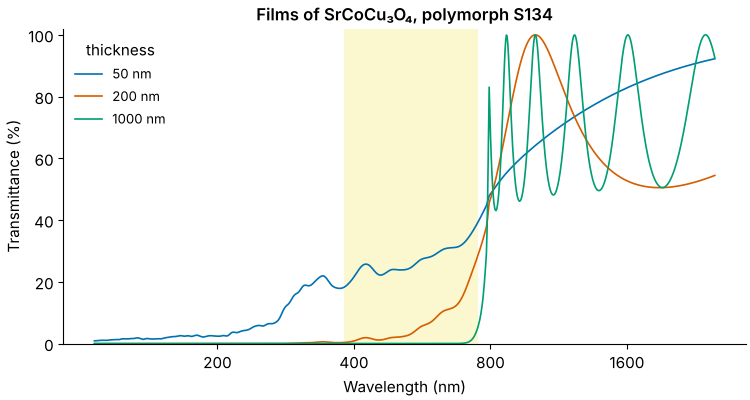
The transmittance of free-standing films of fine grains, with their interference fringes, moved up by 0.66 eV to HSE06's gap. Yellow marks the visible range.

#### Refractive index

Under the gap the principal indices are the roots of the tensor's eigenvalues, and the birefringence is the greatest less the least. The lattice's part, which lowers the index in the infrared, is left out.

| Wavelength (nm) | Least | Middle | Greatest | Mean | Birefringence |
| --- | --- | --- | --- | --- | --- |
| 1064 | 2.412 | 2.468 | 2.588 | 2.490 | 0.175 |
| 1550 | 2.354 | 2.399 | 2.492 | 2.415 | 0.138 |
| 2500 | 2.327 | 2.369 | 2.452 | 2.383 | 0.125 |
| 5000 | 2.316 | 2.356 | 2.435 | 2.369 | 0.120 |

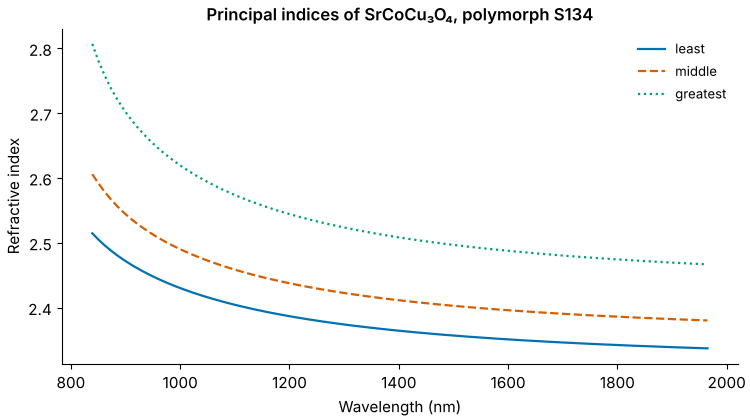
The three principal refractive indices where the crystal doesn't absorb by direct transitions, moved up by 0.66 eV to HSE06's gap. The lattice's part is left out.

Up to 1.18 eV the mean permittivity fits Sellmeier's form n² = 3.9150 + 1.6797 λ²/(λ² − 0.30061), with λ in µm, and misses by 5.3e-04 as a root mean square. From it come the group index, n − λ dn/dλ, and the dispersion of the group velocity, λ³/(2πc²) d²n/dλ². The lattice's part, which turns the dispersion negative in the infrared, is left out.

| Wavelength (nm) | Index | Group index | Dispersion (fs²/mm) |
| --- | --- | --- | --- |
| 1064 | 2.490 | 2.822 | 2698 |
| 1550 | 2.416 | 2.529 | 1100 |
| 2500 | 2.383 | 2.421 | 528 |

#### As a solar absorber

A film of thickness d with a mirror behind it absorbs the share 1 − exp(−2αd) of each energy in the standard spectrum AM1.5G (ASTM G173, 1000 W/m²), which gives its short-circuit current J. Its dark current is taken as the emission of a perfect absorber with its gap of 1.5329 eV, without spin–orbit coupling, at 300 K: J₀ = 2πq (kT)³ (x² + 2x + 2) exp(−x)/(h³c²) = 1.76e-20 mA/cm², with q the electron's charge and x the gap over kT. So a weak edge lowers the current, and isn't allowed to raise the open-circuit voltage, V = kT ln(J/J₀ + 1)/q. The efficiency is the greatest power on the diode's curve, J × V × the fill factor, over the sunlight's. All the sunlight above the gap would give 27.9 mA/cm² and 31.7%, which is Shockley and Queisser's limit. Defects, reflection and transport are left out.

| Thickness (nm) | J (mA/cm²) | Share of the light above the gap (%) | V (V) | Fill factor | Efficiency (%) |
| --- | --- | --- | --- | --- | --- |
| 50 | 16.15 | 58 | 1.248 | 0.901 | 18.1 |
| 100 | 20.97 | 75 | 1.255 | 0.901 | 23.7 |
| 200 | 23.92 | 86 | 1.258 | 0.901 | 27.1 |
| 500 | 25.61 | 92 | 1.260 | 0.901 | 29.1 |
| 1000 | 26.10 | 94 | 1.260 | 0.901 | 29.6 |
| 2000 | 26.24 | 94 | 1.260 | 0.901 | 29.8 |
| 5000 | 26.26 | 94 | 1.260 | 0.901 | 29.8 |

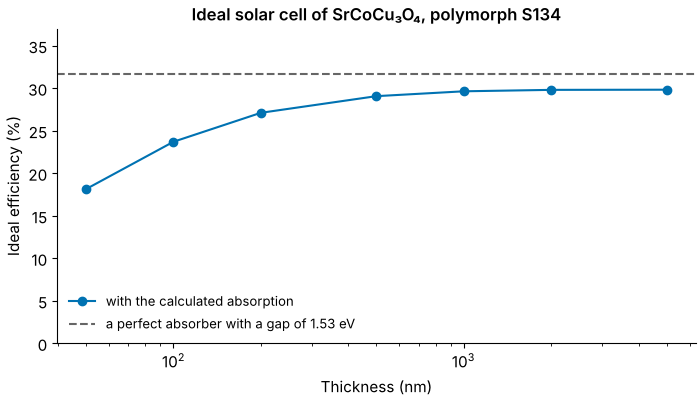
An ideal solar cell's efficiency against the film's thickness, with two passes of the light and a perfect absorber's dark current.

#### Error bars

Each value was found again from the coarser mesh's spectrum, and with the gap raised by its own error bar. Its error bar is the root of the sum of the two changes' squares. That covers the sampling of the Brillouin zone alone. The last column has each value with r²SCAN+rVV10+U's own gap. Neither covers excitons, local fields or the lattice's motion.

|  | Finer mesh | Coarser mesh | Gap raised by its error bar | ± | Shifted by 1.12 eV | With no shift |
| --- | --- | --- | --- | --- | --- | --- |
| Mean electronic permittivity after the shift | 5.594 | 5.668 | 5.560 | 0.081 | 5.171 | 6.487 |
| Least principal permittivity | 5.346 | 5.375 | 5.315 | 0.042 | 4.967 | 6.121 |
| Greatest principal permittivity | 5.905 | 6.078 | 5.866 | 0.178 | 5.422 | 6.956 |
| Mean index at 1064 nm | 2.4895 | 2.5181 | 2.4766 | 0.0314 | 2.3459 | – |
| Birefringence at 1064 nm without local fields | 0.1754 | 0.2362 | 0.1699 | 0.0611 | 0.1253 | – |
| Energy at which absorption first reaches 1 per µm (eV) | 1.587 | 1.577 | 1.619 | 0.034 | 2.036 | 0.964 |
| Absorption 0.5 eV above the least direct gap (1/µm) | 10.80 | 10.58 | 10.97 | 0.28 | 13.32 | 7.19 |
| Absorption 1 eV above the least direct gap (1/µm) | 17.90 | 18.38 | 18.16 | 0.54 | 21.32 | 13.02 |
| Ideal solar efficiency of a 500 nm film (%) | 29.06 | 29.70 | 28.59 | 0.79 | 21.08 | 27.00 |
| Ideal solar efficiency of a 2 µm film (%) | 29.80 | 29.82 | 29.27 | 0.53 | 21.50 | 28.05 |
| Solar limit of a perfect absorber with the same gap (%) | 31.70 | 31.70 | 31.17 | 0.53 | 23.07 | 28.14 |
| Reflectance at 589 nm (%) | 22.57 | 23.18 | 22.63 | 0.62 | 22.24 | 20.36 |

The error bar of HSE06's gaps is the 0.0324 eV between its two meshes, and covers the mesh alone.

#### Limits

The shift rests on HSE06. Another hybrid can give another gap, which the error bars don't cover.

Local fields differ between the axes, so they can change the birefringence by far more than its error bar here. A self-consistent response to a field includes them, and this spectrum doesn't.

Gaussians at a few k-points give the absorption just above the edge as separate bumps, and what they spill under the least direct gap is cut from ε₂ but kept in ε₁. So the onset and any thin film's efficiency are rough.

Transitions within an open shell (d–d or f–f), which are weak but can set a crystal's colour, aren't described by independent electrons. Nor are the multiplets and the pull of a hole left in such a shell, so an edge that starts on one is rough.





Further known sources of error: the limited number of empty bands.

## Carrier masses of SrCoCu3O4 (S134)

The bands are VASP's, in r²SCAN, with a Hubbard U where the polymorph has one.

The values are those of state S134, which stands for the polymorph.

### The bands

The cell, in Å, is the one relaxed in r²SCAN+rVV10, with 36 atoms. Tensors below are in its Cartesian frame, directions in square brackets are the nearest short multiples of its vectors, within 8°, and k-points are fractions of its reciprocal vectors.

```
    6.2192     0.0026     0.0040
    0.0041     6.3457    -0.0267
    0.0114     0.1370    13.0526
```

The density was found in r²SCAN+U without spin–orbit coupling, in VASP, with plane waves to 500 eV on a 4×4×2 mesh. rVV10, which serves the forces, is left out. U − J is 4 eV on Co d, as fixed by matching half of HSE06's gap in this compound. The moments were started parallel, as in the lowest of the calculated orders, though those were compared in another arrangement of the atoms, and the cell ended with 16.0 μB. That state is kept at every temperature. That parts the two spins' edges by 65 meV for holes and 855 meV for electrons. Once heat disorders the moments both spins would count alike, which can double a band's effective density of states and add up to (k/e) ln 2 to the size of its Seebeck coefficient.

VASP printed these iterations, with the energy, its change and the residuals:

```
       N       E                     dE             d eps       ncg     rms          rms(c)
DAV:   1     0.676769266060E+04    0.67677E+04   -0.14564E+05 24072   0.251E+03
DAV:   2     0.119111865682E+04   -0.55766E+04   -0.51887E+04 25080   0.929E+02
DAV:   3    -0.235722669824E+03   -0.14268E+04   -0.13243E+04 32928   0.571E+02
DAV:   4    -0.508354365446E+03   -0.27263E+03   -0.24542E+03 33120   0.298E+02
DAV:   5    -0.564063053155E+03   -0.55709E+02   -0.52889E+02 33280   0.171E+02
DAV:   6    -0.577780582117E+03   -0.13718E+02   -0.13177E+02 33248   0.733E+01    0.785E+01
DAV:   7    -0.396014675286E+03    0.18177E+03   -0.27148E+02 30032   0.316E+02    0.445E+01
DAV:   8    -0.397382460747E+03   -0.13678E+01   -0.77919E+01 33216   0.697E+01    0.316E+01
DAV:   9    -0.398387642775E+03   -0.10052E+01   -0.16975E+01 31568   0.810E+01    0.236E+01
DAV:  10    -0.398940792829E+03   -0.55315E+00   -0.12905E+01 32576   0.355E+01    0.122E+01
DAV:  11    -0.399384019832E+03   -0.44323E+00   -0.40614E+00 32808   0.371E+01    0.812E+00
DAV:  12    -0.399625624992E+03   -0.24161E+00   -0.12810E+00 32248   0.165E+01    0.456E+00
DAV:  13    -0.399740295932E+03   -0.11467E+00   -0.58395E-01 32720   0.891E+00    0.240E+00
DAV:  14    -0.399755654476E+03   -0.15359E-01   -0.16619E-01 32464   0.624E+00    0.173E+00
DAV:  15    -0.399767453287E+03   -0.11799E-01   -0.37557E-02 33280   0.174E+00    0.150E+00
DAV:  16    -0.399782564215E+03   -0.15111E-01   -0.19922E-02 32352   0.203E+00    0.756E-01
DAV:  17    -0.399790665280E+03   -0.81011E-02   -0.12376E-02 32128   0.248E+00    0.309E-01
DAV:  18    -0.399791312132E+03   -0.64685E-03   -0.37465E-03 30448   0.523E-01    0.225E-01
DAV:  19    -0.399792386980E+03   -0.10748E-02   -0.88385E-04 20488   0.584E-01    0.160E-01
DAV:  20    -0.399793234321E+03   -0.84734E-03   -0.81661E-04 19416   0.504E-01    0.124E-01
DAV:  21    -0.399793889081E+03   -0.65476E-03   -0.69343E-04 16832   0.390E-01    0.992E-02
DAV:  22    -0.399794427396E+03   -0.53831E-03   -0.48564E-04 14880   0.386E-01    0.809E-02
DAV:  23    -0.399794952163E+03   -0.52477E-03   -0.34250E-04 14168   0.485E-01    0.652E-02
DAV:  24    -0.399795297965E+03   -0.34580E-03   -0.44948E-04 14792   0.367E-01    0.602E-02
DAV:  25    -0.399795688474E+03   -0.39051E-03   -0.39393E-04 13800   0.538E-01    0.518E-02
DAV:  26    -0.399795989657E+03   -0.30118E-03   -0.10718E-03 15896   0.307E-01    0.497E-02
DAV:  27    -0.399796160634E+03   -0.17098E-03   -0.50943E-04 14280   0.235E-01    0.464E-02
DAV:  28    -0.399796337494E+03   -0.17686E-03   -0.12203E-04 11496   0.321E-01    0.433E-02
DAV:  29    -0.399796568610E+03   -0.23112E-03   -0.47713E-04 12968   0.536E-01    0.457E-02
DAV:  30    -0.399796752691E+03   -0.18408E-03   -0.40874E-04 13992   0.463E-01    0.392E-02
DAV:  31    -0.399796910853E+03   -0.15816E-03   -0.47165E-04 13480   0.392E-01    0.313E-02
DAV:  32    -0.399797104096E+03   -0.19324E-03   -0.11027E-03 16352   0.250E-01    0.284E-02
DAV:  33    -0.399797192049E+03   -0.87953E-04   -0.44090E-04 13216   0.207E-01    0.285E-02
DAV:  34    -0.399797210903E+03   -0.18853E-04   -0.13959E-04 13104   0.103E-01    0.283E-02
DAV:  35    -0.399797177288E+03    0.33614E-04   -0.32671E-05 10384   0.137E-01    0.299E-02
DAV:  36    -0.399797221488E+03   -0.44199E-04   -0.27815E-05 10264   0.186E-01    0.279E-02
DAV:  37    -0.399797290547E+03   -0.69059E-04   -0.39609E-05 10520   0.311E-01    0.261E-02
DAV:  38    -0.399797347309E+03   -0.56763E-04   -0.79109E-05 11192   0.273E-01    0.232E-02
DAV:  39    -0.399797409533E+03   -0.62224E-04   -0.97551E-05 11704   0.360E-01    0.192E-02
DAV:  40    -0.399797460811E+03   -0.51278E-04   -0.14428E-04 11888   0.208E-01    0.165E-02
DAV:  41    -0.399797505900E+03   -0.45089E-04   -0.24317E-04 11720   0.182E-01    0.162E-02
DAV:  42    -0.399797535119E+03   -0.29218E-04   -0.12836E-04 11776   0.211E-01    0.178E-02
DAV:  43    -0.399797611294E+03   -0.76175E-04   -0.68043E-04 16528   0.126E-01    0.225E-02
DAV:  44    -0.399797609411E+03    0.18830E-05   -0.28453E-05 11016   0.909E-02
   1 F= -.39979761E+03 E0= -.39979761E+03  d E =-.128268E-17  mag=    16.0000
```

Transport needs the bands' slopes within a few kT of each edge, which a uniform mesh smooths over where a valley is narrow. So the levels were found on an 8×6×4 mesh, and its spacing was then halved, up to three times, wherever a band bends sharply near an edge. That gave 107 distinct k-points, 100 of them on the uniform mesh. 43 valence and 14 conduction levels come within 1.2 eV of the edges, and BoltzTraP2 fitted each by a Fourier series that reaches 96 Å in real space. The density, the levels and the fit took 11909 s on 16 CPUs (AMD EPYC).

These are the levels in eV that VASP returned at those k-points, beginning with the nearest to either edge. V1 is the highest valence level and C1 the lowest conduction level.

| k | V3 | V2 | V1 | C1 | C2 | C3 |
| --- | --- | --- | --- | --- | --- | --- |
| (0.5, 0.5, 0) | 3.4405 | 3.4533 | 3.5108 | 4.4179 | 4.5637 | 4.6310 |
| (0.125, 0.5, 0) | 3.4627 | 3.4895 | 3.5564 | 4.5171 | 4.5705 | 4.6618 |
| (0.25, 0.5, 0) | 3.4440 | 3.4808 | 3.5554 | 4.4821 | 4.5709 | 4.6667 |
| (0, 0.5, 0) | 3.4761 | 3.4912 | 3.5513 | 4.5155 | 4.5751 | 4.6545 |
| (0.375, 0.5, 0) | 3.4415 | 3.4608 | 3.5338 | 4.4368 | 4.5654 | 4.6439 |
| (0, 0.333, 0) | 3.4169 | 3.4664 | 3.5394 | 4.4937 | 4.5804 | 4.6370 |
| (0.5, 0.333, 0) | 3.4082 | 3.4212 | 3.4527 | 4.4396 | 4.5599 | 4.6187 |
| (0.125, −0.333, 0) | 3.4098 | 3.4626 | 3.5363 | 4.5079 | 4.5764 | 4.6407 |
| (0.125, 0.333, 0) | 3.4091 | 3.4615 | 3.5361 | 4.5115 | 4.5678 | 4.6400 |
| (0.125, 0.5, −0.25) | 3.4562 | 3.4755 | 3.5293 | 4.5235 | 4.5687 | 4.6495 |
| (0, 0, 0) | 3.3646 | 3.3973 | 3.5135 | 4.4478 | 4.5469 | 4.6521 |
| (0.125, 0.5, 0.25) | 3.4589 | 3.4748 | 3.5270 | 4.5236 | 4.5688 | 4.6511 |
| (0.25, 0.5, −0.25) | 3.4340 | 3.4693 | 3.5265 | 4.5041 | 4.5688 | 4.6542 |
| (0, 0.5, 0.25) | 3.4701 | 3.4756 | 3.5243 | 4.5157 | 4.5658 | 4.6480 |
| (0.5, 0.5, 0.25) | 3.4271 | 3.4367 | 3.4881 | 4.4521 | 4.5572 | 4.6226 |
| (0.25, 0.5, 0.25) | 3.4372 | 3.4687 | 3.5237 | 4.5065 | 4.5664 | 4.6552 |
| (0, 0, 0.25) | 3.3653 | 3.3875 | 3.4642 | 4.4547 | 4.5227 | 4.6737 |
| (0, 0.167, 0) | 3.3793 | 3.4193 | 3.5202 | 4.4606 | 4.5599 | 4.6438 |
| (0.375, −0.333, 0) | 3.4081 | 3.4325 | 3.4838 | 4.4570 | 4.5613 | 4.6296 |
| (0.25, −0.333, 0) | 3.4036 | 3.4519 | 3.5191 | 4.4978 | 4.5635 | 4.6473 |
| (0.25, 0.333, 0) | 3.4020 | 3.4489 | 3.5190 | 4.5057 | 4.5500 | 4.6454 |
| (0, 0.167, 0.25) | 3.3882 | 3.4013 | 3.4672 | 4.4597 | 4.5337 | 4.6641 |
| (0.375, 0.333, 0) | 3.4057 | 3.4274 | 3.4842 | 4.4598 | 4.5548 | 4.6280 |
| (0.5, 0.333, 0.25) | 3.3921 | 3.4076 | 3.4174 | 4.4602 | 4.5500 | 4.6267 |
| (0, 0.333, −0.25) | 3.4027 | 3.4555 | 3.5134 | 4.5005 | 4.5588 | 4.6460 |
| (0.125, 0.333, −0.25) | 3.3944 | 3.4516 | 3.5128 | 4.5157 | 4.5684 | 4.6358 |
| (0, 0, 0.375) | 3.3672 | 3.3790 | 3.4122 | 4.4640 | 4.5016 | 4.6952 |
| (0.125, −0.333, 0.25) | 3.3957 | 3.4529 | 3.5112 | 4.5150 | 4.5729 | 4.6378 |
| (0.375, 0.5, −0.25) | 3.4218 | 3.4527 | 3.5065 | 4.4674 | 4.5620 | 4.6342 |
| (0.375, 0.5, 0.25) | 3.4233 | 3.4519 | 3.5041 | 4.4692 | 4.5601 | 4.6338 |
| (0, 0.083, −0.375) | 3.3626 | 3.3888 | 3.4211 | 4.4700 | 4.5034 | 4.6970 |
| (0.062, 0, −0.375) | 3.3618 | 3.3801 | 3.4075 | 4.4707 | 4.5090 | 4.6929 |
| (0, 0.167, −0.25) | 3.3678 | 3.4125 | 3.4810 | 4.4719 | 4.5335 | 4.6699 |
| (0.125, −0.167, 0) | 3.3661 | 3.4217 | 3.5041 | 4.4860 | 4.5765 | 4.6319 |
| (0.375, −0.333, −0.25) | 3.3904 | 3.4269 | 3.4435 | 4.4725 | 4.5579 | 4.6337 |
| (0.125, 0.167, 0) | 3.3653 | 3.4210 | 3.5034 | 4.4870 | 4.5713 | 4.6325 |
| (0.5, 0.333, −0.25) | 3.3881 | 3.3992 | 3.4418 | 4.4729 | 4.5598 | 4.5973 |
| (0, 0, 0.5) | 3.3556 | 3.3703 | 3.3731 | 4.4738 | 4.4871 | 4.7153 |
| (0, 0.083, 0.5) | 3.3665 | 3.3674 | 3.3825 | 4.4757 | 4.4900 | 4.7124 |
| (0.062, 0.083, −0.375) | 3.3574 | 3.3896 | 3.4167 | 4.4763 | 4.5106 | 4.6941 |
| (0.125, 0, 0) | 3.3381 | 3.4086 | 3.4919 | 4.4766 | 4.5658 | 4.6425 |
| (0.375, 0.333, 0.25) | 3.3895 | 3.4212 | 3.4417 | 4.4776 | 4.5492 | 4.6304 |
| (0.5, 0.167, 0) | 3.3273 | 3.3650 | 3.3908 | 4.4779 | 4.5509 | 4.6061 |
| (0.25, 0.333, −0.25) | 3.3865 | 3.4410 | 3.4977 | 4.5268 | 4.5515 | 4.6295 |
| (0.062, 0, 0.5) | 3.3516 | 3.3681 | 3.3710 | 4.4804 | 4.4943 | 4.7129 |
| (0.25, −0.333, 0.25) | 3.3881 | 3.4449 | 3.4955 | 4.5218 | 4.5628 | 4.6289 |
| (0, 0.333, 0.25) | 3.4226 | 3.4466 | 3.4954 | 4.4901 | 4.5546 | 4.6586 |
| (0.125, 0, −0.25) | 3.3425 | 3.3936 | 3.4442 | 4.4810 | 4.5446 | 4.6651 |
| (0, 0.167, 0.5) | 3.3714 | 3.3880 | 3.3979 | 4.4820 | 4.4979 | 4.7073 |
| (0.125, 0, 0.25) | 3.3437 | 3.3929 | 3.4437 | 4.4824 | 4.5420 | 4.6667 |
| (0.062, 0.083, 0.5) | 3.3634 | 3.3643 | 3.3812 | 4.4826 | 4.4965 | 4.7081 |
| (0.125, −0.333, −0.25) | 3.4148 | 3.4470 | 3.4916 | 4.5081 | 4.5599 | 4.6525 |
| (0.125, −0.167, −0.25) | 3.3792 | 3.3970 | 3.4525 | 4.4848 | 4.5513 | 4.6534 |
| (0.125, 0.333, 0.25) | 3.4149 | 3.4461 | 3.4902 | 4.5111 | 4.5530 | 4.6522 |
| (0.125, 0.167, 0.25) | 3.3783 | 3.3969 | 3.4511 | 4.4867 | 4.5456 | 4.6543 |
| (0.5, 0.167, 0.25) | 3.3267 | 3.3315 | 3.3630 | 4.4877 | 4.5523 | 4.6170 |
| (0.375, −0.333, 0.25) | 3.3857 | 3.4258 | 3.4631 | 4.4899 | 4.5598 | 4.6071 |
| (0.375, 0.333, −0.25) | 3.3833 | 3.4193 | 3.4652 | 4.4905 | 4.5549 | 4.6079 |
| (0.5, 0, 0) | 3.2907 | 3.3466 | 3.3838 | 4.4941 | 4.5461 | 4.6040 |
| (0.125, 0.167, −0.25) | 3.3522 | 3.4140 | 3.4660 | 4.4947 | 4.5532 | 4.6562 |
| (0.375, −0.167, 0) | 3.3237 | 3.3997 | 3.4039 | 4.4949 | 4.5575 | 4.6067 |
| (0, 0.5, 0.5) | 3.4447 | 3.4754 | 3.4812 | 4.5251 | 4.5395 | 4.6710 |
| (0.125, −0.167, 0.25) | 3.3525 | 3.4147 | 3.4659 | 4.4952 | 4.5546 | 4.6584 |
| (0.375, −0.167, −0.25) | 3.3289 | 3.3631 | 3.3664 | 4.4956 | 4.5627 | 4.6173 |
| (0.125, 0, 0.5) | 3.3406 | 3.3613 | 3.3642 | 4.4967 | 4.5122 | 4.7056 |
| (0.125, 0.5, 0.5) | 3.4453 | 3.4731 | 3.4782 | 4.5375 | 4.5539 | 4.6632 |
| (0.375, 0.167, 0) | 3.3173 | 3.3989 | 3.4038 | 4.4991 | 4.5515 | 4.6039 |
| (0.25, −0.333, −0.25) | 3.4008 | 3.4422 | 3.4747 | 4.5042 | 4.5619 | 4.6506 |
| (0.5, 0.167, −0.25) | 3.3168 | 3.3560 | 3.3681 | 4.5017 | 4.5517 | 4.5938 |
| (0.125, −0.167, 0.5) | 3.3570 | 3.3798 | 3.3951 | 4.5030 | 4.5223 | 4.6897 |
| (0.375, 0.167, 0.25) | 3.3255 | 3.3620 | 3.3654 | 4.5034 | 4.5513 | 4.6148 |
| (0.25, 0.333, 0.25) | 3.4010 | 3.4391 | 3.4724 | 4.5153 | 4.5456 | 4.6484 |
| (0.125, 0.167, 0.5) | 3.3575 | 3.3807 | 3.3943 | 4.5046 | 4.5185 | 4.6872 |
| (0, 0.333, 0.5) | 3.4219 | 3.4322 | 3.4518 | 4.5068 | 4.5223 | 4.6925 |
| (0.5, 0, 0.25) | 3.2857 | 3.3212 | 3.3488 | 4.5079 | 4.5539 | 4.6016 |
| (0.25, 0.5, 0.5) | 3.4453 | 3.4629 | 3.4677 | 4.5399 | 4.5569 | 4.6481 |
| (0.5, 0.5, 0.5) | 3.4330 | 3.4347 | 3.4386 | 4.5109 | 4.5248 | 4.6192 |
| (0.5, 0.333, 0.5) | 3.3842 | 3.3929 | 3.4027 | 4.5115 | 4.5279 | 4.6054 |
| (0.25, −0.167, −0.25) | 3.3558 | 3.3811 | 3.4124 | 4.5118 | 4.5616 | 4.6372 |
| (0.375, 0, 0) | 3.2831 | 3.3801 | 3.3931 | 4.5131 | 4.5552 | 4.5984 |
| (0.375, −0.333, 0.5) | 3.3858 | 3.4089 | 3.4220 | 4.5146 | 4.5464 | 4.6094 |
| (0.25, −0.167, 0) | 3.3411 | 3.4154 | 3.4605 | 4.5198 | 4.5648 | 4.6193 |
| (0.375, 0, −0.25) | 3.2796 | 3.3459 | 3.3614 | 4.5161 | 4.5619 | 4.6057 |
| (0.25, 0.167, 0) | 3.3383 | 3.4145 | 3.4596 | 4.5305 | 4.5493 | 4.6187 |
| (0.375, −0.167, 0.5) | 3.3170 | 3.3363 | 3.3505 | 4.5171 | 4.5563 | 4.6185 |
| (0.375, −0.167, 0.25) | 3.3188 | 3.3801 | 3.3830 | 4.5172 | 4.5531 | 4.6022 |
| (0.375, 0.167, −0.25) | 3.3147 | 3.3809 | 3.3819 | 4.5179 | 4.5509 | 4.5993 |
| (0.5, 0.167, 0.5) | 3.3251 | 3.3291 | 3.3321 | 4.5192 | 4.5423 | 4.6074 |
| (0.25, −0.167, 0.5) | 3.3252 | 3.3566 | 3.3780 | 4.5212 | 4.5546 | 4.6560 |
| (0.375, 0.5, 0.5) | 3.4396 | 3.4446 | 3.4497 | 4.5212 | 4.5361 | 4.6284 |
| (0.25, 0, −0.25) | 3.3022 | 3.3844 | 3.3960 | 4.5214 | 4.5594 | 4.6375 |
| (0.125, 0.333, 0.5) | 3.4090 | 3.4346 | 3.4546 | 4.5232 | 4.5388 | 4.6637 |
| (0.375, 0, 0.25) | 3.2814 | 3.3452 | 3.3611 | 4.5224 | 4.5529 | 4.6087 |
| (0.375, 0.333, 0.5) | 3.3844 | 3.4104 | 3.4152 | 4.5237 | 4.5333 | 4.6097 |
| (0.125, −0.333, 0.5) | 3.4136 | 3.4362 | 3.4511 | 4.5244 | 4.5408 | 4.6650 |
| (0.25, 0.167, 0.25) | 3.3535 | 3.3807 | 3.4103 | 4.5248 | 4.5439 | 4.6360 |
| (0.25, 0, 0) | 3.2964 | 3.4082 | 3.4395 | 4.5256 | 4.5664 | 4.6146 |
| (0.25, 0, 0.5) | 3.3088 | 3.3323 | 3.3354 | 4.5258 | 4.5441 | 4.6755 |
| (0.375, 0.167, 0.5) | 3.3193 | 3.3365 | 3.3471 | 4.5271 | 4.5423 | 4.6160 |
| (0.25, 0, 0.25) | 3.3041 | 3.3838 | 3.3952 | 4.5276 | 4.5515 | 4.6398 |
| (0.25, −0.333, 0.5) | 3.3993 | 3.4362 | 3.4377 | 4.5287 | 4.5615 | 4.6304 |
| (0.5, 0, 0.5) | 3.2774 | 3.2797 | 3.2804 | 4.5287 | 4.5509 | 4.6148 |
| (0.25, −0.167, 0.25) | 3.3277 | 3.4058 | 3.4262 | 4.5289 | 4.5600 | 4.6300 |
| (0.375, 0, 0.5) | 3.2862 | 3.2930 | 3.2972 | 4.5300 | 4.5502 | 4.6354 |
| (0.25, 0.167, 0.5) | 3.3264 | 3.3569 | 3.3762 | 4.5307 | 4.5412 | 4.6515 |
| (0.25, 0.167, −0.25) | 3.3258 | 3.4047 | 3.4266 | 4.5313 | 4.5540 | 4.6276 |
| (0.25, 0.333, 0.5) | 3.3962 | 3.4318 | 3.4404 | 4.5380 | 4.5463 | 4.6313 |

BoltzTraP2 returned 3.5583 eV for the valence band's top and 4.4180 eV for the conduction band's bottom. Their difference is a gap of 0.860 eV, against 0.277 eV in the run that relaxed the cell, which had rVV10 and other settings, and no Hubbard term. The gap is left as it is, with no hybrid's correction.

A series can swing between its points, so 40 further k-points beside the edges were calculated and kept out of the fit:

| k | V1 calculated | V1 fitted | C1 calculated | C1 fitted |
| --- | --- | --- | --- | --- |
| (0.009, −0.005, 0.011) | 3.5133 | 3.5133 | 4.4480 | 4.4480 |
| (0.006, 0.026, −0.028) | 3.5130 | 3.5135 | 4.4485 | 4.4483 |
| (−0.024, 0.016, 0.071) | 3.5083 | 3.5076 | 4.4493 | 4.4491 |
| (−0.044, 0.068, −0.057) | 3.5098 | 3.5121 | 4.4551 | 4.4546 |
| (0.009, 0.329, 0.011) | 3.5383 | 3.5381 | 4.4925 | 4.4925 |
| (0.006, 0.359, −0.028) | 3.5430 | 3.5439 | 4.5000 | 4.4999 |
| (−0.024, 0.349, 0.071) | 3.5358 | 3.5353 | 4.4958 | 4.4956 |
| (−0.044, 0.401, −0.057) | 3.5470 | 3.5487 | 4.5092 | 4.5091 |
| (0.009, 0.495, 0.011) | 3.5512 | 3.5513 | 4.5155 | 4.5155 |
| (0.006, −0.474, −0.028) | 3.5504 | 3.5505 | 4.5147 | 4.5146 |
| (−0.024, −0.484, 0.071) | 3.5495 | 3.5504 | 4.5158 | 4.5155 |
| (−0.044, −0.432, −0.057) | 3.5468 | 3.5469 | 4.5123 | 4.5120 |
| (0.134, 0.329, 0.011) | 3.5338 | 3.5335 | 4.5126 | 4.5122 |
| (0.131, 0.359, −0.028) | 3.5419 | 3.5427 | 4.5157 | 4.5146 |
| (0.101, 0.349, 0.071) | 3.5342 | 3.5334 | 4.5078 | 4.5080 |
| (0.081, 0.401, −0.057) | 3.5482 | 3.5499 | 4.5137 | 4.5131 |
| (0.134, 0.495, 0.011) | 3.5567 | 3.5567 | 4.5163 | 4.5163 |
| (0.131, −0.474, −0.028) | 3.5555 | 3.5557 | 4.5158 | 4.5157 |
| (0.101, −0.484, 0.071) | 3.5526 | 3.5534 | 4.5183 | 4.5180 |
| (0.081, −0.432, −0.057) | 3.5482 | 3.5485 | 4.5141 | 4.5137 |
| (0.259, 0.495, 0.011) | 3.5544 | 3.5545 | 4.4788 | 4.4788 |
| (0.256, −0.474, −0.028) | 3.5532 | 3.5535 | 4.4796 | 4.4795 |
| (0.226, −0.484, 0.071) | 3.5540 | 3.5548 | 4.4937 | 4.4936 |
| (0.206, −0.432, −0.057) | 3.5490 | 3.5493 | 4.4998 | 4.4996 |
| (0.384, 0.495, 0.011) | 3.5315 | 3.5314 | 4.4344 | 4.4344 |
| (0.381, −0.474, −0.028) | 3.5303 | 3.5304 | 4.4355 | 4.4352 |
| (0.351, −0.484, 0.071) | 3.5363 | 3.5374 | 4.4476 | 4.4472 |
| (0.331, −0.432, −0.057) | 3.5323 | 3.5330 | 4.4544 | 4.4541 |
| (−0.491, 0.329, 0.011) | 3.4492 | 3.4492 | 4.4404 | 4.4404 |
| (−0.493, 0.359, −0.028) | 3.4693 | 3.4697 | 4.4352 | 4.4351 |
| (0.476, 0.349, 0.071) | 3.4582 | 3.4573 | 4.4372 | 4.4361 |
| (0.456, 0.401, −0.057) | 3.4948 | 3.4954 | 4.4319 | 4.4308 |
| (−0.491, 0.495, 0.011) | 3.5108 | 3.5109 | 4.4181 | 4.4180 |
| (−0.493, −0.474, −0.028) | 3.5086 | 3.5090 | 4.4189 | 4.4186 |
| (0.476, −0.484, 0.071) | 3.5099 | 3.5109 | 4.4222 | 4.4215 |
| (0.456, −0.432, −0.057) | 3.5016 | 3.5019 | 4.4250 | 4.4242 |
| (−0.491, 0.495, 0.261) | 3.4860 | 3.4853 | 4.4545 | 4.4551 |
| (−0.493, −0.474, 0.222) | 3.4934 | 3.4943 | 4.4470 | 4.4462 |
| (0.476, −0.484, 0.321) | 3.4760 | 3.4709 | 4.4716 | 4.4757 |
| (0.456, −0.432, 0.193) | 3.4938 | 3.4945 | 4.4474 | 4.4469 |

Over all the bands, weighted by how near each level is to its edge, the root mean square miss is 1.3 meV. The series overshoots the calculated edges by 2 meV at most.

### Valleys and band edges

A valley is a minimum of a band's distance from the gap. Minima with a barrier of under 15 meV between them count as one valley, which is placed at a point of symmetry if it holds one, and its depth is that of its lowest point. These lie within 0.3 eV of their edge. Copies are those that symmetry makes, less any that are joined in that way, and more copies or bands hold more carriers at the same energy. Each band here holds one electron to a cell, since the two spins are counted apart.

| Carriers | k | Depth (eV) | Copies | Bands |
| --- | --- | --- | --- | --- |
| holes | (0, 0.5, 0) | 0.000 | 1 | 1 |
| holes | (0, 0.5, 0) | 0.067 | 1 | 1 |
| holes | (0, 0.5, 0) | 0.082 | 1 | 1 |
| holes | (0, 0.5, 0.5) | 0.116 | 1 | 1 |
| holes | (0.5, 0.5, 0) | 0.187 | 1 | 1 |
| holes | (0.5, 0.5, 0) | 0.212 | 1 | 1 |
| holes | (0.5, 0.5, 0.5) | 0.275 | 1 | 1 |
| holes | (0, 0.5, 0.5) | 0.287 | 1 | 1 |
| electrons | (0.5, 0.5, 0) | 0.000 | 1 | 1 |
| electrons | (0, 0, 0) | 0.030 | 1 | 1 |
| electrons | (0, 0, 0.5) | 0.069 | 1 | 1 |
| electrons | (0.5, 0.5, 0.5) | 0.107 | 1 | 1 |
| electrons | (0.5, 0, 0) | 0.174 | 1 | 1 |
| electrons | (0.5, 0, 0.5) | 0.201 | 1 | 1 |

The highest valence band is 0.28 eV wide among the calculated points, and the lowest conduction band 0.12 eV.

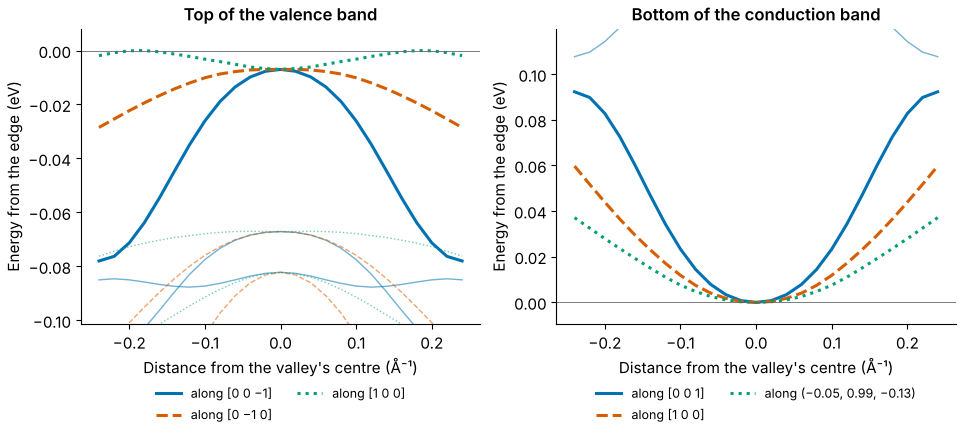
The interpolated bands of SrCoCu3O4 (S134) near each edge, in r²SCAN+U, along the three principal axes of that side's conductivity. Thick lines are the band at the edge, and thin ones any of the next three that come into view. The two panels have their own scales.

The band at the holes' edge, in eV from that edge, through k = (0, 0.5, 0):

| Distance (Å⁻¹) | Along [0 0 −1] | Along [0 −1 0] | Along [1 0 0] |
| --- | --- | --- | --- |
| −0.24 | −0.0780 | −0.0285 | −0.0019 |
| −0.22 | −0.0763 | −0.0254 | −0.0008 |
| −0.20 | −0.0713 | −0.0223 | −0.0001 |
| −0.18 | −0.0638 | −0.0194 | 0.0000 |
| −0.16 | −0.0546 | −0.0167 | −0.0005 |
| −0.14 | −0.0446 | −0.0142 | −0.0013 |
| −0.12 | −0.0348 | −0.0120 | −0.0022 |
| −0.10 | −0.0261 | −0.0101 | −0.0032 |
| −0.08 | −0.0189 | −0.0087 | −0.0041 |
| −0.06 | −0.0135 | −0.0078 | −0.0051 |
| −0.04 | −0.0098 | −0.0072 | −0.0061 |
| −0.02 | −0.0077 | −0.0070 | −0.0067 |
| 0.00 | −0.0070 | −0.0070 | −0.0070 |
| 0.02 | −0.0077 | −0.0070 | −0.0067 |
| 0.04 | −0.0098 | −0.0072 | −0.0061 |
| 0.06 | −0.0135 | −0.0078 | −0.0051 |
| 0.08 | −0.0189 | −0.0087 | −0.0041 |
| 0.10 | −0.0261 | −0.0101 | −0.0032 |
| 0.12 | −0.0348 | −0.0120 | −0.0022 |
| 0.14 | −0.0446 | −0.0142 | −0.0013 |
| 0.16 | −0.0546 | −0.0167 | −0.0005 |
| 0.18 | −0.0638 | −0.0194 | 0.0000 |
| 0.20 | −0.0713 | −0.0223 | −0.0001 |
| 0.22 | −0.0763 | −0.0254 | −0.0008 |
| 0.24 | −0.0780 | −0.0285 | −0.0019 |

Its rise is its mean move away from the gap at ±0.04 Å⁻¹, and a parabola has m/mₑ = 3.81 eV Å² × k² over that rise. These masses are the fitted series' at this one point, and the next section's average over all the warm carriers.

| Along | Rise (meV) | Mass (mₑ) |
| --- | --- | --- |
| [0 0 −1] | 2.80 | 2.2 |
| [0 −1 0] | 0.20 | flat |
| [1 0 0] | −0.90 | bends towards the gap |

The band at the electrons' edge, in eV from that edge, through k = (0.5, 0.5, 0):

| Distance (Å⁻¹) | Along [0 0 1] | Along [1 0 0] | Along (−0.05, 0.99, −0.13) |
| --- | --- | --- | --- |
| −0.24 | 0.0923 | 0.0597 | 0.0371 |
| −0.22 | 0.0898 | 0.0517 | 0.0325 |
| −0.20 | 0.0828 | 0.0439 | 0.0279 |
| −0.18 | 0.0725 | 0.0364 | 0.0235 |
| −0.16 | 0.0601 | 0.0294 | 0.0192 |
| −0.14 | 0.0469 | 0.0230 | 0.0150 |
| −0.12 | 0.0343 | 0.0171 | 0.0110 |
| −0.10 | 0.0233 | 0.0118 | 0.0075 |
| −0.08 | 0.0144 | 0.0074 | 0.0047 |
| −0.06 | 0.0078 | 0.0040 | 0.0025 |
| −0.04 | 0.0033 | 0.0017 | 0.0010 |
| −0.02 | 0.0007 | 0.0003 | 0.0002 |
| 0.00 | −0.0001 | −0.0001 | −0.0001 |
| 0.02 | 0.0007 | 0.0003 | 0.0002 |
| 0.04 | 0.0033 | 0.0017 | 0.0010 |
| 0.06 | 0.0078 | 0.0040 | 0.0025 |
| 0.08 | 0.0144 | 0.0074 | 0.0047 |
| 0.10 | 0.0233 | 0.0118 | 0.0075 |
| 0.12 | 0.0343 | 0.0171 | 0.0110 |
| 0.14 | 0.0469 | 0.0230 | 0.0150 |
| 0.16 | 0.0601 | 0.0294 | 0.0192 |
| 0.18 | 0.0725 | 0.0364 | 0.0235 |
| 0.20 | 0.0828 | 0.0439 | 0.0279 |
| 0.22 | 0.0898 | 0.0517 | 0.0325 |
| 0.24 | 0.0923 | 0.0597 | 0.0371 |

Its rises and masses are found in the same way. A rise that is smaller than the fit's miss gives only a rough mass.

| Along | Rise (meV) | Mass (mₑ) |
| --- | --- | --- |
| [0 0 1] | 3.40 | 1.8 |
| [1 0 0] | 1.80 | 3.4 |
| (−0.05, 0.99, −0.13) | 1.10 | 5.5 |

### Effective masses

The mass that counts for conduction averages over every valley and band that the carriers occupy. With one time τ between collisions, σ = ne²τ/m, so the calculated σ/τ and n give the tensor 1/m without any knowledge of τ.

For holes at 300 K, BoltzTraP2 returned these densities and conductivities, with σ/τ in 10¹⁶ S/(m s):

| Fermi level into the band (eV) | Holes per cm³ | xx | xy | xz | yy | yz | zz |
| --- | --- | --- | --- | --- | --- | --- | --- |
| −0.250 | 1.28×10¹⁶ | 0.0030 | 0.0000 | 0.0001 | 0.0076 | −0.0011 | 0.0167 |
| −0.230 | 2.77×10¹⁶ | 0.0064 | 0.0000 | 0.0002 | 0.0166 | −0.0024 | 0.0362 |
| −0.210 | 6.01×10¹⁶ | 0.0140 | 0.0000 | 0.0005 | 0.0359 | −0.0053 | 0.0784 |
| −0.190 | 1.30×10¹⁷ | 0.0302 | −0.0001 | 0.0011 | 0.0778 | −0.0114 | 0.1700 |
| −0.170 | 2.82×10¹⁷ | 0.0655 | −0.0002 | 0.0023 | 0.1685 | −0.0247 | 0.3684 |
| −0.150 | 6.12×10¹⁷ | 0.1420 | −0.0004 | 0.0050 | 0.3650 | −0.0534 | 0.7979 |
| −0.130 | 1.32×10¹⁸ | 0.3074 | −0.0010 | 0.0109 | 0.7901 | −0.1155 | 1.7270 |
| −0.110 | 2.86×10¹⁸ | 0.6645 | −0.0021 | 0.0235 | 1.7076 | −0.2488 | 3.7313 |
| −0.090 | 6.17×10¹⁸ | 1.4322 | −0.0044 | 0.0505 | 3.6782 | −0.5326 | 8.0319 |
| −0.070 | 1.32×10¹⁹ | 3.0667 | −0.0093 | 0.1073 | 7.8664 | −1.1240 | 17.1532 |
| −0.050 | 2.80×10¹⁹ | 6.4799 | −0.0191 | 0.2227 | 16.5821 | −2.3039 | 36.0457 |
| −0.030 | 5.77×10¹⁹ | 13.3462 | −0.0373 | 0.4422 | 34.0039 | −4.4614 | 73.4094 |

Between those rows, the 1.0×10¹⁷ holes per cm³ of a net doping of 10¹⁷ have this σ/τ, in the same unit:

```
    0.023206    -0.000072     0.000825
   -0.000072     0.059658    -0.008737
    0.000825    -0.008737     0.130428
```

Dividing by ne²/mₑ = 0.2818, also in that unit, gives 1/m in 1/mₑ:

```
    0.08235    -0.00026     0.00293
   -0.00026     0.21171    -0.03101
    0.00293    -0.03101     0.46285
```

Its principal masses are 2.1 along [0 0 1], 4.8 along [0 1 0] and 12 along [1 0 0]. The conductivity mass of grains side by side is their harmonic mean, 3.96 mₑ. The Fermi level lies 0.197 eV from the edge, inside the gap, where one parabolic band of free electrons would hold 1.24×10¹⁶ per cm³. The density-of-states mass is therefore (1.00×10¹⁷/1.24×10¹⁶)^(2/3) = 4.03 mₑ.

With four different tenths of the k-points left out of the fit, though never the two at the edges, the conductivity mass is 3.929, 3.953, 3.918 and 3.954. Its largest change, 0.045 mₑ, is taken as the error from the sampling.

For electrons at 300 K, BoltzTraP2 returned these densities and conductivities, with σ/τ in 10¹⁶ S/(m s):

| Fermi level into the band (eV) | Electrons per cm³ | xx | xy | xz | yy | yz | zz |
| --- | --- | --- | --- | --- | --- | --- | --- |
| −0.240 | 1.40×10¹⁶ | 0.0078 | 0.0002 | −0.0001 | 0.0031 | 0.0009 | 0.0096 |
| −0.220 | 3.03×10¹⁶ | 0.0168 | 0.0005 | −0.0003 | 0.0067 | 0.0019 | 0.0208 |
| −0.200 | 6.57×10¹⁶ | 0.0365 | 0.0011 | −0.0006 | 0.0145 | 0.0042 | 0.0450 |
| −0.180 | 1.42×10¹⁷ | 0.0791 | 0.0024 | −0.0013 | 0.0315 | 0.0091 | 0.0975 |
| −0.160 | 3.09×10¹⁷ | 0.1713 | 0.0052 | −0.0029 | 0.0683 | 0.0196 | 0.2113 |
| −0.140 | 6.68×10¹⁷ | 0.3711 | 0.0112 | −0.0062 | 0.1479 | 0.0425 | 0.4576 |
| −0.120 | 1.45×10¹⁸ | 0.8031 | 0.0243 | −0.0134 | 0.3200 | 0.0920 | 0.9897 |
| −0.100 | 3.13×10¹⁸ | 1.7345 | 0.0525 | −0.0290 | 0.6904 | 0.1983 | 2.1356 |
| −0.080 | 6.75×10¹⁸ | 3.7308 | 0.1131 | −0.0621 | 1.4817 | 0.4250 | 4.5841 |
| −0.060 | 1.45×10¹⁹ | 7.9556 | 0.2424 | −0.1314 | 3.1448 | 0.8998 | 9.7336 |
| −0.040 | 3.07×10¹⁹ | 16.6708 | 0.5130 | −0.2708 | 6.5277 | 1.8582 | 20.2212 |
| −0.020 | 6.38×10¹⁹ | 33.7926 | 1.0595 | −0.5320 | 12.9982 | 3.6652 | 40.3280 |

Between those rows, the 1.0×10¹⁷ electrons per cm³ of a net doping of 10¹⁷ have this σ/τ, in the same unit:

```
    0.055546     0.001677    -0.000931
    0.001677     0.022152     0.006368
   -0.000931     0.006368     0.068508
```

Dividing by ne²/mₑ = 0.2818, also in that unit, gives 1/m in 1/mₑ:

```
    0.19711     0.00595    -0.00330
    0.00595     0.07861     0.02260
   -0.00330     0.02260     0.24312
```

Its principal masses are 4.1 along [0 0 1], 5.1 along [1 0 0] and 13 along (−0.05, 0.99, −0.13). The conductivity mass of grains side by side is their harmonic mean, 5.78 mₑ. The Fermi level lies 0.189 eV from the edge, inside the gap, where one parabolic band of free electrons would hold 1.69×10¹⁶ per cm³. The density-of-states mass is therefore (1.00×10¹⁷/1.69×10¹⁶)^(2/3) = 3.27 mₑ.

With four different tenths of the k-points left out of the fit, though never the two at the edges, the conductivity mass is 5.818, 5.781, 5.786 and 5.789. Its largest change, 0.036 mₑ, is taken as the error from the sampling. BoltzTraP2's four fits and sums, for both carriers, took 31 s on 4 CPUs (AMD EPYC).

Hotter carriers reach further from the edge, where a band is no longer a parabola and other valleys begin:

| Carriers | T (K) | Lightest | Middle | Heaviest | Conductivity mass | Density-of-states mass |
| --- | --- | --- | --- | --- | --- | --- |
| holes | 300 | 2.14 | 4.81 | 12.1 | 3.96 | 4.03 |
| holes | 600 | 4.12 | 6.04 | 17.7 | 6.45 | 4.68 |
| holes | 900 | 6.46 | 7.72 | 23.9 | 9.19 | 5.00 |
| electrons | 300 | 4.06 | 5.07 | 13.3 | 5.78 | 3.27 |
| electrons | 600 | 10.1 | 11.6 | over 30 | 14.0 | 4.31 |
| electrons | 900 | 16.8 | 18.4 | over 30 | 23.0 | 4.50 |

### The undoped crystal

A band holds carriers as N = 2(m kT/2πħ²)^(3/2) levels at its edge would, with m the density-of-states mass above. Heat then excites nᵢ = √(N_c N_v) exp(−E_g/2kT) of each kind. The gap is 0.860 eV, as these bands have it, and is kept at its value for atoms at rest.

| T (K) | N_c (per cm³) | N_v (per cm³) | E_g/2kT | nᵢ (per cm³) | Fermi level above the valence top (eV) |
| --- | --- | --- | --- | --- | --- |
| 300 | 1.49×10²⁰ | 2.03×10²⁰ | 16.63 | 1.04×10¹³ | 0.434 |
| 600 | 6.34×10²⁰ | 7.19×10²⁰ | 8.31 | 1.66×10¹⁷ | 0.433 |
| 900 | 1.25×10²¹ | 1.46×10²¹ | 5.54 | 5.28×10¹⁸ | 0.436 |

### Limits

A mass's error bar is its largest change when a tenth of the k-points is left out of the fit. That covers the sampling alone, and not the functional or the model. Two of the holes' bands meet within 0.1 eV of the edge. The series rounds such a crossing, which can move the mass by more than its error bar. Any open shell's filling is the one in which the run settled, and wasn't compared with others. No Boltzmann mobility is given. Moments that heat has disordered would scatter the carriers and change their bands, which this calculation leaves out. Whether the crystal can be doped is a question for its defects.

## Thermoelectric transport in SrCoCu3O4 (S134)

The bands are VASP's, in r²SCAN, with a Hubbard U where the polymorph has one.

The values are those of state S134, which stands for the polymorph. The bands, and any rates of scattering, are those of the calculation of the carriers.

### From the bands alone

The Seebeck coefficient S is the mean entropy that a carrier takes with it, over its charge. It depends on how the time between collisions changes with energy, and not on its size, so with few carriers, all of one kind, the bands nearly settle it. Rigid bands are filled to each doping. Two simple models show how much it hangs on the scattering: one time for all carriers, and a rate in proportion to the density of states, as sound waves give. σ/τ is the conductivity for each second of that one time. A mean S is tr(σS)/tr σ, in which each direction counts by its conductivity, so off-diagonal terms can put it outside the three entries shown. The second model's rate can turn the sign of S, which is that model's doing and no prediction. Where heat excites about as many carriers as the doping gives, electrons and holes cancel in S, which then hangs on the gap and on the ratio of their times.

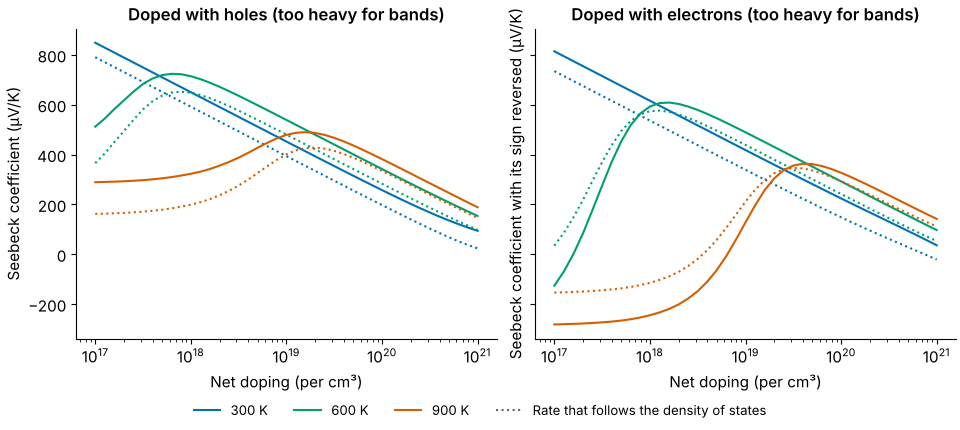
The Seebeck coefficient of SrCoCu3O4 (S134) from its bands alone, for grains side by side. Solid lines give every carrier the same time between collisions, and dotted ones a rate of scattering in proportion to the density of states. Where the carriers are too heavy for bands, the values are only formal.

With holes, which are too heavy for band transport, so that these are formal values, BoltzTraP2's sums give the following, with S in μV/K:

| T (K) | Net doping per cm³ | Fermi level into the band (eV) | S xx | S yy | S zz | Mean S | Mean S in the second model | σ/τ (S/(m s)) |
| --- | --- | --- | --- | --- | --- | --- | --- | --- |
| 300 | 10¹⁷ | −0.197 | +867 | +873 | +836 | +849 | +790 | 7.11×10¹⁴ |
| 300 | 3×10¹⁷ | −0.168 | +772 | +779 | +741 | +754 | +696 | 2.13×10¹⁵ |
| 300 | 10¹⁸ | −0.137 | +669 | +675 | +637 | +650 | +592 | 7.11×10¹⁵ |
| 300 | 3×10¹⁸ | −0.109 | +574 | +580 | +543 | +556 | +497 | 2.13×10¹⁶ |
| 300 | 10¹⁹ | −0.077 | +470 | +477 | +439 | +452 | +394 | 7.09×10¹⁶ |
| 300 | 3×10¹⁹ | −0.048 | +376 | +384 | +345 | +358 | +300 | 2.11×10¹⁷ |
| 300 | 10²⁰ | −0.014 | +275 | +286 | +242 | +258 | +198 | 6.87×10¹⁷ |
| 300 | 3×10²⁰ | +0.022 | +186 | +206 | +152 | +171 | +108 | 1.91×10¹⁸ |
| 300 | 10²¹ | +0.073 | +100 | +134 | +65 | +94 | +24 | 4.95×10¹⁸ |
| 600 | 10¹⁷ | −0.418 | +73 | +734 | +530 | +512 | +366 | 1.22×10¹⁵ |
| 600 | 3×10¹⁷ | −0.391 | +426 | +790 | +673 | +677 | +573 | 1.78×10¹⁵ |
| 600 | 10¹⁸ | −0.339 | +678 | +756 | +695 | +714 | +648 | 4.54×10¹⁵ |
| 600 | 3×10¹⁸ | −0.283 | +644 | +670 | +619 | +640 | +580 | 1.31×10¹⁶ |
| 600 | 10¹⁹ | −0.221 | +548 | +568 | +517 | +539 | +480 | 4.36×10¹⁶ |
| 600 | 3×10¹⁹ | −0.164 | +455 | +474 | +423 | +445 | +386 | 1.30×10¹⁷ |
| 600 | 10²⁰ | −0.100 | +352 | +371 | +320 | +342 | +283 | 4.26×10¹⁷ |
| 600 | 3×10²⁰ | −0.039 | +259 | +278 | +227 | +250 | +191 | 1.22×10¹⁸ |
| 600 | 10²¹ | +0.035 | +161 | +178 | +131 | +154 | +98 | 3.49×10¹⁸ |
| 900 | 10¹⁷ | −0.435 | −49 | +506 | +292 | +289 | +162 | 2.28×10¹⁶ |
| 900 | 3×10¹⁷ | −0.434 | −38 | +509 | +299 | +297 | +170 | 2.30×10¹⁶ |
| 900 | 10¹⁸ | −0.429 | −3 | +520 | +323 | +323 | +199 | 2.37×10¹⁶ |
| 900 | 3×10¹⁸ | −0.414 | +96 | +539 | +380 | +383 | +270 | 2.63×10¹⁶ |
| 900 | 10¹⁹ | −0.370 | +338 | +549 | +467 | +479 | +401 | 4.03×10¹⁶ |
| 900 | 3×10¹⁹ | −0.298 | +455 | +495 | +453 | +470 | +417 | 9.54×10¹⁶ |
| 900 | 10²⁰ | −0.206 | +395 | +398 | +364 | +382 | +335 | 3.03×10¹⁷ |
| 900 | 3×10²⁰ | −0.118 | +306 | +304 | +272 | +289 | +244 | 8.79×10¹⁷ |
| 900 | 10²¹ | −0.014 | +207 | +200 | +172 | +189 | +146 | 2.65×10¹⁸ |

With four different tenths of the k-points left out of the fit, the mean S at 300 K and 10¹⁹ holes per cm³ is +452.3, +452.0, +450.7 and +450.9.

With electrons, which are too heavy for band transport, so that these are formal values, BoltzTraP2's sums give the following, with S in μV/K:

| T (K) | Net doping per cm³ | Fermi level into the band (eV) | S xx | S yy | S zz | Mean S | Mean S in the second model | σ/τ (S/(m s)) |
| --- | --- | --- | --- | --- | --- | --- | --- | --- |
| 300 | 10¹⁷ | −0.189 | −826 | −803 | −809 | −814 | −735 | 4.87×10¹⁴ |
| 300 | 3×10¹⁷ | −0.160 | −732 | −708 | −714 | −720 | −640 | 1.46×10¹⁵ |
| 300 | 10¹⁸ | −0.129 | −628 | −605 | −610 | −616 | −536 | 4.87×10¹⁵ |
| 300 | 3×10¹⁸ | −0.101 | −533 | −510 | −516 | −521 | −442 | 1.46×10¹⁶ |
| 300 | 10¹⁹ | −0.069 | −430 | −407 | −412 | −418 | −339 | 4.82×10¹⁶ |
| 300 | 3×10¹⁹ | −0.040 | −336 | −314 | −319 | −325 | −246 | 1.42×10¹⁷ |
| 300 | 10²⁰ | −0.007 | −234 | −213 | −220 | −224 | −148 | 4.39×10¹⁷ |
| 300 | 3×10²⁰ | +0.027 | −141 | −125 | −134 | −135 | −66 | 1.09×10¹⁸ |
| 300 | 10²¹ | +0.074 | −32 | −26 | −43 | −36 | +21 | 2.11×10¹⁸ |
| 600 | 10¹⁷ | −0.411 | −359 | +514 | +172 | +126 | −34 | 9.89×10¹⁴ |
| 600 | 3×10¹⁷ | −0.385 | −577 | +158 | −206 | −253 | −352 | 1.08×10¹⁵ |
| 600 | 10¹⁸ | −0.332 | −661 | −451 | −578 | −593 | −574 | 2.19×10¹⁵ |
| 600 | 3×10¹⁸ | −0.277 | −595 | −556 | −579 | −582 | −535 | 6.11×10¹⁵ |
| 600 | 10¹⁹ | −0.214 | −495 | −479 | −488 | −489 | −439 | 2.01×10¹⁶ |
| 600 | 3×10¹⁹ | −0.157 | −400 | −387 | −394 | −396 | −345 | 5.96×10¹⁶ |
| 600 | 10²⁰ | −0.094 | −297 | −284 | −291 | −292 | −242 | 1.92×10¹⁷ |
| 600 | 3×10²⁰ | −0.033 | −202 | −190 | −197 | −198 | −149 | 5.20×10¹⁷ |
| 600 | 10²¹ | +0.042 | −101 | −89 | −96 | −97 | −53 | 1.26×10¹⁸ |
| 900 | 10¹⁷ | −0.423 | −58 | +503 | +284 | +281 | +154 | 2.26×10¹⁶ |
| 900 | 3×10¹⁷ | −0.421 | −68 | +500 | +277 | +274 | +145 | 2.24×10¹⁶ |
| 900 | 10¹⁸ | −0.416 | −102 | +487 | +249 | +244 | +114 | 2.19×10¹⁶ |
| 900 | 3×10¹⁸ | −0.402 | −191 | +440 | +164 | +155 | +26 | 2.08×10¹⁶ |
| 900 | 10¹⁹ | −0.358 | −369 | +207 | −113 | −128 | −211 | 2.20×10¹⁶ |
| 900 | 3×10¹⁹ | −0.286 | −419 | −206 | −342 | −353 | −346 | 4.04×10¹⁶ |
| 900 | 10²⁰ | −0.194 | −343 | −303 | −319 | −327 | −293 | 1.20×10¹⁷ |
| 900 | 3×10²⁰ | −0.105 | −253 | −232 | −233 | −241 | −206 | 3.36×10¹⁷ |
| 900 | 10²¹ | +0.002 | −156 | −135 | −131 | −142 | −112 | 9.09×10¹⁷ |

With four different tenths of the k-points left out of the fit, the mean S at 300 K and 10¹⁹ electrons per cm³ is −416.4, −417.1, −416.8 and −416.7.

### Limits

The error bar on a Seebeck coefficient from the bands alone is its largest change when a tenth of the k-points is left out of the fit. That covers the sampling alone, and not the functional or the model. Two of the holes' bands meet within 0.1 eV of the edge. The series rounds such a crossing, which can move the mass by more than its error bar. U − J is 4 eV on Co d, as fixed by matching half of HSE06's gap in this compound. The moments were started parallel, as in the lowest of the calculated orders, though those were compared in another arrangement of the atoms, and the cell ended with 16.0 μB. That state is kept at every temperature. That parts the two spins' edges by 65 meV for holes and 855 meV for electrons. Once heat disorders the moments both spins would count alike, which can double a band's effective density of states and add up to (k/e) ln 2 to the size of its Seebeck coefficient. Any open shell's filling is the one in which the run settled, and wasn't compared with others. No power factor is given. Moments that heat has disordered would scatter the carriers and change their bands, which this calculation leaves out. The holes are so heavy that they may hop, and the Seebeck coefficient of a band then doesn't apply. The electrons are so heavy that they may hop, and the Seebeck coefficient of a band then doesn't apply. The bands are taken as rigid, and as they are at 0 K. Whether the crystal can be doped so far, or survives these temperatures, isn't decided here.

## Molecular dynamics of SrCoCu3O4, polymorph S134

Classical molecular dynamics in a learned interatomic potential, by velocity Verlet with stochastic rescaling of the velocities and of the cell, which sample the constant-temperature, constant-pressure ensemble. It asks whether the structure survives heat, where it melts, and how its atoms move. The nuclei are classical, which overstates the heat capacity and the expansion of light or stiffly bound atoms near room temperature, and understates their motion. The potential has no explicit electrons or spins. The runs last tens of picoseconds in small boxes, so surviving them shows that nothing happens quickly, and says nothing of slow decomposition.

### The box

Relaxed again in the learned potential, the cell has 36 atoms, with a = 6.269, b = 6.391 and c = 13.153 Å, α = 91.0°, β = 90.0° and γ = 90.0°. Its volume is 14.636 Å³ per atom, 2.3% more than in r²SCAN+rVV10. This is the smallest cell with its shortest edges, and all directions below refer to it.

| Atom | Element | x | y | z |
| --- | --- | --- | --- | --- |
| 1 | O | 0.9787 | 0.6730 | 0.8661 |
| 2 | O | 0.6866 | 0.9499 | 0.1543 |
| 3 | O | 0.5242 | 0.8762 | 0.4710 |
| 4 | O | 0.0700 | 0.3544 | 0.5492 |
| 5 | O | 0.2686 | 0.3136 | 0.8685 |
| 6 | O | 0.3134 | 0.9499 | 0.6543 |
| 7 | O | 0.5147 | 0.5274 | 0.1416 |
| 8 | O | 0.7314 | 0.3136 | 0.3685 |
| 9 | O | 0.0213 | 0.6730 | 0.3661 |
| 10 | O | 0.8274 | 0.8766 | 0.6509 |
| 11 | O | 0.4758 | 0.8762 | 0.9710 |
| 12 | O | 0.9300 | 0.3544 | 0.0492 |
| 13 | O | 0.2385 | 0.2773 | 0.3526 |
| 14 | O | 0.1726 | 0.8766 | 0.1509 |
| 15 | O | 0.4853 | 0.5274 | 0.6416 |
| 16 | O | 0.7615 | 0.2773 | 0.8526 |
| 17 | Co | 0.4500 | 0.8004 | 0.1116 |
| 18 | Co | 0.0125 | 0.3879 | 0.9176 |
| 19 | Co | 0.5500 | 0.8004 | 0.6116 |
| 20 | Co | 0.9875 | 0.3879 | 0.4176 |
| 21 | Cu | 0.7794 | 0.7962 | 0.4167 |
| 22 | Cu | 0.7089 | 0.1177 | 0.2667 |
| 23 | Cu | 0.2911 | 0.1177 | 0.7667 |
| 24 | Cu | 0.3844 | 0.4180 | 0.2524 |
| 25 | Cu | 0.2206 | 0.7962 | 0.9167 |
| 26 | Cu | 0.9625 | 0.1054 | 0.5930 |
| 27 | Cu | 0.7227 | 0.7752 | 0.9127 |
| 28 | Cu | 0.7956 | 0.0549 | 0.7637 |
| 29 | Cu | 0.2044 | 0.0549 | 0.2637 |
| 30 | Cu | 0.6156 | 0.4180 | 0.7524 |
| 31 | Cu | 0.2773 | 0.7752 | 0.4127 |
| 32 | Cu | 0.0375 | 0.1054 | 0.0930 |
| 33 | Sr | 0.5438 | 0.2523 | 0.0070 |
| 34 | Sr | 0.1042 | 0.6151 | 0.6885 |
| 35 | Sr | 0.4562 | 0.2523 | 0.5070 |
| 36 | Sr | 0.8958 | 0.6151 | 0.1885 |

It was repeated 3×2×1 times, which gives 216 atoms and a box 12.8 Å wide at its narrowest. The time step was 2 fs, set by the lightest atom.

### Heating until it flows

Three independent runs began at 100 K and were heated at 20 K/ps at zero pressure, with the cell free to change size and shape. The first run's table has every element. Each row is a mean over 2 ps. An element's order is the projection of its 20 strongest Bragg amplitudes on those of the crystal at rest, Re Σ F(hkl) F₀(hkl)* / Σ |F₀(hkl)|². Vibration lowers it gently, and melting takes it to 0. Its move is the mean squared shift, in Å², of its atoms' mean positions since two rows before. The order counts as lost from where its mean over the atoms stays under 0.25, which sliding layers or turning groups can bring about too. The box flows from where every element's move stays over 1.5 Å².

| T (K) | Enthalpy (meV/atom) | V (Å³/atom) | O order | Co order | Cu order | Sr order | Mean order | O move | Co move | Cu move | Sr move |
| --- | --- | --- | --- | --- | --- | --- | --- | --- | --- | --- | --- |
| 120 | 0.0 | 14.720 | 0.98 | 0.99 | 0.99 | 0.99 | 0.99 | 0.00 | 0.00 | 0.00 | 0.00 |
| 160 | 9.7 | 14.672 | 0.97 | 0.99 | 0.97 | 0.98 | 0.97 | 0.00 | 0.00 | 0.00 | 0.00 |
| 200 | 21.2 | 14.708 | 0.97 | 0.99 | 0.97 | 0.98 | 0.97 | 0.00 | 0.00 | 0.00 | 0.00 |
| 240 | 31.4 | 14.741 | 0.96 | 0.99 | 0.97 | 0.98 | 0.97 | 0.00 | 0.00 | 0.00 | 0.00 |
| 280 | 42.5 | 14.685 | 0.94 | 0.98 | 0.95 | 0.97 | 0.95 | 0.00 | 0.00 | 0.00 | 0.00 |
| 320 | 53.3 | 14.776 | 0.95 | 0.98 | 0.96 | 0.97 | 0.96 | 0.00 | 0.00 | 0.00 | 0.00 |
| 360 | 63.4 | 14.730 | 0.93 | 0.98 | 0.94 | 0.96 | 0.94 | 0.00 | 0.00 | 0.00 | 0.00 |
| 400 | 75.3 | 14.716 | 0.91 | 0.97 | 0.93 | 0.95 | 0.93 | 0.01 | 0.00 | 0.00 | 0.00 |
| 440 | 82.0 | 14.703 | 0.91 | 0.97 | 0.92 | 0.95 | 0.92 | 0.00 | 0.00 | 0.00 | 0.00 |
| 480 | 99.5 | 14.704 | 0.90 | 0.96 | 0.92 | 0.95 | 0.92 | 0.00 | 0.00 | 0.00 | 0.00 |
| 520 | 103.7 | 14.730 | 0.90 | 0.97 | 0.92 | 0.95 | 0.92 | 0.00 | 0.00 | 0.00 | 0.00 |
| 560 | 122.2 | 14.755 | 0.88 | 0.96 | 0.90 | 0.94 | 0.90 | 0.00 | 0.00 | 0.00 | 0.00 |
| 600 | 132.0 | 14.855 | 0.91 | 0.97 | 0.91 | 0.94 | 0.92 | 0.01 | 0.00 | 0.01 | 0.01 |
| 640 | 138.1 | 14.850 | 0.89 | 0.96 | 0.91 | 0.94 | 0.91 | 0.00 | 0.00 | 0.00 | 0.00 |
| 680 | 146.5 | 14.879 | 0.89 | 0.96 | 0.91 | 0.94 | 0.91 | 0.01 | 0.00 | 0.01 | 0.01 |
| 720 | 154.4 | 14.791 | 0.87 | 0.96 | 0.89 | 0.92 | 0.89 | 0.01 | 0.00 | 0.01 | 0.01 |
| 760 | 169.2 | 14.806 | 0.85 | 0.95 | 0.88 | 0.93 | 0.88 | 0.01 | 0.00 | 0.01 | 0.01 |
| 800 | 185.7 | 14.760 | 0.84 | 0.95 | 0.88 | 0.92 | 0.88 | 0.01 | 0.00 | 0.01 | 0.01 |
| 840 | 202.5 | 14.696 | 0.80 | 0.93 | 0.85 | 0.90 | 0.84 | 0.05 | 0.01 | 0.03 | 0.02 |
| 880 | 211.8 | 14.618 | 0.76 | 0.96 | 0.90 | 0.88 | 0.84 | 0.28 | 0.05 | 0.17 | 0.20 |
| 920 | 218.0 | 14.621 | 0.76 | 0.96 | 0.91 | 0.86 | 0.84 | 0.12 | 0.04 | 0.12 | 0.16 |
| 960 | 238.9 | 14.668 | 0.71 | 0.94 | 0.87 | 0.87 | 0.81 | 0.02 | 0.01 | 0.01 | 0.01 |
| 1000 | 243.0 | 14.819 | 0.77 | 0.95 | 0.87 | 0.85 | 0.83 | 0.02 | 0.01 | 0.03 | 0.01 |
| 1040 | 253.8 | 14.575 | 0.69 | 0.94 | 0.85 | 0.86 | 0.79 | 0.03 | 0.01 | 0.03 | 0.01 |
| 1080 | 267.2 | 14.711 | 0.73 | 0.94 | 0.85 | 0.86 | 0.81 | 0.03 | 0.01 | 0.04 | 0.03 |
| 1120 | 280.2 | 14.654 | 0.69 | 0.93 | 0.81 | 0.85 | 0.78 | 0.04 | 0.01 | 0.03 | 0.02 |
| 1160 | 291.9 | 14.581 | 0.63 | 0.90 | 0.77 | 0.85 | 0.73 | 0.05 | 0.02 | 0.05 | 0.03 |
| 1200 | 304.4 | 14.630 | 0.66 | 0.92 | 0.81 | 0.87 | 0.76 | 0.03 | 0.01 | 0.03 | 0.02 |
| 1240 | 312.9 | 14.793 | 0.65 | 0.92 | 0.79 | 0.86 | 0.75 | 0.07 | 0.02 | 0.11 | 0.03 |
| 1280 | 347.5 | 14.772 | 0.61 | 0.91 | 0.77 | 0.82 | 0.72 | 0.07 | 0.03 | 0.05 | 0.04 |
| 1320 | 338.6 | 14.745 | 0.62 | 0.90 | 0.73 | 0.83 | 0.71 | 0.07 | 0.03 | 0.10 | 0.03 |
| 1360 | 355.9 | 14.864 | 0.58 | 0.88 | 0.71 | 0.79 | 0.68 | 0.14 | 0.04 | 0.20 | 0.06 |
| 1400 | 371.7 | 14.797 | 0.64 | 0.91 | 0.76 | 0.82 | 0.73 | 0.06 | 0.03 | 0.08 | 0.03 |
| 1440 | 371.7 | 14.924 | 0.59 | 0.87 | 0.70 | 0.81 | 0.68 | 0.16 | 0.09 | 0.51 | 0.08 |
| 1480 | 404.4 | 15.174 | 0.54 | 0.82 | 0.63 | 0.75 | 0.62 | 0.31 | 0.86 | 0.76 | 0.10 |
| 1520 | 455.9 | 15.113 | 0.47 | 0.78 | 0.52 | 0.73 | 0.55 | 0.78 | 0.62 | 0.45 | 0.14 |
| 1560 | 470.9 | 15.226 | 0.31 | 0.68 | 0.37 | 0.66 | 0.41 | 1.00 | 0.29 | 1.08 | 0.29 |
| 1600 | 513.6 | 15.367 | 0.18 | 0.60 | 0.26 | 0.55 | 0.29 | 1.69 | 0.40 | 1.61 | 0.63 |
| 1640 | 541.5 | 15.122 | 0.07 | 0.34 | 0.10 | 0.26 | 0.13 | 3.76 | 1.72 | 4.32 | 2.13 |
| 1680 | 567.8 | 15.343 | 0.01 | 0.19 | 0.04 | 0.16 | 0.06 | 5.54 | 4.14 | 6.76 | 3.89 |
| 1720 | 607.2 | 15.870 | 0.02 | 0.04 | 0.02 | 0.07 | 0.03 | 6.71 | 5.73 | 7.45 | 4.42 |
| 1760 | 596.8 | 15.346 | -0.03 | 0.02 | 0.01 | 0.00 | -0.01 | 6.74 | 5.72 | 8.41 | 3.80 |
| 1800 | 582.6 | 15.268 | -0.01 | -0.01 | -0.01 | 0.01 | -0.01 | 7.32 | 6.78 | 10.34 | 5.77 |
| 1840 | 603.4 | 15.391 | 0.01 | -0.02 | -0.02 | -0.02 | -0.01 | 5.63 | 4.91 | 9.63 | 6.55 |

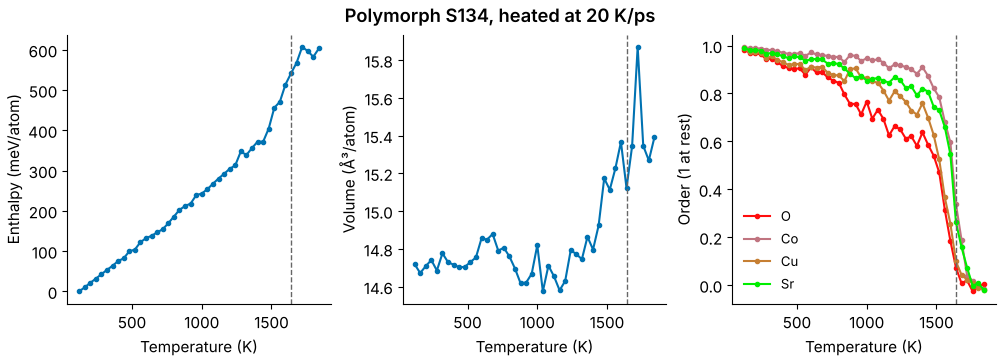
The enthalpy (from the first point), volume and each element's order as polymorph S134 is heated at 20 K/ps in the learned potential. The dashed line, at 1640 K, is where the order's mean over the atoms falls under 0.25 for good.

Heated at 20 K/ps, the crystal lost its order at about 1640 K and flowed from there. A perfect crystal with no surface superheats at this rate, so it would melt below where it flowed.

Another run, with the order's mean over the atoms, and the least move among the elements:

| T (K) | Enthalpy (meV/atom) | V (Å³/atom) | Mean order | Move |
| --- | --- | --- | --- | --- |
| 120 | 0.0 | 14.676 | 0.98 | 0.00 |
| 160 | 9.0 | 14.662 | 0.97 | 0.00 |
| 200 | 19.6 | 14.711 | 0.97 | 0.00 |
| 240 | 30.5 | 14.768 | 0.97 | 0.00 |
| 280 | 42.6 | 14.687 | 0.95 | 0.00 |
| 320 | 51.6 | 14.734 | 0.94 | 0.00 |
| 360 | 61.8 | 14.675 | 0.94 | 0.00 |
| 400 | 77.7 | 14.796 | 0.93 | 0.00 |
| 440 | 85.8 | 14.796 | 0.93 | 0.00 |
| 480 | 90.0 | 14.790 | 0.93 | 0.00 |
| 520 | 103.3 | 14.825 | 0.93 | 0.00 |
| 560 | 126.2 | 14.913 | 0.91 | 0.00 |
| 600 | 132.7 | 14.893 | 0.91 | 0.00 |
| 640 | 135.7 | 14.848 | 0.91 | 0.00 |
| 680 | 148.8 | 14.769 | 0.89 | 0.00 |
| 720 | 157.6 | 14.795 | 0.89 | 0.03 |
| 760 | 171.3 | 14.832 | 0.88 | 0.04 |
| 800 | 178.8 | 14.713 | 0.86 | 0.02 |
| 840 | 180.9 | 14.809 | 0.88 | 0.00 |
| 880 | 206.7 | 14.839 | 0.87 | 0.00 |
| 920 | 225.9 | 14.815 | 0.81 | 0.01 |
| 960 | 221.1 | 14.645 | 0.82 | 0.01 |
| 1000 | 231.9 | 14.641 | 0.80 | 0.01 |
| 1040 | 251.4 | 14.656 | 0.79 | 0.00 |
| 1080 | 255.1 | 14.718 | 0.77 | 0.02 |
| 1120 | 286.2 | 14.864 | 0.77 | 0.02 |
| 1160 | 299.8 | 14.805 | 0.76 | 0.04 |
| 1200 | 318.0 | 14.855 | 0.76 | 0.02 |
| 1240 | 312.1 | 14.834 | 0.73 | 0.04 |
| 1280 | 333.6 | 14.637 | 0.73 | 0.01 |
| 1320 | 321.9 | 14.672 | 0.75 | 0.02 |
| 1360 | 338.1 | 14.641 | 0.74 | 0.02 |
| 1400 | 371.1 | 14.838 | 0.68 | 0.03 |
| 1440 | 380.9 | 14.746 | 0.68 | 0.04 |
| 1480 | 397.9 | 14.883 | 0.67 | 0.06 |
| 1520 | 412.7 | 14.971 | 0.65 | 0.07 |
| 1560 | 429.2 | 14.832 | 0.56 | 0.17 |
| 1600 | 477.9 | 14.874 | 0.38 | 0.47 |
| 1640 | 542.2 | 15.334 | 0.17 | 1.54 |
| 1680 | 575.0 | 15.242 | 0.06 | 3.24 |
| 1720 | 576.1 | 15.497 | 0.04 | 3.03 |
| 1760 | 585.5 | 15.281 | 0.02 | 3.56 |
| 1800 | 610.1 | 15.547 | 0.02 | 4.17 |
| 1840 | 599.2 | 15.403 | 0.02 | 5.24 |

Another run, with the order's mean over the atoms, and the least move among the elements:

| T (K) | Enthalpy (meV/atom) | V (Å³/atom) | Mean order | Move |
| --- | --- | --- | --- | --- |
| 120 | 0.0 | 14.624 | 0.98 | 0.00 |
| 160 | 8.3 | 14.686 | 0.98 | 0.00 |
| 200 | 21.1 | 14.645 | 0.96 | 0.00 |
| 240 | 30.8 | 14.657 | 0.95 | 0.00 |
| 280 | 41.9 | 14.701 | 0.95 | 0.00 |
| 320 | 51.1 | 14.694 | 0.95 | 0.00 |
| 360 | 62.8 | 14.737 | 0.95 | 0.00 |
| 400 | 73.0 | 14.798 | 0.95 | 0.00 |
| 440 | 87.2 | 14.791 | 0.93 | 0.00 |
| 480 | 97.6 | 14.840 | 0.94 | 0.00 |
| 520 | 106.7 | 14.791 | 0.92 | 0.00 |
| 560 | 118.6 | 14.797 | 0.92 | 0.00 |
| 600 | 130.1 | 14.888 | 0.92 | 0.00 |
| 640 | 130.2 | 14.856 | 0.91 | 0.00 |
| 680 | 148.3 | 14.879 | 0.89 | 0.00 |
| 720 | 154.0 | 14.858 | 0.87 | 0.00 |
| 760 | 176.4 | 14.830 | 0.87 | 0.00 |
| 800 | 196.9 | 14.838 | 0.85 | 0.01 |
| 840 | 196.4 | 14.713 | 0.83 | 0.05 |
| 880 | 199.8 | 14.713 | 0.84 | 0.05 |
| 920 | 224.7 | 14.682 | 0.81 | 0.01 |
| 960 | 236.1 | 14.738 | 0.82 | 0.00 |
| 1000 | 247.7 | 14.709 | 0.82 | 0.01 |
| 1040 | 251.6 | 14.866 | 0.80 | 0.01 |
| 1080 | 273.0 | 14.783 | 0.79 | 0.01 |
| 1120 | 279.0 | 14.541 | 0.76 | 0.01 |
| 1160 | 293.5 | 14.743 | 0.76 | 0.01 |
| 1200 | 316.1 | 14.702 | 0.72 | 0.02 |
| 1240 | 323.2 | 14.678 | 0.74 | 0.01 |
| 1280 | 333.1 | 14.572 | 0.72 | 0.03 |
| 1320 | 343.8 | 14.792 | 0.70 | 0.02 |
| 1360 | 385.6 | 14.846 | 0.61 | 0.05 |
| 1400 | 395.2 | 14.711 | 0.54 | 0.10 |
| 1440 | 394.5 | 14.844 | 0.57 | 0.13 |
| 1480 | 411.3 | 14.889 | 0.57 | 0.14 |
| 1520 | 437.4 | 15.011 | 0.55 | 0.19 |
| 1560 | 465.9 | 14.950 | 0.44 | 0.36 |
| 1600 | 511.5 | 15.156 | 0.27 | 0.93 |
| 1640 | 560.9 | 15.368 | 0.11 | 2.26 |
| 1680 | 568.1 | 15.002 | 0.02 | 3.15 |
| 1720 | 573.8 | 14.916 | 0.02 | 4.40 |
| 1760 | 579.9 | 15.560 | 0.00 | 3.93 |
| 1800 | 594.1 | 15.783 | 0.00 | 4.90 |
| 1840 | 643.3 | 15.721 | 0.01 | 6.29 |

Read in the same way, the runs give:

| Run | Order lost (K) | Flows (K) |
| --- | --- | --- |
| 1 | 1640 | 1640 |
| 2 | 1640 | 1640 |
| 3 | 1640 | 1640 |

Over 3 independent heating runs the order was lost at 1640 ± 20 K. That error is the runs' scatter, and leaves out the potential's own. It is the standard error of the mean, or half the step between rows if that is larger.

### The crystal beside its own melt

A second copy of the box was melted, and cooled to 1160 K. That melt and the crystal were each followed there for 8 ps at zero pressure. The enthalpy is from the crystal at rest. Errors are from five blocks, and are doubled, since blocks so short are correlated.

|  | Enthalpy (meV/atom) | V (Å³/atom) |
| --- | --- | --- |
| Crystal | 320.6 ± 6.2 | 14.869 ± 0.119 |
| Melt | 406.8 ± 9.5 | 14.805 ± 0.036 |

So the heat of melting at that temperature is 406.8 − 320.6 = 86 ± 11 meV per atom, and the volume changes by 14.805/14.869 − 1 = 0%. A melt that is thick at that temperature may not have had time to settle, which those errors leave out.

A surface takes away the barrier to melting, so such a melt was stacked on a slab of the crystal 37.1 Å thick, cut across the a axis where that leaves the least dipole. That gave 648 atoms, 57.1 Å long, with two interfaces of 170 Å². Copies settled for 4 ps at each temperature and then ran for 40 ps at zero pressure. Melting takes up heat and freezing gives it out, so the enthalpy shows which side grows. The table has it in meV per atom, from the mean of each run's first three values.

| Time (ps) | 940 K | 1060 K | 1180 K | 1290 K | 1410 K | 1530 K |
| --- | --- | --- | --- | --- | --- | --- |
| 1 | 3.4 | -4.2 | -3.9 | -12.3 | -4.5 | 2.3 |
| 3 | 2.7 | 2.0 | 0.1 | 5.7 | 4.6 | -1.3 |
| 5 | -6.1 | 2.2 | 3.8 | 6.5 | 0.0 | -1.0 |
| 7 | -3.4 | -7.5 | 2.4 | 3.9 | 7.1 | 10.9 |
| 9 | -0.6 | -6.2 | 6.4 | 1.2 | 5.6 | 21.3 |
| 11 | -10.8 | -5.6 | 1.1 | -3.9 | 0.8 | 24.1 |
| 13 | -8.8 | -2.9 | -2.6 | 10.4 | 12.9 | 28.3 |
| 15 | -4.3 | 0.4 | -3.2 | 20.7 | 16.9 | 33.4 |
| 17 | -10.2 | -7.5 | 4.1 | 16.5 | 18.2 | 25.7 |
| 19 | -0.2 | -5.6 | -1.8 | 9.0 | 14.0 | 23.5 |
| 21 | -7.5 | 1.0 | -0.7 | 15.2 | 30.3 | 16.1 |
| 23 | -10.1 | -3.9 | 12.1 | 16.4 | 32.5 | 25.0 |
| 25 | -5.7 | -0.7 | 5.0 | 9.8 | 33.4 | 25.2 |
| 27 | -7.5 | -0.9 | 6.3 | 8.2 | 29.4 | 21.2 |
| 29 | -14.9 | -2.2 | 3.4 | 26.1 | 33.0 | 39.9 |
| 31 | -11.2 | -8.8 | 3.6 | 21.0 | 38.1 | 35.4 |
| 33 | -9.8 | -5.6 | 0.6 | 20.1 | 30.8 | 24.2 |
| 35 | -7.4 | -0.9 | -7.4 | 18.7 | 36.3 | 28.2 |
| 37 | -4.2 | -1.7 | -1.5 | 15.5 | 28.3 | 33.2 |
| 39 | -10.3 | -6.9 | -3.6 | 24.5 | 28.7 | 18.6 |

The mean of the last three values, over the heat of melting of 86 meV per atom, is the run's rise, which is about the share of the box that melted between those times. It misses what melted sooner, so it can be small in a hot run whose slab has gone. Its error is from the scatter between successive values, taken 1.6 times since they are correlated. The table also gives the share of each element's atoms in the slab that ended within 1.5 Å of where they began, and the share of the melt's atoms within 0.7 Å of the crystal's lattice, carried on beyond its faces, at the start and at the end. A run melts if its rise is over 6% and over twice its error. If instead no element kept 30% of its places, its slab counts as gone, by melting while it settled, provided that a colder run melted. Otherwise it has only left its places, as sliding would do too. It grows if half the melt ends on the lattice, or if the enthalpy fell by 6% and the share on the lattice rose by 10 points, since a cold melt also gives out heat by relaxing.

| T (K) | Rise (%) | O kept (%) | Co kept (%) | Cu kept (%) | Sr kept (%) | Melt on the lattice (%) | Verdict |
| --- | --- | --- | --- | --- | --- | --- | --- |
| 940 | -8 ± 6 | 88 | 92 | 89 | 90 | 4 to 6 | steady |
| 1060 | -4 ± 5 | 79 | 90 | 81 | 83 | 4 to 5 | steady |
| 1180 | -5 ± 6 | 76 | 83 | 78 | 81 | 5 to 2 | steady |
| 1290 | 23 ± 9 | 54 | 67 | 43 | 58 | 4 to 2 | melts |
| 1410 | 36 ± 7 | 6 | 10 | 3 | 10 | 3 to 5 | melts |
| 1530 | 31 ± 9 | 2 | 2 | 3 | 0 | 3 to 3 | melts |

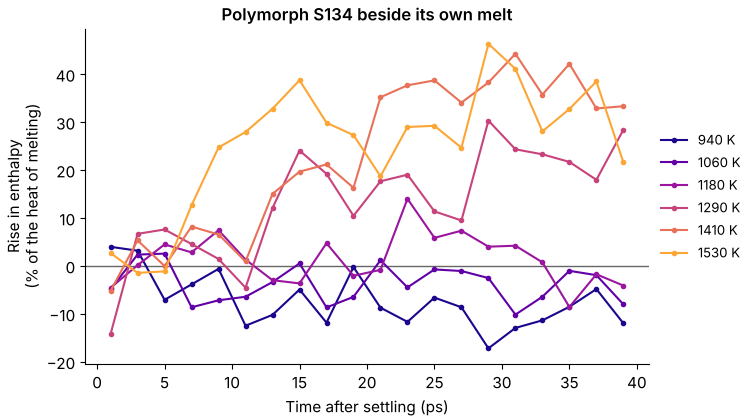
The enthalpy of a box of polymorph S134 and its melt against time, at 6 temperatures, from each run's start and as a share of the heat of melting. A rising line is melting, and a falling one is growth or a relaxing melt. A level line is a slab that neither melts nor grows, or one that has already gone.

Beside its own melt it melted from 1290 K, and at 1180 K did not clearly melt in 40 ps. It was never seen to grow, so the melting point may be well below 1290 K, and below runs in which the slab stood. A complex crystal grows far more slowly than it melts, and a slab this thin can melt a little below the bulk. This is melting to a liquid of the same composition, and a real sample may first split into other compounds, which takes longer than any of these runs.

### Runs at fixed temperatures

Independent runs began from the crystal at rest. Each settled for 10 ps and was measured for 20 ps at zero pressure, and then ran for 20 ps in its mean cell with a weak thermostat, so that the vibrations are undisturbed. The temperatures were chosen from the runs above. The enthalpy is measured from the crystal at rest, and errors are from five blocks.

| T set (K) | T found (K) | Enthalpy (meV/atom) | V (Å³/atom) | a (Å) | b (Å) | c (Å) | α (°) | β (°) | γ (°) |
| --- | --- | --- | --- | --- | --- | --- | --- | --- | --- |
| 300 | 298 | 78.1 ± 0.5 | 14.723 ± 0.016 | 6.286 ± 0.013 | 6.402 ± 0.017 | 13.175 ± 0.014 | 90.91 ± 0.11 | 89.74 ± 0.32 | 90.07 ± 0.07 |
| 525 | 525 | 139.4 ± 1.0 | 14.805 ± 0.009 | 6.276 ± 0.010 | 6.418 ± 0.015 | 13.240 ± 0.025 | 91.24 ± 0.10 | 90.25 ± 0.37 | 90.00 ± 0.19 |
| 750 | 739 | 195.7 ± 2.8 | 14.583 ± 0.072 | 6.266 ± 0.009 | 6.462 ± 0.017 | 12.985 ± 0.051 | 90.88 ± 0.24 | 88.43 ± 0.52 | 91.57 ± 0.55 |
| 950 | 946 | 257.7 ± 2.4 | 14.627 ± 0.044 | 6.239 ± 0.012 | 6.552 ± 0.013 | 12.904 ± 0.015 | 90.78 ± 0.45 | 88.23 ± 0.58 | 91.76 ± 0.34 |
| 1175 | 1160 | 322.3 ± 2.7 | 14.810 ± 0.050 | 6.308 ± 0.018 | 6.578 ± 0.034 | 12.867 ± 0.062 | 91.42 ± 0.20 | 88.58 ± 0.37 | 90.89 ± 0.53 |

A run that is still changing shows a drift. These are successive tenths of each measured stretch, as the enthalpy in meV per atom and V in Å³ per atom.

| Tenth | 300 K | 525 K | 750 K | 950 K | 1175 K |
| --- | --- | --- | --- | --- | --- |
| 1 | 78.1, 14.712 | 143.4, 14.812 | 179.9, 14.719 | 260.6, 14.505 | 316.4, 14.679 |
| 2 | 81.5, 14.713 | 137.1, 14.763 | 193.6, 14.685 | 263.0, 14.744 | 307.7, 14.667 |
| 3 | 78.7, 14.755 | 140.1, 14.826 | 197.6, 14.704 | 262.2, 14.589 | 329.7, 14.682 |
| 4 | 75.1, 14.817 | 145.0, 14.812 | 209.7, 14.840 | 261.7, 14.729 | 323.2, 14.734 |
| 5 | 78.0, 14.713 | 143.6, 14.810 | 197.5, 14.577 | 246.9, 14.827 | 321.1, 14.858 |
| 6 | 77.1, 14.695 | 136.2, 14.837 | 200.1, 14.613 | 261.5, 14.708 | 325.9, 14.907 |
| 7 | 78.9, 14.706 | 137.5, 14.824 | 194.0, 14.500 | 257.3, 14.564 | 315.0, 14.861 |
| 8 | 78.6, 14.697 | 137.0, 14.806 | 192.2, 14.401 | 263.7, 14.596 | 340.0, 14.984 |
| 9 | 78.1, 14.669 | 133.5, 14.796 | 190.9, 14.410 | 245.4, 14.532 | 337.6, 14.931 |
| 10 | 77.2, 14.751 | 140.5, 14.761 | 201.2, 14.378 | 254.6, 14.475 | 305.9, 14.797 |

Straight lines were put through the runs at 300 and 525 K. They take the two coldest runs, and further ones for as long as the framework stands, no element diffuses and the relaxed frame stays within 3 meV per atom of the coldest's (below). A line's slope is Σ (T − T̄) y / Σ (T − T̄)², where T is the temperature found and Σ (T − T̄)² = 25764 K². With y = ln V, the volume's expansion is 0.627/25764 = 24 ± 5 × 10⁻⁶/K. The same for a, b and c gives -7 ± 12, 11 ± 16 and 22 ± 9 × 10⁻⁶/K. With y the enthalpy in meV, the heat capacity is 6954/25764 = 0.2699 meV/K per atom, or 3.13 ± 0.06 k. The errors are from the blocks' errors, or from the points' scatter about the line where that is larger. These are means over that range with classical nuclei, and a classical harmonic crystal has exactly 3 k.

### Whether it survives

The last frame of each run was relaxed at 0 K, cell and all. A crystal that only vibrated returns to its starting energy, one that gathered defects ends above it, and an end below it is a lower structure or distortion that this box can hold. The framework counts as standing if the order's mean over the atoms is over 0.2 and some element's is over 0.3.

| T (K) | O order | Co order | Cu order | Sr order | Mean order | Relaxed energy (meV/atom) | Relaxed V (Å³/atom) | Atoms off their sites |
| --- | --- | --- | --- | --- | --- | --- | --- | --- |
| 300 | 0.95 | 0.98 | 0.96 | 0.97 | 0.96 | 0.0 | 14.620 | 0 |
| 525 | 0.90 | 0.96 | 0.91 | 0.94 | 0.91 | 0.0 | 14.613 | 0 |
| 750 | 0.78 | 0.97 | 0.92 | 0.90 | 0.86 | -5.2 | 14.580 | 9 O, 6 Cu, 6 Sr |
| 950 | 0.74 | 0.95 | 0.86 | 0.88 | 0.82 | -2.3 | 14.405 | 14 O, 7 Cu, 4 Sr |
| 1175 | 0.68 | 0.92 | 0.80 | 0.84 | 0.76 | 0.2 | 14.422 | 16 O, 8 Cu, 6 Sr |

The framework stood for 50 ps at 300, 525, 750, 950 and 1175 K. Relaxed at 0 K, the last frame from 300 and 525 K returned to the starting structure. That from 750 K ended 5.2 meV per atom below the starting structure, with 21 atoms more than 0.7 Å from any starting site of their element, and 950 K gave a lower state too. That from 1175 K ended level with the starting structure, with 30 atoms more than 0.7 Å from any starting site of their element. No element's own diffusion was resolved while the framework stood.

### Thermal motion

The atoms' paths were followed over the last 40 ps of each run.

The mean squared displacement of O, in Å²:

| Time (ps) | 300 K | 525 K | 750 K | 950 K | 1175 K |
| --- | --- | --- | --- | --- | --- |
| 0.05 | 0.034 | 0.064 | 0.095 | 0.126 | 0.163 |
| 0.10 | 0.057 | 0.108 | 0.164 | 0.217 | 0.281 |
| 0.15 | 0.070 | 0.136 | 0.208 | 0.276 | 0.362 |
| 0.25 | 0.094 | 0.183 | 0.270 | 0.360 | 0.479 |
| 0.45 | 0.093 | 0.190 | 0.269 | 0.371 | 0.507 |
| 0.75 | 0.074 | 0.152 | 0.224 | 0.324 | 0.451 |
| 1.35 | 0.084 | 0.165 | 0.241 | 0.343 | 0.478 |
| 2.30 | 0.077 | 0.153 | 0.229 | 0.339 | 0.486 |
| 4.00 | 0.081 | 0.158 | 0.245 | 0.342 | 0.467 |
| 6.00 | 0.082 | 0.158 | 0.242 | 0.344 | 0.461 |
| 8.00 | 0.078 | 0.155 | 0.246 | 0.336 | 0.480 |
| 10.00 | 0.083 | 0.163 | 0.229 | 0.335 | 0.452 |
| 12.00 | 0.083 | 0.159 | 0.233 | 0.339 | 0.494 |
| 14.00 | 0.082 | 0.150 | 0.252 | 0.365 | 0.458 |
| 16.00 | 0.081 | 0.146 | 0.253 | 0.353 | 0.483 |

The mean squared displacement of Co, in Å²:

| Time (ps) | 300 K | 525 K | 750 K | 950 K | 1175 K |
| --- | --- | --- | --- | --- | --- |
| 0.05 | 0.020 | 0.038 | 0.054 | 0.070 | 0.087 |
| 0.10 | 0.045 | 0.084 | 0.119 | 0.155 | 0.197 |
| 0.15 | 0.053 | 0.101 | 0.143 | 0.186 | 0.242 |
| 0.25 | 0.073 | 0.140 | 0.194 | 0.247 | 0.320 |
| 0.45 | 0.062 | 0.130 | 0.178 | 0.235 | 0.318 |
| 0.75 | 0.053 | 0.108 | 0.150 | 0.201 | 0.271 |
| 1.35 | 0.057 | 0.115 | 0.159 | 0.213 | 0.288 |
| 2.30 | 0.052 | 0.102 | 0.147 | 0.211 | 0.291 |
| 4.00 | 0.060 | 0.113 | 0.160 | 0.203 | 0.275 |
| 6.00 | 0.055 | 0.107 | 0.161 | 0.210 | 0.269 |
| 8.00 | 0.055 | 0.110 | 0.161 | 0.204 | 0.276 |
| 10.00 | 0.055 | 0.115 | 0.152 | 0.214 | 0.271 |
| 12.00 | 0.058 | 0.105 | 0.143 | 0.207 | 0.294 |
| 14.00 | 0.056 | 0.104 | 0.161 | 0.213 | 0.277 |
| 16.00 | 0.057 | 0.107 | 0.151 | 0.217 | 0.289 |

The mean squared displacement of Cu, in Å²:

| Time (ps) | 300 K | 525 K | 750 K | 950 K | 1175 K |
| --- | --- | --- | --- | --- | --- |
| 0.05 | 0.022 | 0.042 | 0.060 | 0.077 | 0.096 |
| 0.10 | 0.065 | 0.124 | 0.177 | 0.228 | 0.288 |
| 0.15 | 0.096 | 0.184 | 0.265 | 0.347 | 0.445 |
| 0.25 | 0.099 | 0.193 | 0.284 | 0.395 | 0.528 |
| 0.45 | 0.092 | 0.186 | 0.266 | 0.373 | 0.501 |
| 0.75 | 0.076 | 0.157 | 0.224 | 0.329 | 0.464 |
| 1.35 | 0.082 | 0.165 | 0.247 | 0.355 | 0.489 |
| 2.30 | 0.081 | 0.159 | 0.231 | 0.347 | 0.489 |
| 4.00 | 0.084 | 0.166 | 0.243 | 0.354 | 0.485 |
| 6.00 | 0.082 | 0.161 | 0.248 | 0.349 | 0.479 |
| 8.00 | 0.084 | 0.160 | 0.243 | 0.349 | 0.497 |
| 10.00 | 0.082 | 0.165 | 0.240 | 0.359 | 0.480 |
| 12.00 | 0.083 | 0.170 | 0.246 | 0.354 | 0.524 |
| 14.00 | 0.080 | 0.161 | 0.260 | 0.363 | 0.492 |
| 16.00 | 0.084 | 0.164 | 0.256 | 0.360 | 0.472 |

The mean squared displacement of Sr, in Å²:

| Time (ps) | 300 K | 525 K | 750 K | 950 K | 1175 K |
| --- | --- | --- | --- | --- | --- |
| 0.05 | 0.018 | 0.034 | 0.047 | 0.061 | 0.075 |
| 0.10 | 0.050 | 0.095 | 0.131 | 0.172 | 0.217 |
| 0.15 | 0.072 | 0.139 | 0.190 | 0.253 | 0.326 |
| 0.25 | 0.092 | 0.173 | 0.230 | 0.309 | 0.408 |
| 0.45 | 0.102 | 0.197 | 0.241 | 0.318 | 0.432 |
| 0.75 | 0.073 | 0.145 | 0.179 | 0.251 | 0.358 |
| 1.35 | 0.083 | 0.156 | 0.194 | 0.270 | 0.372 |
| 2.30 | 0.079 | 0.145 | 0.186 | 0.268 | 0.378 |
| 4.00 | 0.082 | 0.152 | 0.202 | 0.268 | 0.376 |
| 6.00 | 0.082 | 0.145 | 0.196 | 0.271 | 0.361 |
| 8.00 | 0.077 | 0.146 | 0.195 | 0.260 | 0.384 |
| 10.00 | 0.084 | 0.150 | 0.193 | 0.272 | 0.367 |
| 12.00 | 0.079 | 0.139 | 0.188 | 0.278 | 0.380 |
| 14.00 | 0.078 | 0.151 | 0.195 | 0.263 | 0.360 |
| 16.00 | 0.075 | 0.142 | 0.199 | 0.252 | 0.358 |

U is the variance of an atom's position along one direction, for the atoms that kept to one site, with their mean position over each picosecond within 1 Å of it, and B = 8π²U is the thermal factor that diffraction would measure. Their errors are from the scatter among copies of one site, and from how far the run was off its temperature, and are doubled, since the copies don't move independently. The counts and the furthest move compare an atom's mean position in the last picosecond with that in the first, so they leave out vibration and fast turning. D is a sixth of the slope of the mean squared displacement, between a tenth and four tenths of the run. It is resolved if it's over three times its error, from resampling the atoms, and ten atoms went beyond 2 Å, or if it's over twice its error and five went beyond 6 Å. The element then diffuses if two went beyond 6 Å, and otherwise D is an upper limit. Short of that, it changes place if any atom went beyond 2 Å, and strays if over a quarter of its atoms didn't keep to one site. Otherwise it vibrates, off its site if half its atoms ended over 0.5 Å from any.

| T (K) | Element | Atoms | Kept one site | Median from a site (Å) | U (Å²) | B (Å²) | Over 2 Å | Over 6 Å | Furthest (Å) | D (cm²/s) | Verdict |
| --- | --- | --- | --- | --- | --- | --- | --- | --- | --- | --- | --- |
| 300 | O | 96 | 96 | 0.04 | 0.0133 ± 0.0003 | 1.05 ± 0.02 | 0 | 0 | 0.1 | not resolved | vibrates |
| 300 | Co | 24 | 24 | 0.03 | 0.0092 ± 0.0003 | 0.73 ± 0.02 | 0 | 0 | 0.1 | not resolved | vibrates |
| 300 | Cu | 72 | 72 | 0.04 | 0.0135 ± 0.0003 | 1.06 ± 0.02 | 0 | 0 | 0.1 | not resolved | vibrates |
| 300 | Sr | 24 | 24 | 0.04 | 0.0131 ± 0.0004 | 1.04 ± 0.03 | 0 | 0 | 0.1 | not resolved | vibrates |
| 525 | O | 96 | 96 | 0.06 | 0.0265 ± 0.0004 | 2.10 ± 0.03 | 0 | 0 | 0.3 | not resolved | vibrates |
| 525 | Co | 24 | 24 | 0.05 | 0.0183 ± 0.0004 | 1.45 ± 0.03 | 0 | 0 | 0.1 | not resolved | vibrates |
| 525 | Cu | 72 | 72 | 0.05 | 0.0271 ± 0.0007 | 2.14 ± 0.05 | 0 | 0 | 0.2 | not resolved | vibrates |
| 525 | Sr | 24 | 24 | 0.07 | 0.0254 ± 0.0007 | 2.00 ± 0.06 | 0 | 0 | 0.2 | not resolved | vibrates |
| 750 | O | 96 | 78 | 0.45 | 0.0375 ± 0.0013 | 2.96 ± 0.10 | 0 | 0 | 0.3 | not resolved | vibrates |
| 750 | Co | 24 | 24 | 0.23 | 0.0262 ± 0.0010 | 2.07 ± 0.08 | 0 | 0 | 0.1 | not resolved | vibrates |
| 750 | Cu | 72 | 66 | 0.37 | 0.0399 ± 0.0014 | 3.15 ± 0.11 | 0 | 0 | 0.4 | not resolved | vibrates |
| 750 | Sr | 24 | 24 | 0.45 | 0.0329 ± 0.0013 | 2.59 ± 0.10 | 0 | 0 | 0.3 | not resolved | vibrates |
| 950 | O | 96 | 72 | 0.43 | 0.0518 ± 0.0009 | 4.09 ± 0.07 | 0 | 0 | 0.6 | not resolved | vibrates |
| 950 | Co | 24 | 24 | 0.22 | 0.0352 ± 0.0009 | 2.78 ± 0.07 | 0 | 0 | 0.2 | not resolved | vibrates |
| 950 | Cu | 72 | 56 | 0.36 | 0.0561 ± 0.0021 | 4.43 ± 0.17 | 0 | 0 | 0.7 | not resolved | vibrates |
| 950 | Sr | 24 | 24 | 0.47 | 0.0457 ± 0.0010 | 3.61 ± 0.08 | 0 | 0 | 0.3 | not resolved | vibrates |
| 1175 | O | 96 | 69 | 0.45 | 0.0754 ± 0.0024 | 5.95 ± 0.19 | 0 | 0 | 0.9 | not resolved | strays |
| 1175 | Co | 24 | 24 | 0.18 | 0.0472 ± 0.0016 | 3.73 ± 0.13 | 0 | 0 | 0.3 | not resolved | vibrates |
| 1175 | Cu | 72 | 57 | 0.40 | 0.0764 ± 0.0027 | 6.03 ± 0.22 | 0 | 0 | 1.0 | not resolved | vibrates |
| 1175 | Sr | 24 | 23 | 0.46 | 0.0620 ± 0.0024 | 4.90 ± 0.19 | 0 | 0 | 0.3 | not resolved | vibrates |

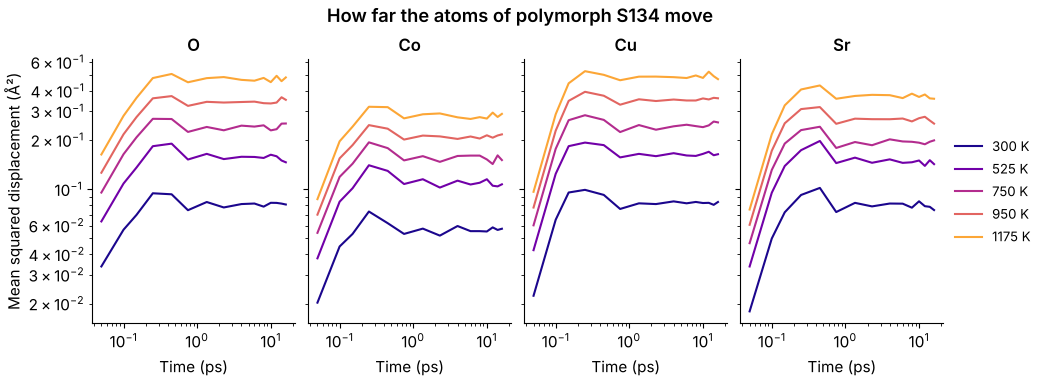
Each element's mean squared displacement against time in polymorph S134, with no defects put in. A level line is bounded motion, such as vibration or a group's turning, and one that keeps rising is hopping, diffusion or the sliding of layers or chains.

### Radial distributions

g(r) is the density of one element's atoms at a distance r from another's, over their mean density. It was gathered in the mean cell in steps of 0.05 Å, and is printed in steps of 0.1 Å from the first that isn't empty.

At 300 K:

| r (Å) | O–O | O–Co | O–Cu | O–Sr | Co–Co | Co–Cu | Co–Sr | Cu–Cu | Cu–Sr | Sr–Sr |
| --- | --- | --- | --- | --- | --- | --- | --- | --- | --- | --- |
| 1.65 | 0 | 0.02 | 0 | 0 | 0 | 0 | 0 | 0 | 0 | 0 |
| 1.75 | 0 | 4.72 | 3.02 | 0 | 0 | 0 | 0 | 0 | 0 | 0 |
| 1.85 | 0 | 14.56 | 10.83 | 0 | 0 | 0 | 0 | 0 | 0 | 0 |
| 1.95 | 0 | 9.02 | 1.68 | 0 | 0 | 0 | 0 | 0 | 0 | 0 |
| 2.05 | 0 | 1.57 | 0.03 | 0 | 0 | 0 | 0 | 0 | 0 | 0 |
| 2.15 | 0 | 0.07 | 0.01 | 0 | 0 | 0 | 0 | 0 | 0 | 0 |
| 2.25 | 0 | 0 | 0.03 | 0.11 | 0 | 0 | 0 | 0 | 0 | 0 |
| 2.35 | 0 | 0 | 0.08 | 2.15 | 0 | 0 | 0 | 0.17 | 0 | 0 |
| 2.45 | 0 | 0 | 0.15 | 7.70 | 0 | 0 | 0 | 0.87 | 0 | 0 |
| 2.55 | 0.01 | 0 | 0.23 | 6.94 | 0 | 0 | 0 | 1.84 | 0 | 0 |
| 2.65 | 0.18 | 0 | 0.26 | 3.16 | 0 | 0.06 | 0 | 1.61 | 0 | 0 |
| 2.75 | 0.81 | 0 | 0.24 | 1.12 | 0 | 0.53 | 0 | 1.35 | 0 | 0 |
| 2.85 | 1.63 | 0 | 0.26 | 0.61 | 0 | 2.09 | 0 | 1.44 | 0 | 0 |
| 2.95 | 1.71 | 0 | 0.36 | 0.45 | 0 | 3.81 | 0.02 | 1.54 | 0 | 0 |
| 3.05 | 1.97 | 0 | 0.56 | 0.33 | 0 | 4.60 | 0.50 | 2.09 | 0.04 | 0 |
| 3.15 | 2.36 | 0 | 0.81 | 0.28 | 0 | 4.22 | 3.06 | 2.28 | 0.34 | 0 |
| 3.25 | 2.07 | 0 | 1.17 | 0.26 | 0 | 3.68 | 6.56 | 1.79 | 1.32 | 0 |
| 3.35 | 1.11 | 0 | 1.35 | 0.22 | 0 | 2.18 | 5.58 | 0.98 | 3.00 | 0 |
| 3.45 | 0.64 | 0 | 1.51 | 0.21 | 0 | 0.60 | 2.86 | 0.59 | 4.76 | 0 |
| 3.55 | 0.98 | 0 | 1.57 | 0.29 | 0 | 0.11 | 2.15 | 0.52 | 5.93 | 0 |
| 3.65 | 2.12 | 0 | 1.58 | 0.48 | 0 | 0.04 | 2.83 | 0.66 | 4.84 | 0 |
| 3.75 | 1.14 | 0 | 1.42 | 0.70 | 0 | 0.08 | 3.59 | 0.56 | 3.13 | 0.16 |
| 3.85 | 0.63 | 0 | 1.31 | 0.86 | 0 | 0.28 | 3.55 | 0.59 | 2.01 | 1.02 |
| 3.95 | 0.68 | 0.04 | 1.14 | 0.90 | 0 | 0.57 | 2.45 | 0.53 | 1.43 | 2.34 |
| 4.05 | 0.80 | 0.17 | 1.10 | 0.83 | 0.01 | 0.82 | 0.76 | 0.47 | 1.14 | 2.16 |
| 4.15 | 0.87 | 0.51 | 1.21 | 0.82 | 0.01 | 1.04 | 0.12 | 0.47 | 1.09 | 0.76 |
| 4.25 | 1.04 | 1.12 | 1.57 | 0.82 | 0.06 | 1.08 | 0 | 0.42 | 0.96 | 0.14 |
| 4.35 | 1.17 | 1.74 | 1.63 | 0.71 | 0.38 | 1.10 | 0 | 0.47 | 0.65 | 0.03 |
| 4.45 | 1.21 | 2.23 | 1.35 | 0.50 | 0.95 | 0.95 | 0 | 0.57 | 0.37 | 0 |
| 4.55 | 1.22 | 2.57 | 1.04 | 0.42 | 1.52 | 0.76 | 0 | 0.85 | 0.15 | 0 |
| 4.65 | 1.33 | 2.99 | 0.90 | 0.50 | 1.29 | 0.60 | 0 | 1.12 | 0.06 | 0 |
| 4.75 | 1.30 | 3.33 | 0.89 | 0.97 | 0.69 | 0.48 | 0 | 1.18 | 0.06 | 0.02 |
| 4.85 | 1.16 | 3.02 | 0.78 | 1.74 | 0.33 | 0.56 | 0 | 1.15 | 0.11 | 0.08 |
| 4.95 | 0.87 | 2.52 | 0.61 | 2.42 | 0.89 | 0.95 | 0 | 1.30 | 0.19 | 0.35 |
| 5.05 | 0.62 | 1.62 | 0.54 | 2.31 | 1.34 | 1.39 | 0 | 1.23 | 0.26 | 1.11 |
| 5.15 | 0.47 | 0.92 | 0.51 | 1.99 | 1.41 | 1.89 | 0 | 1.13 | 0.35 | 1.81 |
| 5.25 | 0.44 | 0.49 | 0.53 | 1.38 | 1.34 | 1.98 | 0 | 1.01 | 0.38 | 2.00 |
| 5.35 | 0.47 | 0.25 | 0.56 | 0.91 | 1.34 | 1.94 | 0 | 0.75 | 0.44 | 1.89 |
| 5.45 | 0.48 | 0.14 | 0.64 | 0.63 | 1.39 | 1.50 | 0.01 | 0.68 | 0.51 | 1.46 |
| 5.55 | 0.51 | 0.15 | 0.86 | 0.44 | 1.30 | 1.12 | 0.14 | 0.59 | 0.64 | 0.92 |
| 5.65 | 0.65 | 0.17 | 1.11 | 0.29 | 1.70 | 0.79 | 0.35 | 0.61 | 0.83 | 0.65 |
| 5.75 | 0.88 | 0.23 | 1.29 | 0.25 | 2.14 | 0.74 | 0.85 | 0.84 | 0.79 | 0.71 |
| 5.85 | 1.11 | 0.38 | 1.38 | 0.32 | 2.08 | 0.66 | 1.31 | 0.93 | 0.75 | 0.98 |
| 5.95 | 1.34 | 0.66 | 1.39 | 0.55 | 1.62 | 0.54 | 1.58 | 0.90 | 0.95 | 1.26 |

At 525 K:

| r (Å) | O–O | O–Co | O–Cu | O–Sr | Co–Co | Co–Cu | Co–Sr | Cu–Cu | Cu–Sr | Sr–Sr |
| --- | --- | --- | --- | --- | --- | --- | --- | --- | --- | --- |
| 1.65 | 0 | 0.09 | 0.07 | 0 | 0 | 0 | 0 | 0 | 0 | 0 |
| 1.75 | 0 | 5.60 | 3.70 | 0 | 0 | 0 | 0 | 0 | 0 | 0 |
| 1.85 | 0 | 12.80 | 8.71 | 0 | 0 | 0 | 0 | 0 | 0 | 0 |
| 1.95 | 0 | 8.65 | 2.79 | 0 | 0 | 0 | 0 | 0 | 0 | 0 |
| 2.05 | 0 | 2.34 | 0.30 | 0 | 0 | 0 | 0 | 0 | 0 | 0 |
| 2.15 | 0 | 0.41 | 0.07 | 0.02 | 0 | 0 | 0 | 0 | 0 | 0 |
| 2.25 | 0 | 0.03 | 0.09 | 0.48 | 0 | 0 | 0 | 0.03 | 0 | 0 |
| 2.35 | 0 | 0 | 0.10 | 3.24 | 0 | 0 | 0 | 0.34 | 0 | 0 |
| 2.45 | 0 | 0 | 0.16 | 5.84 | 0 | 0 | 0 | 1.07 | 0 | 0 |
| 2.55 | 0.05 | 0 | 0.18 | 5.89 | 0 | 0.03 | 0 | 1.46 | 0 | 0 |
| 2.65 | 0.27 | 0 | 0.23 | 3.36 | 0 | 0.20 | 0 | 1.59 | 0 | 0 |
| 2.75 | 0.84 | 0 | 0.26 | 1.68 | 0 | 0.89 | 0 | 1.60 | 0 | 0 |
| 2.85 | 1.47 | 0 | 0.30 | 0.87 | 0 | 2.11 | 0 | 1.43 | 0 | 0 |
| 2.95 | 1.85 | 0 | 0.43 | 0.61 | 0 | 3.29 | 0.15 | 1.70 | 0.05 | 0 |
| 3.05 | 2.00 | 0 | 0.60 | 0.36 | 0 | 4.21 | 0.90 | 1.88 | 0.22 | 0 |
| 3.15 | 2.05 | 0 | 0.80 | 0.30 | 0 | 4.16 | 3.06 | 1.91 | 0.75 | 0 |
| 3.25 | 1.80 | 0 | 1.08 | 0.30 | 0 | 3.28 | 5.31 | 1.61 | 1.74 | 0 |
| 3.35 | 1.21 | 0 | 1.33 | 0.27 | 0 | 2.24 | 5.22 | 1.20 | 3.06 | 0 |
| 3.45 | 0.86 | 0 | 1.41 | 0.35 | 0 | 1.01 | 3.37 | 0.76 | 4.26 | 0 |
| 3.55 | 1.17 | 0 | 1.52 | 0.45 | 0 | 0.40 | 2.94 | 0.62 | 4.80 | 0.01 |
| 3.65 | 1.81 | 0.01 | 1.49 | 0.55 | 0 | 0.17 | 3.13 | 0.57 | 4.26 | 0.05 |
| 3.75 | 1.31 | 0.02 | 1.46 | 0.62 | 0 | 0.22 | 3.23 | 0.55 | 3.41 | 0.36 |
| 3.85 | 0.78 | 0.04 | 1.32 | 0.78 | 0 | 0.39 | 3.24 | 0.50 | 2.29 | 0.77 |
| 3.95 | 0.74 | 0.14 | 1.22 | 0.80 | 0 | 0.49 | 2.00 | 0.53 | 1.65 | 1.89 |
| 4.05 | 0.77 | 0.34 | 1.22 | 0.83 | 0.02 | 0.73 | 1.06 | 0.49 | 1.38 | 1.67 |
| 4.15 | 0.89 | 0.61 | 1.25 | 0.71 | 0.05 | 0.91 | 0.38 | 0.49 | 1.08 | 1.09 |
| 4.25 | 0.99 | 1.12 | 1.35 | 0.73 | 0.15 | 1.06 | 0.09 | 0.53 | 0.80 | 0.45 |
| 4.35 | 1.08 | 1.66 | 1.43 | 0.74 | 0.51 | 0.95 | 0.03 | 0.54 | 0.65 | 0.17 |
| 4.45 | 1.20 | 2.09 | 1.34 | 0.54 | 0.88 | 0.91 | 0 | 0.70 | 0.41 | 0.09 |
| 4.55 | 1.22 | 2.55 | 1.15 | 0.54 | 1.07 | 0.79 | 0 | 0.84 | 0.28 | 0.04 |
| 4.65 | 1.24 | 2.83 | 0.98 | 0.69 | 1.05 | 0.66 | 0 | 0.96 | 0.14 | 0.08 |
| 4.75 | 1.16 | 2.93 | 0.90 | 1.12 | 0.97 | 0.60 | 0 | 1.07 | 0.13 | 0.12 |
| 4.85 | 1.09 | 2.82 | 0.82 | 1.61 | 0.75 | 0.73 | 0 | 1.17 | 0.13 | 0.44 |
| 4.95 | 0.91 | 2.45 | 0.64 | 2.10 | 1.09 | 0.98 | 0 | 1.15 | 0.16 | 0.61 |
| 5.05 | 0.70 | 1.72 | 0.57 | 2.04 | 1.05 | 1.33 | 0 | 1.15 | 0.27 | 0.96 |
| 5.15 | 0.57 | 1.12 | 0.50 | 1.89 | 1.26 | 1.69 | 0 | 1.12 | 0.33 | 1.56 |
| 5.25 | 0.50 | 0.64 | 0.55 | 1.40 | 1.12 | 1.81 | 0 | 0.99 | 0.38 | 1.68 |
| 5.35 | 0.51 | 0.34 | 0.59 | 1.07 | 1.16 | 1.76 | 0.03 | 0.86 | 0.43 | 1.45 |
| 5.45 | 0.54 | 0.26 | 0.73 | 0.78 | 1.52 | 1.52 | 0.07 | 0.80 | 0.53 | 1.25 |
| 5.55 | 0.56 | 0.20 | 0.90 | 0.49 | 1.60 | 1.21 | 0.22 | 0.74 | 0.64 | 1.02 |
| 5.65 | 0.71 | 0.23 | 1.06 | 0.37 | 1.87 | 0.93 | 0.47 | 0.73 | 0.74 | 0.96 |
| 5.75 | 0.87 | 0.28 | 1.21 | 0.34 | 1.75 | 0.81 | 0.82 | 0.80 | 0.84 | 0.95 |
| 5.85 | 1.10 | 0.42 | 1.26 | 0.38 | 1.94 | 0.67 | 1.17 | 0.93 | 0.95 | 1.11 |
| 5.95 | 1.27 | 0.60 | 1.31 | 0.58 | 1.82 | 0.57 | 1.44 | 0.94 | 1.12 | 1.36 |

At 750 K:

| r (Å) | O–O | O–Co | O–Cu | O–Sr | Co–Co | Co–Cu | Co–Sr | Cu–Cu | Cu–Sr | Sr–Sr |
| --- | --- | --- | --- | --- | --- | --- | --- | --- | --- | --- |
| 1.65 | 0 | 0.29 | 0.12 | 0 | 0 | 0 | 0 | 0 | 0 | 0 |
| 1.75 | 0 | 5.37 | 3.54 | 0 | 0 | 0 | 0 | 0 | 0 | 0 |
| 1.85 | 0 | 10.85 | 7.50 | 0 | 0 | 0 | 0 | 0 | 0 | 0 |
| 1.95 | 0 | 8.59 | 3.40 | 0 | 0 | 0 | 0 | 0 | 0 | 0 |
| 2.05 | 0 | 3.21 | 0.66 | 0 | 0 | 0 | 0 | 0 | 0 | 0 |
| 2.15 | 0 | 0.73 | 0.23 | 0.05 | 0 | 0 | 0 | 0 | 0 | 0 |
| 2.25 | 0 | 0.11 | 0.17 | 1.03 | 0 | 0 | 0 | 0.03 | 0 | 0 |
| 2.35 | 0 | 0.01 | 0.16 | 3.54 | 0 | 0.01 | 0 | 0.21 | 0 | 0 |
| 2.45 | 0.01 | 0 | 0.15 | 5.67 | 0 | 0.03 | 0 | 0.70 | 0 | 0 |
| 2.55 | 0.08 | 0 | 0.18 | 4.77 | 0 | 0.22 | 0 | 1.36 | 0 | 0 |
| 2.65 | 0.29 | 0 | 0.18 | 3.01 | 0 | 0.63 | 0 | 1.77 | 0.01 | 0 |
| 2.75 | 0.78 | 0 | 0.23 | 1.73 | 0 | 1.32 | 0 | 1.88 | 0.01 | 0 |
| 2.85 | 1.33 | 0 | 0.35 | 0.94 | 0 | 2.33 | 0.04 | 1.73 | 0.07 | 0 |
| 2.95 | 1.64 | 0 | 0.51 | 0.69 | 0 | 3.05 | 0.24 | 1.79 | 0.22 | 0 |
| 3.05 | 1.73 | 0 | 0.70 | 0.48 | 0 | 3.75 | 1.32 | 1.69 | 0.58 | 0 |
| 3.15 | 1.69 | 0 | 0.95 | 0.40 | 0 | 3.30 | 3.08 | 1.64 | 1.28 | 0 |
| 3.25 | 1.55 | 0.01 | 1.11 | 0.44 | 0 | 2.44 | 4.38 | 1.45 | 1.93 | 0 |
| 3.35 | 1.45 | 0.01 | 1.25 | 0.44 | 0 | 1.46 | 4.95 | 1.10 | 2.79 | 0 |
| 3.45 | 1.31 | 0.01 | 1.47 | 0.40 | 0 | 0.89 | 4.52 | 0.86 | 3.64 | 0 |
| 3.55 | 1.74 | 0.05 | 1.51 | 0.45 | 0 | 0.98 | 4.57 | 0.69 | 4.29 | 0 |
| 3.65 | 2.11 | 0.12 | 1.47 | 0.55 | 0 | 0.97 | 4.24 | 0.59 | 4.31 | 0 |
| 3.75 | 1.72 | 0.25 | 1.40 | 0.61 | 0 | 0.89 | 3.48 | 0.51 | 3.85 | 0.01 |
| 3.85 | 1.21 | 0.35 | 1.37 | 0.70 | 0 | 0.84 | 1.88 | 0.44 | 2.97 | 0.01 |
| 3.95 | 0.97 | 0.49 | 1.26 | 0.74 | 0 | 0.78 | 1.01 | 0.44 | 2.15 | 0.06 |
| 4.05 | 0.82 | 0.54 | 1.22 | 0.67 | 0.01 | 0.79 | 0.40 | 0.50 | 1.39 | 0.16 |
| 4.15 | 0.71 | 0.78 | 1.14 | 0.63 | 0.01 | 0.77 | 0.15 | 0.58 | 0.87 | 0.55 |
| 4.25 | 0.71 | 1.06 | 1.06 | 0.70 | 0.07 | 0.75 | 0.05 | 0.68 | 0.57 | 1.17 |
| 4.35 | 0.73 | 1.40 | 1.05 | 0.81 | 0.16 | 0.75 | 0.01 | 0.66 | 0.29 | 2.04 |
| 4.45 | 0.78 | 1.76 | 1.06 | 0.89 | 0.36 | 0.72 | 0 | 0.74 | 0.15 | 1.87 |
| 4.55 | 0.86 | 2.33 | 1.07 | 1.09 | 0.79 | 0.67 | 0 | 0.83 | 0.08 | 1.88 |
| 4.65 | 0.97 | 2.63 | 1.08 | 1.16 | 1.39 | 0.60 | 0 | 0.87 | 0.03 | 1.36 |
| 4.75 | 1.01 | 2.88 | 1.02 | 1.18 | 1.75 | 0.63 | 0 | 1.06 | 0.02 | 0.70 |
| 4.85 | 0.98 | 2.67 | 0.94 | 1.27 | 1.73 | 0.79 | 0 | 1.13 | 0.01 | 0.41 |
| 4.95 | 0.89 | 2.02 | 0.88 | 1.35 | 1.41 | 1.09 | 0 | 1.09 | 0.04 | 0.16 |
| 5.05 | 0.82 | 1.49 | 0.79 | 1.49 | 1.01 | 1.42 | 0 | 1.15 | 0.07 | 0.20 |
| 5.15 | 0.72 | 0.97 | 0.74 | 1.50 | 0.72 | 1.77 | 0 | 1.03 | 0.13 | 0.31 |
| 5.25 | 0.67 | 0.71 | 0.70 | 1.44 | 0.75 | 1.83 | 0.02 | 0.94 | 0.22 | 0.45 |
| 5.35 | 0.63 | 0.57 | 0.71 | 1.35 | 1.02 | 1.80 | 0.02 | 0.91 | 0.37 | 0.90 |
| 5.45 | 0.66 | 0.51 | 0.77 | 1.07 | 1.51 | 1.59 | 0.15 | 0.86 | 0.55 | 1.19 |
| 5.55 | 0.69 | 0.41 | 0.86 | 0.78 | 1.91 | 1.25 | 0.27 | 0.87 | 0.75 | 1.50 |
| 5.65 | 0.79 | 0.41 | 0.94 | 0.53 | 2.15 | 1.00 | 0.48 | 0.96 | 0.96 | 1.50 |
| 5.75 | 0.89 | 0.45 | 1.00 | 0.40 | 2.12 | 0.75 | 0.73 | 0.98 | 1.16 | 1.93 |
| 5.85 | 1.02 | 0.51 | 1.12 | 0.41 | 1.93 | 0.54 | 1.02 | 1.02 | 1.45 | 1.61 |
| 5.95 | 1.14 | 0.65 | 1.23 | 0.52 | 1.70 | 0.39 | 1.41 | 1.06 | 1.54 | 1.89 |

At 950 K:

| r (Å) | O–O | O–Co | O–Cu | O–Sr | Co–Co | Co–Cu | Co–Sr | Cu–Cu | Cu–Sr | Sr–Sr |
| --- | --- | --- | --- | --- | --- | --- | --- | --- | --- | --- |
| 1.65 | 0 | 0.45 | 0.25 | 0 | 0 | 0 | 0 | 0 | 0 | 0 |
| 1.75 | 0 | 5.32 | 3.53 | 0 | 0 | 0 | 0 | 0 | 0 | 0 |
| 1.85 | 0 | 10.56 | 6.75 | 0 | 0 | 0 | 0 | 0 | 0 | 0 |
| 1.95 | 0 | 7.89 | 3.50 | 0 | 0 | 0 | 0 | 0 | 0 | 0 |
| 2.05 | 0 | 3.44 | 1.11 | 0 | 0 | 0 | 0 | 0 | 0 | 0 |
| 2.15 | 0 | 1.03 | 0.34 | 0.17 | 0 | 0 | 0 | 0 | 0 | 0 |
| 2.25 | 0 | 0.28 | 0.23 | 1.17 | 0 | 0.01 | 0 | 0.07 | 0 | 0 |
| 2.35 | 0.01 | 0.08 | 0.21 | 3.36 | 0 | 0.01 | 0 | 0.29 | 0 | 0 |
| 2.45 | 0.03 | 0 | 0.14 | 4.97 | 0 | 0.09 | 0 | 0.87 | 0 | 0 |
| 2.55 | 0.16 | 0 | 0.18 | 4.47 | 0 | 0.27 | 0 | 1.48 | 0 | 0 |
| 2.65 | 0.37 | 0 | 0.22 | 3.08 | 0 | 0.78 | 0 | 1.67 | 0 | 0 |
| 2.75 | 0.81 | 0 | 0.28 | 1.95 | 0 | 1.41 | 0.02 | 1.93 | 0.03 | 0 |
| 2.85 | 1.26 | 0 | 0.36 | 1.24 | 0 | 2.11 | 0.16 | 1.80 | 0.12 | 0 |
| 2.95 | 1.52 | 0 | 0.52 | 0.86 | 0 | 2.77 | 0.42 | 1.77 | 0.41 | 0 |
| 3.05 | 1.72 | 0 | 0.70 | 0.58 | 0 | 3.31 | 1.39 | 1.65 | 0.73 | 0 |
| 3.15 | 1.77 | 0 | 0.86 | 0.44 | 0 | 3.12 | 2.97 | 1.57 | 1.30 | 0 |
| 3.25 | 1.57 | 0.01 | 1.04 | 0.41 | 0 | 2.55 | 4.30 | 1.32 | 1.91 | 0 |
| 3.35 | 1.39 | 0.02 | 1.22 | 0.48 | 0 | 1.77 | 5.17 | 1.09 | 2.97 | 0 |
| 3.45 | 1.42 | 0.03 | 1.38 | 0.48 | 0 | 1.36 | 4.74 | 0.81 | 3.49 | 0 |
| 3.55 | 1.73 | 0.07 | 1.44 | 0.51 | 0 | 1.00 | 3.99 | 0.70 | 3.93 | 0 |
| 3.65 | 1.98 | 0.14 | 1.45 | 0.56 | 0 | 0.99 | 3.63 | 0.61 | 3.87 | 0 |
| 3.75 | 1.64 | 0.23 | 1.41 | 0.59 | 0.01 | 0.97 | 3.10 | 0.55 | 3.36 | 0.03 |
| 3.85 | 1.20 | 0.32 | 1.36 | 0.63 | 0.01 | 0.87 | 2.16 | 0.53 | 2.95 | 0.03 |
| 3.95 | 0.92 | 0.50 | 1.28 | 0.61 | 0 | 0.79 | 1.27 | 0.49 | 2.13 | 0.17 |
| 4.05 | 0.80 | 0.66 | 1.23 | 0.67 | 0 | 0.69 | 0.61 | 0.51 | 1.52 | 0.55 |
| 4.15 | 0.75 | 0.85 | 1.12 | 0.71 | 0.03 | 0.71 | 0.33 | 0.51 | 1.01 | 0.82 |
| 4.25 | 0.72 | 1.16 | 1.11 | 0.74 | 0.13 | 0.68 | 0.08 | 0.62 | 0.71 | 1.29 |
| 4.35 | 0.77 | 1.42 | 1.09 | 0.83 | 0.26 | 0.68 | 0.02 | 0.65 | 0.48 | 1.72 |
| 4.45 | 0.80 | 1.83 | 1.10 | 0.89 | 0.35 | 0.68 | 0.01 | 0.75 | 0.24 | 1.76 |
| 4.55 | 0.89 | 2.14 | 1.08 | 1.03 | 0.73 | 0.62 | 0 | 0.81 | 0.14 | 1.64 |
| 4.65 | 0.95 | 2.39 | 1.05 | 1.10 | 1.14 | 0.64 | 0 | 0.93 | 0.06 | 1.22 |
| 4.75 | 0.99 | 2.64 | 1.04 | 1.15 | 1.38 | 0.77 | 0 | 0.97 | 0.06 | 0.62 |
| 4.85 | 0.98 | 2.38 | 0.95 | 1.23 | 1.74 | 0.96 | 0 | 1.07 | 0.05 | 0.42 |
| 4.95 | 0.92 | 2.02 | 0.88 | 1.38 | 1.35 | 1.12 | 0 | 1.09 | 0.06 | 0.29 |
| 5.05 | 0.82 | 1.50 | 0.76 | 1.47 | 1.26 | 1.34 | 0 | 1.08 | 0.10 | 0.28 |
| 5.15 | 0.74 | 1.20 | 0.76 | 1.44 | 0.96 | 1.56 | 0.02 | 1.06 | 0.19 | 0.45 |
| 5.25 | 0.68 | 0.87 | 0.73 | 1.39 | 0.96 | 1.67 | 0.03 | 0.96 | 0.28 | 0.63 |
| 5.35 | 0.66 | 0.70 | 0.73 | 1.30 | 1.27 | 1.63 | 0.07 | 0.97 | 0.43 | 0.79 |
| 5.45 | 0.67 | 0.52 | 0.77 | 1.08 | 1.34 | 1.55 | 0.13 | 0.90 | 0.61 | 1.15 |
| 5.55 | 0.72 | 0.46 | 0.85 | 0.84 | 1.85 | 1.32 | 0.30 | 0.93 | 0.74 | 1.26 |
| 5.65 | 0.81 | 0.45 | 0.93 | 0.66 | 2.01 | 1.09 | 0.42 | 0.98 | 0.97 | 1.55 |
| 5.75 | 0.90 | 0.45 | 1.02 | 0.51 | 1.91 | 0.77 | 0.72 | 1.00 | 1.18 | 1.83 |
| 5.85 | 1.04 | 0.55 | 1.08 | 0.48 | 2.01 | 0.63 | 1.09 | 1.04 | 1.39 | 1.53 |
| 5.95 | 1.21 | 0.65 | 1.18 | 0.56 | 2.06 | 0.49 | 1.37 | 1.11 | 1.56 | 1.90 |

At 1175 K:

| r (Å) | O–O | O–Co | O–Cu | O–Sr | Co–Co | Co–Cu | Co–Sr | Cu–Cu | Cu–Sr | Sr–Sr |
| --- | --- | --- | --- | --- | --- | --- | --- | --- | --- | --- |
| 1.55 | 0 | 0.01 | 0 | 0 | 0 | 0 | 0 | 0 | 0 | 0 |
| 1.65 | 0 | 0.68 | 0.48 | 0 | 0 | 0 | 0 | 0 | 0 | 0 |
| 1.75 | 0 | 5.17 | 3.52 | 0 | 0 | 0 | 0 | 0 | 0 | 0 |
| 1.85 | 0 | 9.51 | 6.24 | 0 | 0 | 0 | 0 | 0 | 0 | 0 |
| 1.95 | 0 | 7.44 | 3.49 | 0 | 0 | 0 | 0 | 0 | 0 | 0 |
| 2.05 | 0 | 4.28 | 1.32 | 0.01 | 0 | 0 | 0 | 0 | 0 | 0 |
| 2.15 | 0 | 1.38 | 0.48 | 0.28 | 0 | 0 | 0 | 0.02 | 0 | 0 |
| 2.25 | 0 | 0.40 | 0.28 | 1.53 | 0 | 0.01 | 0 | 0.17 | 0 | 0 |
| 2.35 | 0.01 | 0.12 | 0.21 | 3.32 | 0 | 0.05 | 0 | 0.52 | 0 | 0 |
| 2.45 | 0.04 | 0.03 | 0.21 | 4.42 | 0 | 0.17 | 0 | 0.97 | 0 | 0 |
| 2.55 | 0.18 | 0.03 | 0.17 | 3.94 | 0 | 0.51 | 0 | 1.24 | 0 | 0 |
| 2.65 | 0.42 | 0.02 | 0.26 | 2.98 | 0 | 0.83 | 0 | 1.65 | 0.02 | 0 |
| 2.75 | 0.76 | 0 | 0.36 | 2.04 | 0 | 1.61 | 0.06 | 1.67 | 0.09 | 0 |
| 2.85 | 1.18 | 0.01 | 0.41 | 1.46 | 0 | 2.23 | 0.26 | 1.67 | 0.21 | 0 |
| 2.95 | 1.59 | 0.01 | 0.54 | 0.97 | 0 | 2.66 | 0.56 | 1.72 | 0.49 | 0 |
| 3.05 | 1.72 | 0.01 | 0.65 | 0.68 | 0 | 2.89 | 1.72 | 1.55 | 0.84 | 0 |
| 3.15 | 1.72 | 0 | 0.88 | 0.54 | 0 | 2.89 | 2.63 | 1.46 | 1.50 | 0 |
| 3.25 | 1.52 | 0.01 | 1.02 | 0.52 | 0 | 2.52 | 4.06 | 1.38 | 2.09 | 0 |
| 3.35 | 1.42 | 0.02 | 1.17 | 0.48 | 0 | 1.96 | 4.28 | 1.08 | 2.75 | 0 |
| 3.45 | 1.49 | 0.05 | 1.23 | 0.47 | 0 | 1.48 | 4.33 | 0.97 | 3.17 | 0.01 |
| 3.55 | 1.76 | 0.10 | 1.34 | 0.53 | 0.01 | 1.03 | 4.10 | 0.78 | 3.68 | 0 |
| 3.65 | 1.87 | 0.14 | 1.39 | 0.50 | 0.03 | 1.00 | 3.53 | 0.62 | 3.67 | 0.04 |
| 3.75 | 1.51 | 0.24 | 1.39 | 0.55 | 0 | 0.82 | 3.20 | 0.56 | 3.25 | 0.08 |
| 3.85 | 1.19 | 0.36 | 1.36 | 0.65 | 0.01 | 0.81 | 2.27 | 0.49 | 2.64 | 0.05 |
| 3.95 | 1.00 | 0.48 | 1.26 | 0.63 | 0.01 | 0.67 | 1.50 | 0.53 | 2.12 | 0.29 |
| 4.05 | 0.82 | 0.68 | 1.21 | 0.65 | 0.06 | 0.72 | 0.91 | 0.56 | 1.60 | 0.56 |
| 4.15 | 0.78 | 0.86 | 1.20 | 0.71 | 0.09 | 0.77 | 0.55 | 0.53 | 1.15 | 0.83 |
| 4.25 | 0.82 | 1.13 | 1.17 | 0.75 | 0.14 | 0.79 | 0.23 | 0.70 | 0.82 | 1.39 |
| 4.35 | 0.85 | 1.45 | 1.13 | 0.88 | 0.29 | 0.68 | 0.10 | 0.68 | 0.56 | 1.23 |
| 4.45 | 0.83 | 1.81 | 1.09 | 0.96 | 0.46 | 0.73 | 0.04 | 0.78 | 0.37 | 1.50 |
| 4.55 | 0.91 | 2.14 | 1.13 | 0.96 | 0.66 | 0.68 | 0.02 | 0.85 | 0.27 | 1.35 |
| 4.65 | 0.94 | 2.21 | 1.07 | 1.11 | 0.97 | 0.80 | 0 | 0.85 | 0.15 | 1.06 |
| 4.75 | 0.91 | 2.32 | 0.99 | 1.14 | 1.31 | 0.81 | 0 | 0.99 | 0.11 | 0.92 |
| 4.85 | 0.90 | 2.25 | 0.95 | 1.29 | 1.39 | 0.90 | 0.01 | 1.03 | 0.10 | 0.73 |
| 4.95 | 0.83 | 1.97 | 0.85 | 1.43 | 1.25 | 1.09 | 0.01 | 1.02 | 0.11 | 0.44 |
| 5.05 | 0.79 | 1.66 | 0.80 | 1.41 | 1.29 | 1.29 | 0.02 | 1.06 | 0.13 | 0.48 |
| 5.15 | 0.76 | 1.29 | 0.78 | 1.45 | 1.07 | 1.41 | 0.03 | 0.99 | 0.20 | 0.58 |
| 5.25 | 0.73 | 0.95 | 0.73 | 1.32 | 1.04 | 1.50 | 0.07 | 0.98 | 0.28 | 0.73 |
| 5.35 | 0.69 | 0.73 | 0.77 | 1.24 | 1.27 | 1.47 | 0.12 | 0.97 | 0.46 | 0.85 |
| 5.45 | 0.72 | 0.64 | 0.84 | 1.00 | 1.40 | 1.40 | 0.27 | 0.97 | 0.59 | 0.90 |
| 5.55 | 0.74 | 0.54 | 0.85 | 0.82 | 1.57 | 1.26 | 0.41 | 1.01 | 0.73 | 1.14 |
| 5.65 | 0.83 | 0.50 | 0.92 | 0.71 | 1.93 | 1.09 | 0.56 | 1.04 | 0.94 | 1.35 |
| 5.75 | 0.94 | 0.51 | 1.01 | 0.60 | 2.02 | 0.87 | 0.78 | 1.02 | 1.22 | 1.47 |
| 5.85 | 1.04 | 0.55 | 1.06 | 0.54 | 2.17 | 0.75 | 1.03 | 1.03 | 1.38 | 1.74 |
| 5.95 | 1.20 | 0.63 | 1.15 | 0.60 | 2.26 | 0.62 | 1.31 | 1.10 | 1.49 | 1.98 |

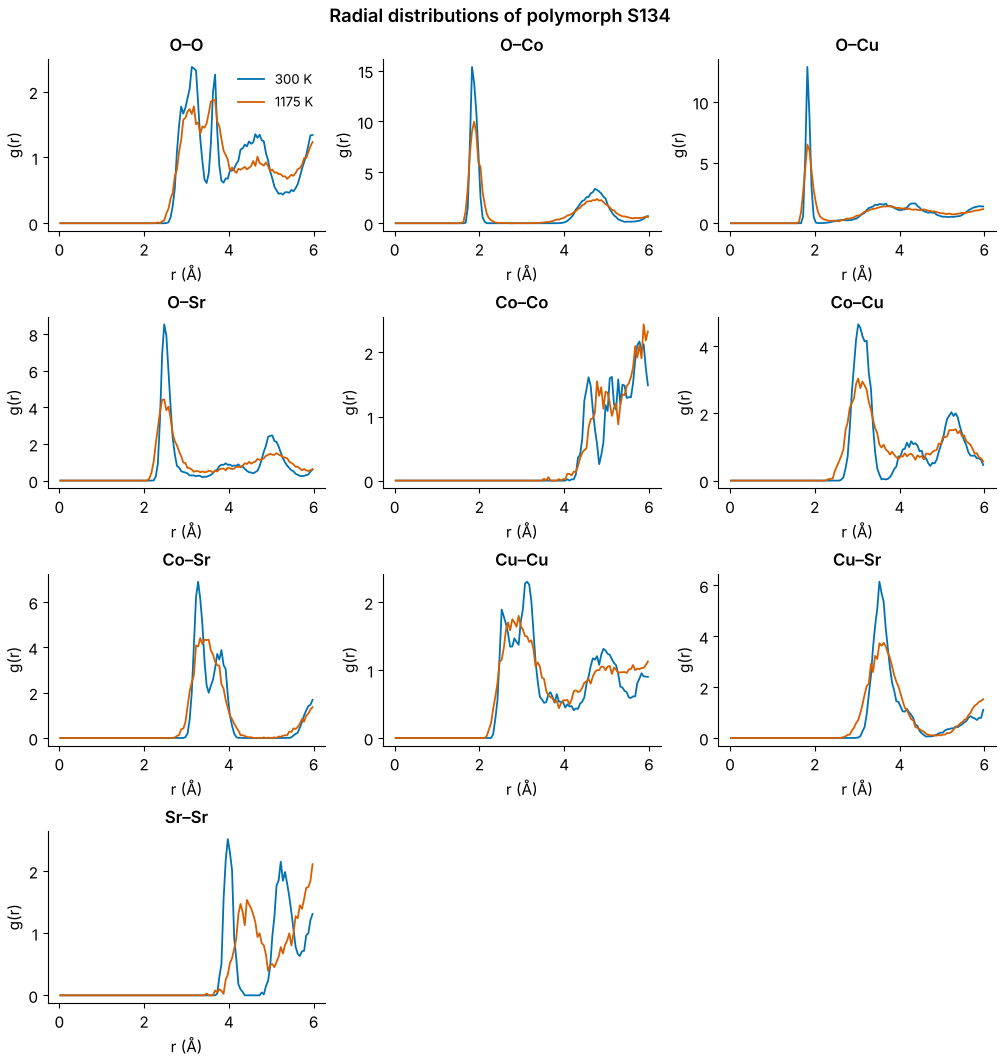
The radial distribution of each pair of elements in polymorph S134, at 300 and 1175 K.

The number of neighbours is the integral of 4πr²ρ g(r) out to the minimum after the first peak, on the finer steps. A peak under 0.8 doesn't count, and a pair is left out unless g(r), smoothed, then falls to under 1 and under 0.6 of the peak within the range gathered.

| T (K) | Pair | Peak (Å) | Height | Minimum (Å) | Of the second round the first | Of the first round the second |
| --- | --- | --- | --- | --- | --- | --- |
| 300 | O–O | 3.12 | 2.4 | 3.50 | 4.53 | 4.53 |
| 525 | O–O | 3.12 | 2.1 | 3.50 | 4.47 | 4.47 |
| 300 | O–Co | 1.83 | 15.4 | 2.30 | 1.00 | 4.00 |
| 525 | O–Co | 1.83 | 13.0 | 2.65 | 1.00 | 4.00 |
| 750 | O–Co | 1.83 | 10.9 | 2.55 | 1.00 | 4.00 |
| 950 | O–Co | 1.88 | 10.7 | 2.80 | 1.00 | 4.00 |
| 1175 | O–Co | 1.88 | 10.0 | 2.80 | 1.00 | 4.00 |
| 300 | O–Cu | 1.83 | 12.9 | 2.15 | 1.50 | 2.00 |
| 525 | O–Cu | 1.83 | 9.4 | 2.25 | 1.52 | 2.03 |
| 750 | O–Cu | 1.83 | 8.0 | 2.45 | 1.60 | 2.14 |
| 950 | O–Cu | 1.83 | 7.1 | 2.50 | 1.64 | 2.19 |
| 1175 | O–Cu | 1.83 | 6.5 | 2.55 | 1.67 | 2.22 |
| 300 | O–Sr | 2.48 | 8.5 | 3.45 | 1.48 | 5.90 |
| 525 | O–Sr | 2.48 | 6.4 | 3.35 | 1.45 | 5.78 |
| 750 | O–Sr | 2.48 | 6.0 | 3.45 | 1.51 | 6.05 |
| 950 | O–Sr | 2.48 | 5.2 | 3.25 | 1.43 | 5.71 |
| 1175 | O–Sr | 2.48 | 4.4 | 3.40 | 1.50 | 5.99 |
| 300 | Co–Co | 4.58 | 1.6 | 4.85 | 1.00 | 1.00 |
| 750 | Co–Co | 4.78 | 1.8 | 5.20 | 2.08 | 2.08 |
| 300 | Co–Cu | 3.03 | 4.6 | 3.70 | 6.01 | 2.00 |
| 525 | Co–Cu | 3.08 | 4.3 | 3.70 | 6.05 | 2.02 |
| 750 | Co–Cu | 3.03 | 3.8 | 4.70 | 9.75 | 3.25 |
| 950 | Co–Cu | 3.03 | 3.4 | 4.60 | 9.29 | 3.10 |
| 1175 | Co–Cu | 3.03 | 3.0 | 4.00 | 6.95 | 2.32 |
| 525 | Co–Sr | 3.33 | 5.9 | 4.55 | 4.00 | 4.00 |
| 750 | Co–Sr | 3.33 | 5.1 | 4.55 | 4.00 | 4.00 |
| 950 | Co–Sr | 3.38 | 5.2 | 4.60 | 4.00 | 4.00 |
| 1175 | Co–Sr | 3.33 | 4.4 | 4.70 | 4.00 | 4.00 |
| 525 | Cu–Cu | 3.12 | 2.0 | 4.10 | 5.39 | 5.39 |
| 750 | Cu–Cu | 2.73 | 1.9 | 3.95 | 5.00 | 5.00 |
| 950 | Cu–Cu | 2.78 | 2.0 | 4.00 | 5.16 | 5.16 |
| 1175 | Cu–Cu | 2.93 | 1.8 | 3.90 | 4.83 | 4.83 |
| 300 | Cu–Sr | 3.53 | 6.1 | 4.75 | 4.01 | 12.03 |
| 525 | Cu–Sr | 3.58 | 4.9 | 4.75 | 4.01 | 12.02 |
| 750 | Cu–Sr | 3.62 | 4.5 | 4.80 | 4.00 | 12.00 |
| 950 | Cu–Sr | 3.58 | 4.1 | 4.90 | 4.01 | 12.03 |
| 1175 | Cu–Sr | 3.62 | 3.7 | 4.90 | 4.01 | 12.02 |
| 300 | Sr–Sr | 3.98 | 2.5 | 4.50 | 1.00 | 1.00 |
| 525 | Sr–Sr | 3.98 | 1.9 | 4.55 | 1.00 | 1.00 |
| 750 | Sr–Sr | 4.38 | 2.1 | 5.05 | 2.01 | 2.01 |
| 950 | Sr–Sr | 4.48 | 1.8 | 5.00 | 1.99 | 1.99 |
| 1175 | Sr–Sr | 4.42 | 1.5 | 5.05 | 2.02 | 2.02 |

### Vibrational spectra

Each element's spectrum is the power of the Fourier transform of its velocities, in overlapping windows of 4 ps, with the frequencies corrected for the time step. For comparison the 648 harmonic modes of the same box were found at 0 K by finite displacements, up to 21.1 THz, and none is imaginary beyond 0.3i THz. The difference between the two is from expansion and anharmonic motion.

The spectrum of O in 1/THz, smoothed by a Gaussian of σ = 0.30 THz, up to 24.2 THz and without the empty rows:

| THz | Harmonic | 300 K | 525 K | 750 K | 950 K | 1175 K |
| --- | --- | --- | --- | --- | --- | --- |
| 0.25 | 0.003 | 0.001 | 0.002 | 0.001 | 0.002 | 0.003 |
| 0.75 | 0.010 | 0.009 | 0.010 | 0.010 | 0.010 | 0.013 |
| 1.25 | 0.023 | 0.022 | 0.023 | 0.024 | 0.025 | 0.027 |
| 1.75 | 0.027 | 0.028 | 0.031 | 0.031 | 0.032 | 0.033 |
| 2.25 | 0.025 | 0.026 | 0.028 | 0.031 | 0.032 | 0.033 |
| 2.75 | 0.027 | 0.027 | 0.028 | 0.031 | 0.033 | 0.034 |
| 3.25 | 0.027 | 0.027 | 0.029 | 0.031 | 0.035 | 0.035 |
| 3.75 | 0.026 | 0.025 | 0.029 | 0.034 | 0.037 | 0.038 |
| 4.25 | 0.025 | 0.025 | 0.032 | 0.038 | 0.041 | 0.040 |
| 4.75 | 0.035 | 0.035 | 0.036 | 0.039 | 0.044 | 0.042 |
| 5.25 | 0.034 | 0.036 | 0.037 | 0.038 | 0.044 | 0.047 |
| 5.75 | 0.027 | 0.037 | 0.043 | 0.045 | 0.048 | 0.049 |
| 6.25 | 0.041 | 0.051 | 0.050 | 0.052 | 0.049 | 0.049 |
| 6.75 | 0.064 | 0.055 | 0.048 | 0.044 | 0.044 | 0.046 |
| 7.25 | 0.054 | 0.044 | 0.042 | 0.035 | 0.040 | 0.044 |
| 7.75 | 0.019 | 0.041 | 0.040 | 0.037 | 0.039 | 0.044 |
| 8.25 | 0.045 | 0.049 | 0.038 | 0.040 | 0.042 | 0.045 |
| 8.75 | 0.056 | 0.037 | 0.032 | 0.046 | 0.047 | 0.047 |
| 9.25 | 0.033 | 0.020 | 0.027 | 0.050 | 0.049 | 0.049 |
| 9.75 | 0.003 | 0.015 | 0.028 | 0.048 | 0.047 | 0.050 |
| 10.25 | 0.000 | 0.021 | 0.037 | 0.043 | 0.047 | 0.049 |
| 10.75 | 0.012 | 0.041 | 0.051 | 0.044 | 0.047 | 0.051 |
| 11.25 | 0.057 | 0.069 | 0.066 | 0.046 | 0.047 | 0.051 |
| 11.75 | 0.090 | 0.076 | 0.064 | 0.044 | 0.048 | 0.054 |
| 12.25 | 0.092 | 0.054 | 0.056 | 0.044 | 0.051 | 0.059 |
| 12.75 | 0.036 | 0.054 | 0.059 | 0.051 | 0.059 | 0.062 |
| 13.25 | 0.057 | 0.065 | 0.063 | 0.060 | 0.065 | 0.067 |
| 13.75 | 0.071 | 0.067 | 0.060 | 0.069 | 0.067 | 0.068 |
| 14.25 | 0.071 | 0.059 | 0.061 | 0.076 | 0.071 | 0.069 |
| 14.75 | 0.054 | 0.061 | 0.064 | 0.074 | 0.071 | 0.066 |
| 15.25 | 0.050 | 0.068 | 0.064 | 0.074 | 0.069 | 0.065 |
| 15.75 | 0.066 | 0.070 | 0.060 | 0.072 | 0.068 | 0.066 |
| 16.25 | 0.084 | 0.060 | 0.048 | 0.069 | 0.066 | 0.066 |
| 16.75 | 0.062 | 0.038 | 0.043 | 0.062 | 0.064 | 0.064 |
| 17.25 | 0.018 | 0.031 | 0.057 | 0.057 | 0.065 | 0.060 |
| 17.75 | 0.011 | 0.063 | 0.079 | 0.060 | 0.064 | 0.057 |
| 18.25 | 0.075 | 0.094 | 0.080 | 0.067 | 0.061 | 0.052 |
| 18.75 | 0.113 | 0.081 | 0.077 | 0.070 | 0.055 | 0.042 |
| 19.25 | 0.077 | 0.076 | 0.081 | 0.063 | 0.043 | 0.032 |
| 19.75 | 0.061 | 0.091 | 0.072 | 0.045 | 0.030 | 0.023 |
| 20.25 | 0.107 | 0.072 | 0.048 | 0.025 | 0.019 | 0.016 |
| 20.75 | 0.085 | 0.039 | 0.022 | 0.014 | 0.013 | 0.012 |
| 21.25 | 0.043 | 0.012 | 0.011 | 0.010 | 0.009 | 0.010 |
| 21.75 | 0.003 | 0.005 | 0.007 | 0.007 | 0.007 | 0.008 |
| 22.25 | 0.000 | 0.003 | 0.005 | 0.005 | 0.006 | 0.006 |
| 22.75 | 0.000 | 0.002 | 0.004 | 0.004 | 0.005 | 0.005 |
| 23.25 | 0.000 | 0.002 | 0.003 | 0.003 | 0.004 | 0.005 |
| 23.75 | 0.000 | 0.001 | 0.002 | 0.003 | 0.004 | 0.004 |
| 24.25 | 0.000 | 0.001 | 0.002 | 0.003 | 0.003 | 0.004 |

The spectrum of Co in 1/THz, smoothed by a Gaussian of σ = 0.30 THz, up to 24.2 THz and without the empty rows:

| THz | Harmonic | 300 K | 525 K | 750 K | 950 K | 1175 K |
| --- | --- | --- | --- | --- | --- | --- |
| 0.25 | 0.008 | 0.003 | 0.003 | 0.003 | 0.004 | 0.006 |
| 0.75 | 0.023 | 0.021 | 0.024 | 0.026 | 0.023 | 0.032 |
| 1.25 | 0.067 | 0.060 | 0.065 | 0.065 | 0.061 | 0.070 |
| 1.75 | 0.099 | 0.097 | 0.107 | 0.092 | 0.091 | 0.090 |
| 2.25 | 0.089 | 0.095 | 0.095 | 0.092 | 0.092 | 0.092 |
| 2.75 | 0.079 | 0.088 | 0.079 | 0.086 | 0.091 | 0.095 |
| 3.25 | 0.076 | 0.077 | 0.078 | 0.077 | 0.092 | 0.098 |
| 3.75 | 0.073 | 0.078 | 0.088 | 0.091 | 0.107 | 0.119 |
| 4.25 | 0.115 | 0.109 | 0.126 | 0.126 | 0.128 | 0.141 |
| 4.75 | 0.154 | 0.144 | 0.148 | 0.136 | 0.143 | 0.154 |
| 5.25 | 0.168 | 0.169 | 0.169 | 0.154 | 0.166 | 0.175 |
| 5.75 | 0.155 | 0.179 | 0.180 | 0.180 | 0.180 | 0.164 |
| 6.25 | 0.157 | 0.169 | 0.158 | 0.172 | 0.156 | 0.132 |
| 6.75 | 0.144 | 0.119 | 0.099 | 0.122 | 0.108 | 0.092 |
| 7.25 | 0.078 | 0.057 | 0.051 | 0.066 | 0.064 | 0.058 |
| 7.75 | 0.019 | 0.027 | 0.033 | 0.041 | 0.040 | 0.041 |
| 8.25 | 0.013 | 0.022 | 0.024 | 0.030 | 0.030 | 0.032 |
| 8.75 | 0.019 | 0.016 | 0.018 | 0.024 | 0.026 | 0.026 |
| 9.25 | 0.011 | 0.009 | 0.016 | 0.021 | 0.024 | 0.024 |
| 9.75 | 0.001 | 0.009 | 0.018 | 0.021 | 0.022 | 0.022 |
| 10.25 | 0.000 | 0.015 | 0.024 | 0.021 | 0.021 | 0.021 |
| 10.75 | 0.010 | 0.029 | 0.031 | 0.022 | 0.021 | 0.021 |
| 11.25 | 0.042 | 0.044 | 0.038 | 0.022 | 0.020 | 0.020 |
| 11.75 | 0.050 | 0.046 | 0.033 | 0.020 | 0.019 | 0.020 |
| 12.25 | 0.053 | 0.028 | 0.024 | 0.018 | 0.019 | 0.020 |
| 12.75 | 0.015 | 0.019 | 0.021 | 0.017 | 0.020 | 0.020 |
| 13.25 | 0.011 | 0.019 | 0.021 | 0.018 | 0.021 | 0.021 |
| 13.75 | 0.018 | 0.023 | 0.021 | 0.020 | 0.020 | 0.020 |
| 14.25 | 0.029 | 0.025 | 0.021 | 0.021 | 0.019 | 0.019 |
| 14.75 | 0.027 | 0.022 | 0.019 | 0.021 | 0.019 | 0.018 |
| 15.25 | 0.016 | 0.019 | 0.016 | 0.020 | 0.017 | 0.017 |
| 15.75 | 0.017 | 0.017 | 0.013 | 0.019 | 0.017 | 0.016 |
| 16.25 | 0.019 | 0.014 | 0.010 | 0.019 | 0.016 | 0.015 |
| 16.75 | 0.013 | 0.009 | 0.009 | 0.018 | 0.016 | 0.014 |
| 17.25 | 0.003 | 0.007 | 0.012 | 0.015 | 0.014 | 0.012 |
| 17.75 | 0.003 | 0.015 | 0.017 | 0.013 | 0.013 | 0.011 |
| 18.25 | 0.020 | 0.020 | 0.016 | 0.013 | 0.011 | 0.009 |
| 18.75 | 0.024 | 0.016 | 0.014 | 0.013 | 0.010 | 0.007 |
| 19.25 | 0.014 | 0.014 | 0.015 | 0.012 | 0.008 | 0.006 |
| 19.75 | 0.010 | 0.016 | 0.014 | 0.008 | 0.006 | 0.005 |
| 20.25 | 0.016 | 0.016 | 0.011 | 0.005 | 0.004 | 0.004 |
| 20.75 | 0.019 | 0.011 | 0.005 | 0.003 | 0.003 | 0.003 |
| 21.25 | 0.014 | 0.003 | 0.003 | 0.002 | 0.002 | 0.002 |
| 21.75 | 0.001 | 0.001 | 0.002 | 0.002 | 0.002 | 0.002 |
| 22.25 | 0.000 | 0.001 | 0.001 | 0.001 | 0.001 | 0.002 |
| 22.75 | 0.000 | 0.001 | 0.001 | 0.001 | 0.001 | 0.001 |
| 23.25 | 0.000 | 0.000 | 0.001 | 0.001 | 0.001 | 0.001 |
| 23.75 | 0.000 | 0.000 | 0.001 | 0.001 | 0.001 | 0.001 |
| 24.25 | 0.000 | 0.000 | 0.001 | 0.001 | 0.001 | 0.001 |

The spectrum of Cu in 1/THz, smoothed by a Gaussian of σ = 0.30 THz, up to 24.2 THz and without the empty rows:

| THz | Harmonic | 300 K | 525 K | 750 K | 950 K | 1175 K |
| --- | --- | --- | --- | --- | --- | --- |
| 0.25 | 0.010 | 0.004 | 0.005 | 0.005 | 0.007 | 0.011 |
| 0.75 | 0.030 | 0.031 | 0.035 | 0.037 | 0.039 | 0.051 |
| 1.25 | 0.077 | 0.083 | 0.090 | 0.097 | 0.104 | 0.119 |
| 1.75 | 0.120 | 0.135 | 0.153 | 0.153 | 0.167 | 0.180 |
| 2.25 | 0.179 | 0.202 | 0.207 | 0.230 | 0.234 | 0.244 |
| 2.75 | 0.292 | 0.300 | 0.282 | 0.298 | 0.292 | 0.284 |
| 3.25 | 0.311 | 0.313 | 0.300 | 0.291 | 0.285 | 0.265 |
| 3.75 | 0.253 | 0.236 | 0.231 | 0.232 | 0.222 | 0.203 |
| 4.25 | 0.153 | 0.136 | 0.150 | 0.145 | 0.139 | 0.132 |
| 4.75 | 0.102 | 0.089 | 0.100 | 0.083 | 0.083 | 0.083 |
| 5.25 | 0.071 | 0.069 | 0.065 | 0.053 | 0.057 | 0.059 |
| 5.75 | 0.054 | 0.054 | 0.052 | 0.045 | 0.048 | 0.048 |
| 6.25 | 0.049 | 0.048 | 0.045 | 0.044 | 0.041 | 0.040 |
| 6.75 | 0.044 | 0.036 | 0.029 | 0.034 | 0.030 | 0.029 |
| 7.25 | 0.022 | 0.018 | 0.016 | 0.021 | 0.020 | 0.020 |
| 7.75 | 0.006 | 0.008 | 0.009 | 0.013 | 0.013 | 0.014 |
| 8.25 | 0.004 | 0.006 | 0.007 | 0.009 | 0.010 | 0.011 |
| 8.75 | 0.004 | 0.004 | 0.005 | 0.007 | 0.008 | 0.009 |
| 9.25 | 0.002 | 0.002 | 0.004 | 0.006 | 0.007 | 0.008 |
| 9.75 | 0.000 | 0.002 | 0.004 | 0.005 | 0.006 | 0.007 |
| 10.25 | 0.000 | 0.003 | 0.005 | 0.005 | 0.006 | 0.007 |
| 10.75 | 0.001 | 0.004 | 0.006 | 0.006 | 0.006 | 0.006 |
| 11.25 | 0.004 | 0.008 | 0.008 | 0.005 | 0.005 | 0.006 |
| 11.75 | 0.009 | 0.009 | 0.007 | 0.005 | 0.005 | 0.006 |
| 12.25 | 0.010 | 0.006 | 0.006 | 0.004 | 0.006 | 0.007 |
| 12.75 | 0.004 | 0.006 | 0.007 | 0.005 | 0.006 | 0.007 |
| 13.25 | 0.005 | 0.008 | 0.008 | 0.006 | 0.007 | 0.008 |
| 13.75 | 0.007 | 0.010 | 0.009 | 0.008 | 0.008 | 0.009 |
| 14.25 | 0.013 | 0.011 | 0.010 | 0.010 | 0.010 | 0.010 |
| 14.75 | 0.012 | 0.011 | 0.011 | 0.011 | 0.011 | 0.010 |
| 15.25 | 0.007 | 0.013 | 0.013 | 0.013 | 0.012 | 0.010 |
| 15.75 | 0.012 | 0.017 | 0.014 | 0.014 | 0.012 | 0.011 |
| 16.25 | 0.021 | 0.016 | 0.011 | 0.013 | 0.011 | 0.011 |
| 16.75 | 0.017 | 0.010 | 0.008 | 0.011 | 0.010 | 0.010 |
| 17.25 | 0.006 | 0.005 | 0.009 | 0.009 | 0.010 | 0.010 |
| 17.75 | 0.001 | 0.008 | 0.012 | 0.009 | 0.010 | 0.010 |
| 18.25 | 0.008 | 0.013 | 0.013 | 0.010 | 0.010 | 0.009 |
| 18.75 | 0.016 | 0.013 | 0.013 | 0.011 | 0.010 | 0.008 |
| 19.25 | 0.012 | 0.014 | 0.013 | 0.011 | 0.008 | 0.006 |
| 19.75 | 0.011 | 0.017 | 0.012 | 0.008 | 0.006 | 0.004 |
| 20.25 | 0.019 | 0.011 | 0.007 | 0.004 | 0.003 | 0.003 |
| 20.75 | 0.011 | 0.005 | 0.003 | 0.002 | 0.002 | 0.002 |
| 21.25 | 0.005 | 0.002 | 0.002 | 0.002 | 0.002 | 0.002 |
| 21.75 | 0.000 | 0.001 | 0.001 | 0.001 | 0.001 | 0.001 |
| 22.25 | 0.000 | 0.000 | 0.001 | 0.001 | 0.001 | 0.001 |
| 22.75 | 0.000 | 0.000 | 0.001 | 0.001 | 0.001 | 0.001 |
| 23.25 | 0.000 | 0.000 | 0.000 | 0.000 | 0.001 | 0.001 |
| 23.75 | 0.000 | 0.000 | 0.000 | 0.000 | 0.001 | 0.001 |
| 24.25 | 0.000 | 0.000 | 0.000 | 0.000 | 0.000 | 0.001 |

The spectrum of Sr in 1/THz, smoothed by a Gaussian of σ = 0.30 THz, up to 24.2 THz and without the empty rows:

| THz | Harmonic | 300 K | 525 K | 750 K | 950 K | 1175 K |
| --- | --- | --- | --- | --- | --- | --- |
| 0.25 | 0.019 | 0.009 | 0.010 | 0.007 | 0.008 | 0.012 |
| 0.75 | 0.068 | 0.066 | 0.062 | 0.055 | 0.051 | 0.067 |
| 1.25 | 0.147 | 0.149 | 0.140 | 0.139 | 0.138 | 0.154 |
| 1.75 | 0.155 | 0.166 | 0.179 | 0.174 | 0.183 | 0.189 |
| 2.25 | 0.140 | 0.154 | 0.163 | 0.179 | 0.193 | 0.196 |
| 2.75 | 0.146 | 0.167 | 0.186 | 0.208 | 0.219 | 0.236 |
| 3.25 | 0.215 | 0.235 | 0.262 | 0.250 | 0.249 | 0.255 |
| 3.75 | 0.264 | 0.260 | 0.265 | 0.245 | 0.236 | 0.225 |
| 4.25 | 0.209 | 0.191 | 0.185 | 0.184 | 0.174 | 0.157 |
| 4.75 | 0.133 | 0.124 | 0.121 | 0.128 | 0.126 | 0.114 |
| 5.25 | 0.108 | 0.105 | 0.097 | 0.095 | 0.099 | 0.097 |
| 5.75 | 0.085 | 0.092 | 0.090 | 0.084 | 0.087 | 0.080 |
| 6.25 | 0.095 | 0.104 | 0.085 | 0.081 | 0.073 | 0.062 |
| 6.75 | 0.103 | 0.078 | 0.057 | 0.056 | 0.049 | 0.041 |
| 7.25 | 0.052 | 0.034 | 0.028 | 0.029 | 0.027 | 0.025 |
| 7.75 | 0.012 | 0.015 | 0.016 | 0.016 | 0.017 | 0.017 |
| 8.25 | 0.008 | 0.012 | 0.011 | 0.012 | 0.012 | 0.013 |
| 8.75 | 0.010 | 0.009 | 0.008 | 0.010 | 0.011 | 0.010 |
| 9.25 | 0.007 | 0.005 | 0.006 | 0.010 | 0.009 | 0.008 |
| 9.75 | 0.001 | 0.003 | 0.004 | 0.008 | 0.007 | 0.007 |
| 10.25 | 0.000 | 0.002 | 0.003 | 0.005 | 0.005 | 0.005 |
| 10.75 | 0.000 | 0.002 | 0.003 | 0.004 | 0.004 | 0.004 |
| 11.25 | 0.002 | 0.003 | 0.003 | 0.003 | 0.003 | 0.003 |
| 11.75 | 0.004 | 0.003 | 0.003 | 0.003 | 0.003 | 0.003 |
| 12.25 | 0.004 | 0.002 | 0.002 | 0.002 | 0.002 | 0.002 |
| 12.75 | 0.001 | 0.002 | 0.002 | 0.002 | 0.002 | 0.002 |
| 13.25 | 0.001 | 0.001 | 0.001 | 0.002 | 0.002 | 0.002 |
| 13.75 | 0.001 | 0.001 | 0.001 | 0.001 | 0.001 | 0.001 |
| 14.25 | 0.001 | 0.001 | 0.001 | 0.001 | 0.001 | 0.001 |
| 14.75 | 0.000 | 0.001 | 0.001 | 0.001 | 0.001 | 0.001 |
| 15.25 | 0.000 | 0.001 | 0.001 | 0.001 | 0.001 | 0.001 |
| 15.75 | 0.000 | 0.000 | 0.001 | 0.001 | 0.001 | 0.001 |
| 16.25 | 0.000 | 0.000 | 0.000 | 0.001 | 0.001 | 0.001 |
| 16.75 | 0.000 | 0.000 | 0.000 | 0.001 | 0.001 | 0.001 |
| 17.25 | 0.000 | 0.000 | 0.000 | 0.000 | 0.001 | 0.001 |

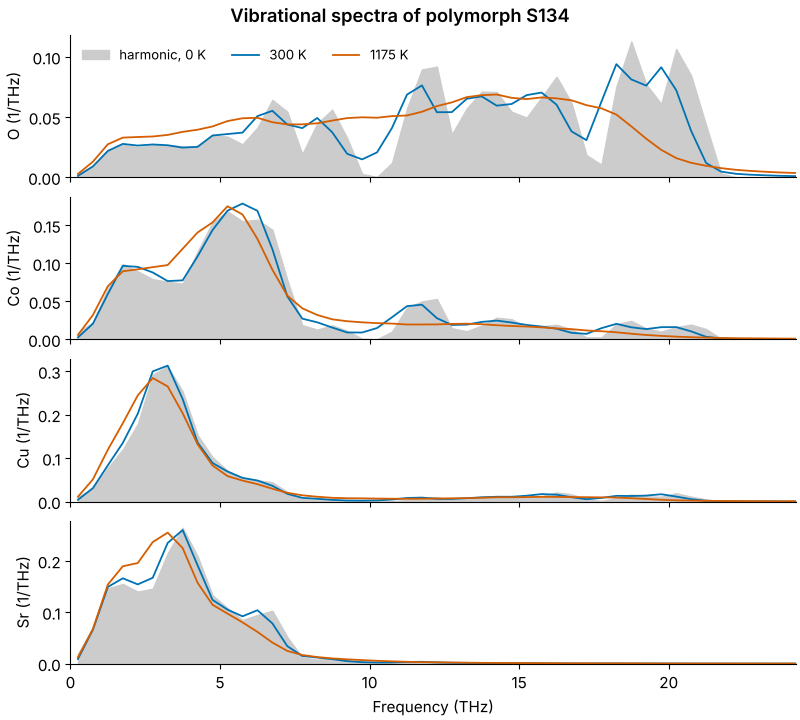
Each element's vibrational spectrum in polymorph S134, from its velocities at 300 and 1175 K, over the harmonic spectrum of the same box at 0 K (grey). Each curve has an area of 1.

Each element's mean frequency is the first moment of its spectrum before smoothing, from 0.2 THz to a quarter above the highest harmonic mode. Broad tails count in it, so it can rise while the peaks fall. The table has it in THz, with the error from the scatter between parts of the run, and its change from the harmonic one.

| Element | Harmonic | 300 K | 525 K | 750 K | 950 K | 1175 K |
| --- | --- | --- | --- | --- | --- | --- |
| O | 13.09 | 12.81 ± 0.07 (−2.2%) | 12.55 ± 0.04 (−4.1%) | 12.15 ± 0.06 (−7.1%) | 11.84 ± 0.03 (−9.5%) | 11.56 ± 0.05 (−11.7%) |
| Co | 6.97 | 6.97 ± 0.05 (−0.0%) | 6.76 ± 0.03 (−3.0%) | 6.70 ± 0.04 (−3.9%) | 6.52 ± 0.01 (−6.5%) | 6.33 ± 0.04 (−9.2%) |
| Cu | 4.85 | 4.85 ± 0.07 (−0.1%) | 4.72 ± 0.04 (−2.7%) | 4.57 ± 0.04 (−5.9%) | 4.51 ± 0.04 (−7.2%) | 4.39 ± 0.02 (−9.5%) |
| Sr | 3.84 | 3.82 ± 0.05 (−0.6%) | 3.74 ± 0.03 (−2.7%) | 3.78 ± 0.04 (−1.5%) | 3.75 ± 0.06 (−2.3%) | 3.63 ± 0.02 (−5.4%) |

## Ion migration in SrCoCu3O4, polymorph S134

Barriers to a vacancy's hops by the climbing-image nudged elastic band, and its diffusion by molecular dynamics, in a learned interatomic potential that is given the cell's charge. It asks whether any ion moves easily enough to conduct. Only single vacancies are followed. Interstitials, the cost of making a vacancy, its trapping by dopants, grain boundaries and electronic conduction are left out, and the nuclei are classical. Runs with vacancies were made only for Cu, which needn't be the most mobile ion. No barrier was checked in DFT.

### The cell

The hops below are between the numbered atoms of the cell as the potential relaxed it.

Relaxed again in the learned potential, the cell has 36 atoms, with a = 6.269, b = 6.391 and c = 13.153 Å, α = 91.0°, β = 90.0° and γ = 90.0°. Its volume is 14.636 Å³ per atom, 2.3% more than in r²SCAN+rVV10. This is the smallest cell with its shortest edges, and all directions below refer to it.

(This table is printed above, under “Molecular dynamics of SrCoCu3O4, polymorph S134”.)

### Hops of a Cu vacancy

Taking out one Cu ion leaves a cell of charge -1, by the nominal charges, and that was given to the potential. The box was 2×2×1 cells, with 144 sites and a width of 12.5 Å. All energies are differences at one charge. In Pc the cell's 12 Cu sites are of 6 kinds, with 79 distinct hops of up to 6.5 Å. The shortest, and any others needed to join the sites, were calculated, 16 in all. A longer hop, or a way through another element's sites, can be easier, so the barriers below are upper bounds in that respect.

For each hop both ends were relaxed, and a band of seven images between them was relaxed with its highest image climbing to the saddle, until no nudged force was over 0.03 eV/Å. Each band follows, with the moving ion's fractional coordinates. Energies are measured from the lowest point of all the bands, which is the vacancy's lowest form and can lie between two sites. A band can settle on a ridge or fail to converge, so those that failed, and those within 0.25 eV of the highest crossing, were tried twice more from other starts. The lowest is kept.

Hop 1 takes the ion from the site of atom 28 in cell [0 0 0] to that of atom 26. At the highest image its neighbours are O at 1.91, O at 1.99, O at 2.27, Cu at 2.50, Cu at 2.77, O at 3.02 Å. The tries that converged had saddles at 0.448 and 0.450 eV.

| Path (Å) | x | y | z | Energy (eV) |
| --- | --- | --- | --- | --- |
| 0.00 | 0.808 | 0.070 | 0.751 | 0.028 |
| 0.67 | 0.812 | 0.081 | 0.744 | 0.020 |
| 1.33 | 0.850 | 0.111 | 0.722 | 0.180 |
| 1.98 | 0.900 | 0.162 | 0.694 | 0.448 |
| 2.43 | 0.921 | 0.185 | 0.675 | 0.400 |
| 2.87 | 0.923 | 0.171 | 0.648 | 0.295 |
| 3.31 | 0.926 | 0.153 | 0.621 | 0.068 |
| 3.76 | 0.934 | 0.141 | 0.605 | 0.000 |
| 4.22 | 0.942 | 0.134 | 0.601 | 0.003 |

Hop 2 takes the ion from the site of atom 29 in cell [0 0 0] to that of atom 24. At the highest image its neighbours are O at 1.86, O at 2.05, O at 2.31, Cu at 2.46, Cu at 2.63, O at 3.05 Å. The tries that converged had saddles at 0.805, 0.804 and 0.803 eV.

| Path (Å) | x | y | z | Energy (eV) |
| --- | --- | --- | --- | --- |
| 0.00 | 0.214 | 0.062 | 0.258 | 0.186 |
| 0.55 | 0.229 | 0.080 | 0.256 | 0.194 |
| 1.09 | 0.251 | 0.110 | 0.251 | 0.283 |
| 1.60 | 0.287 | 0.157 | 0.238 | 0.537 |
| 2.11 | 0.324 | 0.210 | 0.222 | 0.803 |
| 2.61 | 0.342 | 0.277 | 0.222 | 0.559 |
| 3.11 | 0.351 | 0.338 | 0.233 | 0.152 |
| 3.61 | 0.363 | 0.377 | 0.241 | 0.011 |
| 4.11 | 0.370 | 0.392 | 0.243 | 0.008 |

Hop 3 takes the ion from the site of atom 28 in cell [0 1 0] to that of atom 27. At the highest image its neighbours are O at 1.84, O at 1.87, Cu at 2.51, Cu at 2.61, O at 2.87, Co at 2.99 Å. The tries that converged had saddles at 0.259, 0.264 and 0.258 eV.

| Path (Å) | x | y | z | Energy (eV) |
| --- | --- | --- | --- | --- |
| 0.00 | 0.806 | 1.041 | 0.766 | 0.258 |
| 0.62 | 0.818 | 1.021 | 0.771 | 0.249 |
| 1.25 | 0.855 | 0.975 | 0.805 | 0.211 |
| 1.90 | 0.869 | 0.961 | 0.840 | 0.021 |
| 2.53 | 0.864 | 0.950 | 0.851 | 0.013 |
| 3.15 | 0.810 | 0.923 | 0.870 | 0.179 |
| 3.76 | 0.755 | 0.862 | 0.890 | 0.239 |
| 4.37 | 0.735 | 0.798 | 0.905 | 0.032 |
| 4.97 | 0.728 | 0.778 | 0.911 | 0.010 |

Hop 4 takes the ion from the site of atom 24 in cell [0 0 0] to that of atom 22. At the highest image its neighbours are O at 1.94, O at 1.95, O at 2.07, O at 2.41, Cu at 2.62, Sr at 3.23 Å. The tries that converged had saddles at 0.648, 0.648 and 0.648 eV.

| Path (Å) | x | y | z | Energy (eV) |
| --- | --- | --- | --- | --- |
| 0.00 | 0.392 | 0.413 | 0.254 | 0.334 |
| 0.39 | 0.411 | 0.403 | 0.260 | 0.358 |
| 0.79 | 0.450 | 0.386 | 0.267 | 0.423 |
| 1.20 | 0.485 | 0.354 | 0.265 | 0.547 |
| 1.62 | 0.511 | 0.312 | 0.257 | 0.648 |
| 2.20 | 0.546 | 0.244 | 0.249 | 0.592 |
| 2.80 | 0.612 | 0.197 | 0.257 | 0.493 |
| 3.41 | 0.675 | 0.150 | 0.263 | 0.242 |
| 4.02 | 0.702 | 0.123 | 0.266 | 0.185 |

Hop 5 takes the ion from the site of atom 22 in cell [0 1 0] to that of atom 21. At the highest image its neighbours are O at 1.88, O at 1.89, O at 2.38, Co at 3.00, Cu at 3.03, Cu at 3.13 Å. The tries that converged had saddles at 0.672, 0.674 and 0.674 eV.

| Path (Å) | x | y | z | Energy (eV) |
| --- | --- | --- | --- | --- |
| 0.00 | 0.703 | 1.125 | 0.267 | 0.173 |
| 1.00 | 0.689 | 1.076 | 0.294 | 0.345 |
| 1.99 | 0.645 | 0.967 | 0.328 | 0.417 |
| 3.00 | 0.702 | 0.939 | 0.345 | 0.452 |
| 4.00 | 0.808 | 0.963 | 0.374 | 0.467 |
| 4.99 | 0.834 | 0.964 | 0.392 | 0.355 |
| 5.98 | 0.787 | 0.871 | 0.411 | 0.672 |
| 6.80 | 0.777 | 0.814 | 0.418 | 0.436 |
| 7.62 | 0.777 | 0.795 | 0.420 | 0.331 |

Hop 6 takes the ion from the site of atom 26 in cell [−1 0 0] to that of atom 23. At the highest image its neighbours are O at 1.86, O at 1.94, O at 2.17, Cu at 2.66, O at 2.95, Sr at 3.00 Å. The tries that converged had saddles at 0.853, 0.853 and 0.855 eV.

| Path (Å) | x | y | z | Energy (eV) |
| --- | --- | --- | --- | --- |
| 0.00 | -0.024 | 0.097 | 0.595 | 0.334 |
| 0.77 | 0.023 | 0.084 | 0.603 | 0.384 |
| 1.53 | 0.106 | 0.097 | 0.620 | 0.533 |
| 2.27 | 0.158 | 0.132 | 0.642 | 0.635 |
| 3.00 | 0.172 | 0.174 | 0.678 | 0.853 |
| 3.72 | 0.214 | 0.163 | 0.721 | 0.704 |
| 4.43 | 0.264 | 0.139 | 0.751 | 0.229 |
| 5.13 | 0.287 | 0.128 | 0.762 | 0.076 |
| 5.82 | 0.299 | 0.120 | 0.769 | 0.024 |

Hop 7 takes the ion from the site of atom 27 in cell [−1 0 0] to that of atom 25. At the highest image its neighbours are O at 1.83, O at 2.23, Cu at 2.42, Cu at 2.59, Co at 2.67, O at 2.79 Å. The tries that converged had saddles at 1.294 and 1.298 eV.

| Path (Å) | x | y | z | Energy (eV) |
| --- | --- | --- | --- | --- |
| 0.00 | -0.305 | 0.779 | 0.913 | 0.169 |
| 0.77 | -0.267 | 0.813 | 0.920 | 0.292 |
| 1.55 | -0.198 | 0.899 | 0.920 | 1.035 |
| 2.32 | -0.106 | 0.954 | 0.908 | 1.246 |
| 3.09 | -0.014 | 0.976 | 0.908 | 1.294 |
| 4.12 | 0.115 | 0.964 | 0.908 | 0.618 |
| 5.17 | 0.163 | 0.942 | 0.912 | 0.508 |
| 6.23 | 0.211 | 0.828 | 0.917 | 0.302 |
| 7.30 | 0.236 | 0.797 | 0.912 | 0.260 |

Hop 8 takes the ion from the site of atom 28 in cell [−1 0 0] to that of atom 23. At the highest image its neighbours are O at 1.93, O at 2.15, O at 2.37, Cu at 2.50, O at 2.50, Cu at 2.84 Å. The tries that converged had saddles at 0.950, 0.950 and 0.951 eV.

| Path (Å) | x | y | z | Energy (eV) |
| --- | --- | --- | --- | --- |
| 0.00 | -0.205 | 0.058 | 0.763 | 0.330 |
| 0.65 | -0.181 | 0.046 | 0.762 | 0.398 |
| 1.30 | -0.125 | 0.032 | 0.766 | 0.662 |
| 1.93 | -0.037 | 0.026 | 0.774 | 0.950 |
| 2.73 | 0.058 | 0.073 | 0.772 | 0.626 |
| 3.52 | 0.094 | 0.102 | 0.771 | 0.565 |
| 4.32 | 0.197 | 0.126 | 0.778 | 0.565 |
| 5.11 | 0.281 | 0.130 | 0.773 | 0.091 |
| 5.90 | 0.301 | 0.125 | 0.767 | 0.008 |

Hop 9 takes the ion from the site of atom 31 in cell [0 0 0] to that of atom 21. At the highest image its neighbours are O at 1.83, Cu at 2.40, O at 2.52, O at 2.91, O at 2.97, Co at 3.10 Å.

| Path (Å) | x | y | z | Energy (eV) |
| --- | --- | --- | --- | --- |
| 0.00 | 0.271 | 0.764 | 0.408 | 0.173 |
| 0.68 | 0.317 | 0.750 | 0.396 | 0.281 |
| 1.34 | 0.393 | 0.710 | 0.373 | 0.982 |
| 1.99 | 0.483 | 0.679 | 0.367 | 1.367 |
| 2.74 | 0.580 | 0.638 | 0.387 | 0.914 |
| 3.48 | 0.635 | 0.624 | 0.404 | 0.768 |
| 4.22 | 0.702 | 0.662 | 0.406 | 0.925 |
| 4.97 | 0.764 | 0.749 | 0.410 | 0.414 |
| 5.71 | 0.809 | 0.799 | 0.418 | 0.261 |

Hop 11 takes the ion from the site of atom 29 in cell [0 0 0] to that of atom 22. At the highest image its neighbours are O at 1.93, O at 2.07, O at 2.08, Cu at 2.49, Co at 2.55, Cu at 2.75 Å. The tries that converged had saddles at 0.808, 0.811 and 0.811 eV.

| Path (Å) | x | y | z | Energy (eV) |
| --- | --- | --- | --- | --- |
| 0.00 | 0.203 | 0.054 | 0.260 | 0.330 |
| 0.74 | 0.238 | 0.046 | 0.255 | 0.460 |
| 1.47 | 0.331 | 0.038 | 0.249 | 0.808 |
| 2.10 | 0.408 | 0.054 | 0.263 | 0.636 |
| 2.73 | 0.454 | 0.066 | 0.274 | 0.599 |
| 3.37 | 0.503 | 0.080 | 0.283 | 0.644 |
| 4.03 | 0.597 | 0.103 | 0.285 | 0.513 |
| 4.67 | 0.680 | 0.118 | 0.273 | 0.084 |
| 5.30 | 0.708 | 0.118 | 0.266 | 0.008 |

Hop 13 takes the ion from the site of atom 32 in cell [0 0 0] to that of atom 24. At the highest image its neighbours are O at 1.91, O at 2.02, O at 2.13, Cu at 2.38, Co at 2.84, Sr at 2.90 Å. The tries that converged had saddles at 1.136, 1.140 and 1.136 eV.

| Path (Å) | x | y | z | Energy (eV) |
| --- | --- | --- | --- | --- |
| 0.00 | 0.036 | 0.107 | 0.090 | 0.186 |
| 0.85 | 0.056 | 0.138 | 0.090 | 0.217 |
| 1.70 | 0.105 | 0.200 | 0.097 | 0.610 |
| 2.55 | 0.183 | 0.281 | 0.112 | 1.136 |
| 3.53 | 0.211 | 0.393 | 0.108 | 0.790 |
| 4.51 | 0.229 | 0.409 | 0.120 | 0.794 |
| 5.48 | 0.270 | 0.397 | 0.182 | 0.961 |
| 6.44 | 0.355 | 0.416 | 0.229 | 0.153 |
| 7.40 | 0.384 | 0.423 | 0.251 | 0.026 |

Hop 14 takes the ion from the site of atom 32 in cell [1 1 1] to that of atom 27. At the highest image its neighbours are O at 2.07, O at 2.14, O at 2.15, O at 2.45, Cu at 2.52, Sr at 3.11 Å. The tries that converged had saddles at 1.090, 1.084 and 1.085 eV.

| Path (Å) | x | y | z | Energy (eV) |
| --- | --- | --- | --- | --- |
| 0.00 | 1.043 | 1.111 | 1.095 | 0.260 |
| 0.88 | 1.031 | 1.095 | 1.090 | 0.270 |
| 1.76 | 0.979 | 1.028 | 1.064 | 0.671 |
| 2.62 | 0.934 | 0.939 | 1.027 | 1.084 |
| 3.51 | 0.864 | 0.868 | 1.006 | 0.892 |
| 4.39 | 0.845 | 0.849 | 0.994 | 0.857 |
| 5.24 | 0.762 | 0.826 | 0.954 | 0.745 |
| 6.10 | 0.726 | 0.787 | 0.919 | 0.116 |
| 6.94 | 0.724 | 0.769 | 0.911 | 0.026 |

Hop 15 takes the ion from the site of atom 28 in cell [−1 1 0] to that of atom 25. At the highest image its neighbours are O at 1.93, O at 2.13, O at 2.22, Cu at 2.52, Cu at 2.55, Co at 2.61 Å. The tries that converged had saddles at 0.737, 0.731 and 0.734 eV.

| Path (Å) | x | y | z | Energy (eV) |
| --- | --- | --- | --- | --- |
| 0.00 | -0.196 | 1.049 | 0.765 | 0.171 |
| 0.74 | -0.153 | 1.015 | 0.784 | 0.298 |
| 1.47 | -0.104 | 0.985 | 0.826 | 0.363 |
| 2.21 | -0.064 | 0.993 | 0.850 | 0.464 |
| 2.95 | 0.009 | 0.999 | 0.875 | 0.731 |
| 3.84 | 0.105 | 0.959 | 0.900 | 0.385 |
| 4.72 | 0.157 | 0.934 | 0.912 | 0.276 |
| 5.58 | 0.209 | 0.834 | 0.916 | 0.132 |
| 6.44 | 0.226 | 0.797 | 0.916 | 0.004 |

Hop 16 takes the ion from the site of atom 27 in cell [0 −1 0] to that of atom 23. At the highest image its neighbours are O at 1.91, O at 1.95, O at 2.51, Cu at 2.57, Cu at 2.67, Co at 2.77 Å. The tries that converged had saddles at 1.121, 1.120 and 1.118 eV.

| Path (Å) | x | y | z | Energy (eV) |
| --- | --- | --- | --- | --- |
| 0.00 | 0.725 | -0.219 | 0.913 | 0.331 |
| 1.13 | 0.698 | -0.215 | 0.912 | 0.387 |
| 2.25 | 0.659 | -0.213 | 0.893 | 0.735 |
| 3.38 | 0.550 | -0.184 | 0.839 | 1.118 |
| 4.34 | 0.458 | -0.108 | 0.830 | 0.815 |
| 5.31 | 0.405 | -0.040 | 0.820 | 0.661 |
| 6.29 | 0.332 | 0.076 | 0.798 | 0.437 |
| 7.26 | 0.294 | 0.116 | 0.771 | 0.242 |
| 8.24 | 0.292 | 0.117 | 0.767 | 0.261 |

A hop's forward barrier is its saddle less its start, and its backward one the saddle less its end. The last column is the furthest that any other atom ends from where it began, which is large when the hop rearranges its surroundings.

| Hop | Length (Å) | Start (eV) | Saddle (eV) | End (eV) | Forward (eV) | Back (eV) | Steps | Others move (Å) |
| --- | --- | --- | --- | --- | --- | --- | --- | --- |
| 1 | 2.50 | 0.028 | 0.448 | 0.003 | 0.420 | 0.445 | 104 | 0.25 |
| 2 | 2.59 | 0.186 | 0.803 | 0.008 | 0.616 | 0.794 | 89 | 0.23 |
| 3 | 2.71 | 0.258 | 0.258 | 0.010 | 0.000 | 0.249 | 83 | 0.34 |
| 4 | 2.81 | 0.334 | 0.648 | 0.185 | 0.314 | 0.462 | 134 | 0.40 |
| 5 | 2.91 | 0.173 | 0.672 | 0.331 | 0.498 | 0.341 | 128 | 0.42 |
| 6 | 3.08 | 0.334 | 0.853 | 0.024 | 0.519 | 0.829 | 175 | 0.41 |
| 7 | 3.12 | 0.169 | 1.294 | 0.260 | 1.125 | 1.034 | 208 | 0.37 |
| 8 | 3.13 | 0.330 | 0.950 | 0.008 | 0.620 | 0.942 | 103 | 0.36 |
| 9 | 3.15 | 0.173 | 1.367 | 0.261 | 1.195 | 1.107 | 83 | 0.41 |
| 10 | 3.15 | did not converge |  |  |  |  |  |  |
| 11 | 3.19 | 0.330 | 0.808 | 0.008 | 0.478 | 0.800 | 128 | 0.44 |
| 12 | 3.23 | did not converge |  |  |  |  |  |  |
| 13 | 3.60 | 0.186 | 1.136 | 0.026 | 0.950 | 1.110 | 129 | 0.21 |
| 14 | 3.72 | 0.260 | 1.084 | 0.026 | 0.824 | 1.058 | 133 | 0.33 |
| 15 | 3.74 | 0.171 | 0.731 | 0.004 | 0.560 | 0.727 | 91 | 0.35 |
| 16 | 3.99 | 0.331 | 1.118 | 0.261 | 0.788 | 0.857 | 193 | 0.36 |

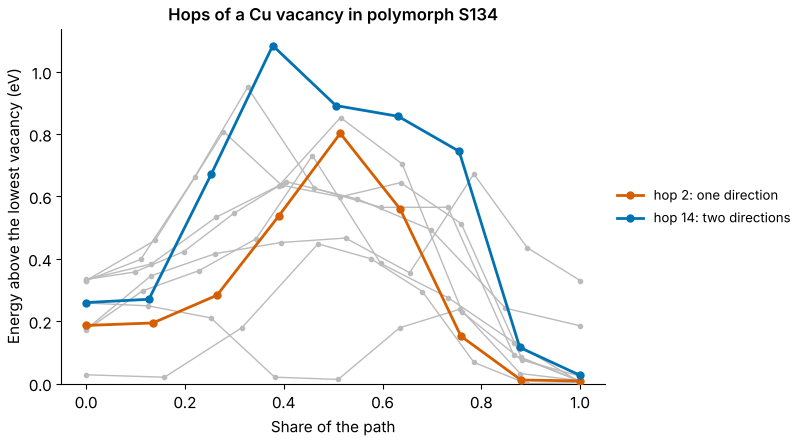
The energy along the ten lowest hops of a Cu vacancy in polymorph S134, with a point for each image of the band. The coloured ones are those that first open a way across the crystal.

The ends also give a vacancy's energy on each kind of site. Where the lowest and highest differ, the vacancy can relax in more than one way.

| Atoms | Lowest end (eV) | Highest end (eV) |
| --- | --- | --- |
| 28 and 29 | 0.003 | 0.010 |
| 26 and 32 | 0.024 | 0.028 |
| 21 and 25 | 0.169 | 0.173 |
| 24 and 30 | 0.185 | 0.186 |
| 27 and 31 | 0.258 | 0.261 |
| 22 and 23 | 0.330 | 0.334 |

An easy hop may only rattle a vacancy between two sites. So the hops and their copies under the symmetry were added in order of their saddles, until they joined a site to its own image in another cell. That saddle, measured from the lowest vacancy, is the barrier to crossing the crystal.

| Crosses | Barrier (eV) | Set by hop |
| --- | --- | --- |
| along [1 0 0] | 0.803 | 2 |
| within the (0 1 0) planes | 1.084 | 14 |

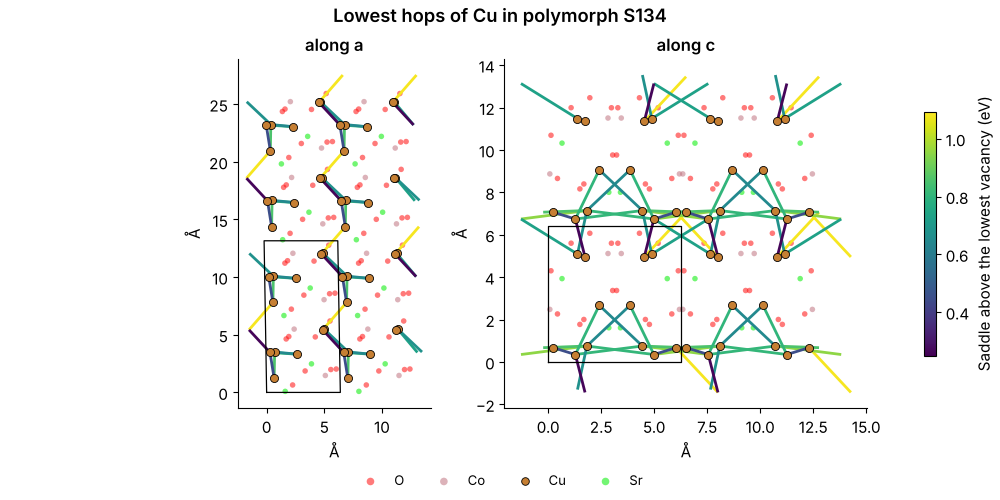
The Cu sites of polymorph S134 (outlined) and the hops between them whose saddles lie at most 1.08 eV above the lowest vacancy, drawn as straight lines and coloured by that height. They cross the crystal within the (0 1 0) planes. The black outline is the smallest cell (a, b, c = 6.27, 6.39, 13.15 Å; α, β, γ = 91°, 90°, 90°), whose axes needn't be the conventional cell's. Hops that overlap in projection may lie at different depths.

A vacancy's strain and charge reach its images, so the limiting hops were found again in 3×3×2 cells (648 sites, 18.8 Å wide). The largest of the changes in a hop's forward barrier, its backward barrier and its saddle's height above the band's lowest point is taken as the error, or 0.01 eV if it's less.

| Hop | The band's energies in the larger box (eV) | Forward and back there (eV) | In the first box (eV) |
| --- | --- | --- | --- |
| 2 | 0.000, 0.011, 0.088, 0.319, 0.591, 0.350, -0.053, -0.169, -0.169 | 0.591, 0.760 | 0.616, 0.794 |
| 14 | 0.000, 0.024, 0.461, 0.796, 0.635, 0.600, 0.531, -0.138, -0.240 | 0.796, 1.036 | 0.824, 1.058 |

A Cu vacancy crosses the crystal along [1 0 0] over 0.80 ± 0.03 eV and within the (0 1 0) planes over 1.08 ± 0.03 eV. The error is the change in the limiting hop's own barrier in a larger box,
  though a way in more directions may need an earlier row's hop too, and share its error. It leaves out any change in that hop's height above the lowest vacancy, and the potential's own error. The barrier in the third direction isn't known, as the bands that would join the sites that way did not converge. Of the 16 bands, 2 did not converge and are left out, so an easier way may exist.

With no vacancies put in, no diffusion of Cu through the framework was resolved in 40 ps at up to 1175 K.

### Hops of an O vacancy

Taking out one O ion leaves a cell of charge +2, by the nominal charges, and that was given to the potential. The box was 2×2×1 cells, with 144 sites and a width of 12.5 Å. All energies are differences at one charge. In Pc the cell's 16 O sites are of 8 kinds, with 144 distinct hops of up to 6.5 Å. The shortest, and any others needed to join the sites, were calculated, 34 in all. A longer hop, or a way through another element's sites, can be easier, so the barriers below are upper bounds in that respect.

For each hop both ends were relaxed, and a band of seven images between them was relaxed with its highest image climbing to the saddle, until no nudged force was over 0.03 eV/Å. Each band follows, with the moving ion's fractional coordinates. Energies are measured from the lowest point of all the bands, which is the vacancy's lowest form and can lie between two sites. A band can settle on a ridge or fail to converge, so those that failed, and those within 0.25 eV of the highest crossing, were tried twice more from other starts. The lowest is kept.

Hop 1 takes the ion from the site of atom 11 in cell [0 0 −1] to that of atom 2. At the highest image its neighbours are Cu at 1.85, Co at 1.86, Sr at 2.53, Cu at 2.65, Sr at 2.65, O at 2.93 Å. The tries that converged had saddles at 0.853, 0.847 and 0.878 eV.

| Path (Å) | x | y | z | Energy (eV) |
| --- | --- | --- | --- | --- |
| 0.00 | 0.492 | 0.902 | -0.013 | 0.346 |
| 1.25 | 0.508 | 0.901 | -0.006 | 0.566 |
| 2.50 | 0.584 | 0.906 | 0.025 | 0.594 |
| 3.75 | 0.668 | 0.922 | 0.074 | 0.508 |
| 4.99 | 0.673 | 0.937 | 0.105 | 0.000 |
| 6.23 | 0.676 | 0.943 | 0.116 | 0.666 |
| 7.47 | 0.665 | 0.949 | 0.141 | 0.847 |
| 8.45 | 0.666 | 0.950 | 0.142 | 0.755 |
| 9.43 | 0.668 | 0.954 | 0.142 | 0.767 |

Hop 2 takes the ion from the site of atom 13 in cell [0 0 0] to that of atom 4. At the highest image its neighbours are Co at 1.86, Cu at 1.88, Cu at 2.23, Cu at 2.26, Sr at 2.41, Cu at 3.00 Å. The tries that converged had saddles at 1.089, 1.019 and 1.091 eV.

| Path (Å) | x | y | z | Energy (eV) |
| --- | --- | --- | --- | --- |
| 0.00 | 0.269 | 0.278 | 0.361 | 0.508 |
| 0.83 | 0.269 | 0.277 | 0.366 | 0.624 |
| 1.67 | 0.268 | 0.272 | 0.371 | 0.629 |
| 2.49 | 0.260 | 0.261 | 0.381 | 0.817 |
| 3.30 | 0.229 | 0.226 | 0.406 | 1.019 |
| 4.92 | 0.159 | 0.186 | 0.435 | 0.463 |
| 6.53 | 0.138 | 0.207 | 0.449 | 0.583 |
| 8.12 | 0.099 | 0.334 | 0.526 | 0.655 |
| 9.70 | 0.098 | 0.333 | 0.537 | 0.639 |

Hop 3 takes the ion from the site of atom 13 in cell [0 0 0] to that of atom 9. At the highest image its neighbours are Cu at 1.83, Cu at 1.92, Co at 1.93, Cu at 2.29, Sr at 2.53, O at 2.82 Å.

| Path (Å) | x | y | z | Energy (eV) |
| --- | --- | --- | --- | --- |
| 0.00 | 0.230 | 0.307 | 0.354 | 1.308 |
| 0.92 | 0.233 | 0.358 | 0.354 | 1.383 |
| 2.30 | 0.247 | 0.382 | 0.355 | 1.035 |
| 3.69 | 0.271 | 0.365 | 0.359 | 0.780 |
| 5.09 | 0.206 | 0.456 | 0.348 | 1.011 |
| 6.50 | 0.133 | 0.582 | 0.346 | 1.068 |
| 7.92 | 0.094 | 0.626 | 0.354 | 1.107 |
| 9.35 | 0.060 | 0.643 | 0.361 | 0.962 |
| 10.79 | 0.025 | 0.641 | 0.363 | 0.641 |

Hop 4 takes the ion from the site of atom 7 in cell [0 0 0] to that of atom 2. At the highest image its neighbours are Co at 1.78, Cu at 1.84, Sr at 2.37, Cu at 2.81, O at 3.24, O at 3.29 Å. The tries that converged had saddles at 0.554, 0.552 and 0.552 eV.

| Path (Å) | x | y | z | Energy (eV) |
| --- | --- | --- | --- | --- |
| 0.00 | 0.556 | 0.532 | 0.150 | 0.225 |
| 0.81 | 0.565 | 0.539 | 0.153 | 0.337 |
| 1.61 | 0.574 | 0.557 | 0.159 | 0.396 |
| 2.41 | 0.598 | 0.629 | 0.193 | 0.552 |
| 2.79 | 0.604 | 0.670 | 0.208 | 0.439 |
| 3.16 | 0.608 | 0.707 | 0.219 | 0.182 |
| 3.53 | 0.611 | 0.731 | 0.222 | 0.065 |
| 3.88 | 0.612 | 0.744 | 0.222 | 0.026 |
| 4.24 | 0.615 | 0.751 | 0.222 | 0.026 |

Hop 5 takes the ion from the site of atom 9 in cell [1 0 0] to that of atom 8. At the highest image its neighbours are Co at 1.78, Cu at 1.86, Sr at 2.69, Cu at 2.72, Sr at 2.78, Cu at 2.99 Å. The tries that converged had saddles at 1.364, 1.311 and 1.311 eV.

| Path (Å) | x | y | z | Energy (eV) |
| --- | --- | --- | --- | --- |
| 0.00 | 1.006 | 0.690 | 0.350 | 0.295 |
| 1.55 | 0.909 | 0.599 | 0.343 | 1.007 |
| 3.10 | 0.774 | 0.469 | 0.344 | 0.976 |
| 4.68 | 0.739 | 0.408 | 0.360 | 1.003 |
| 6.29 | 0.740 | 0.412 | 0.361 | 0.818 |
| 7.93 | 0.754 | 0.388 | 0.351 | 0.327 |
| 9.56 | 0.784 | 0.413 | 0.339 | 0.517 |
| 11.19 | 0.772 | 0.417 | 0.341 | 0.782 |
| 12.80 | 0.748 | 0.383 | 0.351 | 1.311 |

Hop 6 takes the ion from the site of atom 14 in cell [0 0 1] to that of atom 11. At the highest image its neighbours are Co at 1.77, Cu at 1.79, Sr at 2.39, O at 2.93, Cu at 3.02, Cu at 3.13 Å. The tries that converged had saddles at 1.861 and 1.860 eV.

| Path (Å) | x | y | z | Energy (eV) |
| --- | --- | --- | --- | --- |
| 0.00 | 0.147 | 0.872 | 1.156 | 0.765 |
| 1.09 | 0.162 | 0.893 | 1.134 | 0.896 |
| 2.17 | 0.226 | 0.965 | 1.098 | 1.290 |
| 3.24 | 0.249 | 0.974 | 1.094 | 1.138 |
| 4.32 | 0.273 | 0.980 | 1.069 | 1.474 |
| 5.42 | 0.328 | 0.955 | 1.021 | 1.860 |
| 6.45 | 0.421 | 0.910 | 0.983 | 1.106 |
| 7.48 | 0.447 | 0.907 | 0.969 | 0.620 |
| 8.51 | 0.471 | 0.915 | 0.972 | 0.420 |

Hop 7 takes the ion from the site of atom 15 in cell [0 0 0] to that of atom 4. At the highest image its neighbours are Cu at 1.91, Cu at 2.12, Co at 2.39, Sr at 2.46, Sr at 2.49, Cu at 3.06 Å.

| Path (Å) | x | y | z | Energy (eV) |
| --- | --- | --- | --- | --- |
| 0.00 | 0.468 | 0.522 | 0.636 | 0.505 |
| 1.08 | 0.457 | 0.510 | 0.637 | 0.651 |
| 2.16 | 0.444 | 0.496 | 0.634 | 0.876 |
| 3.26 | 0.384 | 0.441 | 0.630 | 1.826 |
| 4.36 | 0.310 | 0.327 | 0.633 | 1.755 |
| 5.48 | 0.294 | 0.330 | 0.621 | 1.818 |
| 6.63 | 0.254 | 0.347 | 0.591 | 2.142 |
| 8.54 | 0.160 | 0.341 | 0.558 | 0.296 |
| 10.45 | 0.092 | 0.346 | 0.551 | 0.026 |

Hop 8 takes the ion from the site of atom 10 in cell [−1 0 0] to that of atom 6. At the highest image its neighbours are Cu at 1.78, Cu at 1.82, Sr at 2.30, Cu at 2.79, O at 3.19, Cu at 3.46 Å. The tries that converged had saddles at 1.019 and 1.020 eV.

| Path (Å) | x | y | z | Energy (eV) |
| --- | --- | --- | --- | --- |
| 0.00 | -0.153 | 0.866 | 0.647 | 0.347 |
| 1.05 | -0.132 | 0.864 | 0.650 | 0.454 |
| 2.11 | -0.079 | 0.876 | 0.660 | 0.760 |
| 3.16 | 0.046 | 0.910 | 0.686 | 0.769 |
| 4.24 | 0.031 | 0.909 | 0.682 | 0.881 |
| 5.32 | 0.076 | 0.919 | 0.675 | 1.019 |
| 6.06 | 0.164 | 0.920 | 0.661 | 0.957 |
| 6.80 | 0.234 | 0.917 | 0.656 | 0.538 |
| 7.54 | 0.280 | 0.914 | 0.661 | 0.420 |

Hop 9 takes the ion from the site of atom 14 in cell [0 0 0] to that of atom 7. At the highest image its neighbours are Co at 1.80, Cu at 1.83, Cu at 2.43, Sr at 2.48, O at 2.82, O at 3.19 Å. The tries that converged had saddles at 1.131 and 1.130 eV.

| Path (Å) | x | y | z | Energy (eV) |
| --- | --- | --- | --- | --- |
| 0.00 | 0.156 | 0.876 | 0.152 | 0.024 |
| 1.14 | 0.161 | 0.849 | 0.155 | 0.219 |
| 2.28 | 0.203 | 0.796 | 0.172 | 0.598 |
| 3.42 | 0.238 | 0.763 | 0.182 | 0.609 |
| 4.55 | 0.273 | 0.722 | 0.185 | 0.569 |
| 5.67 | 0.280 | 0.654 | 0.162 | 1.130 |
| 6.54 | 0.313 | 0.566 | 0.132 | 0.708 |
| 7.42 | 0.387 | 0.512 | 0.122 | 0.510 |
| 8.31 | 0.494 | 0.502 | 0.131 | 0.417 |

Hop 11 takes the ion from the site of atom 8 in cell [−1 0 0] to that of atom 4. At the highest image its neighbours are Co at 1.78, Cu at 1.87, Sr at 2.47, Cu at 2.94, Cu at 3.04, O at 3.12 Å. The tries that converged had saddles at 0.658, 0.661 and 0.654 eV.

| Path (Å) | x | y | z | Energy (eV) |
| --- | --- | --- | --- | --- |
| 0.00 | -0.242 | 0.235 | 0.409 | 0.506 |
| 1.15 | -0.217 | 0.224 | 0.428 | 0.552 |
| 2.32 | -0.175 | 0.187 | 0.450 | 0.332 |
| 3.47 | -0.177 | 0.187 | 0.452 | 0.181 |
| 4.59 | -0.158 | 0.232 | 0.494 | 0.654 |
| 5.71 | -0.131 | 0.292 | 0.526 | 0.276 |
| 6.81 | -0.106 | 0.337 | 0.547 | 0.136 |
| 7.91 | -0.076 | 0.372 | 0.546 | 0.348 |
| 9.00 | 0.057 | 0.357 | 0.552 | 0.295 |

Hop 12 takes the ion from the site of atom 9 in cell [0 0 0] to that of atom 4. At the highest image its neighbours are Co at 1.72, Sr at 2.41, Sr at 2.62, Cu at 2.69, O at 2.81, Cu at 3.00 Å.

| Path (Å) | x | y | z | Energy (eV) |
| --- | --- | --- | --- | --- |
| 0.00 | 0.019 | 0.672 | 0.355 | 0.504 |
| 1.00 | 0.033 | 0.661 | 0.379 | 0.610 |
| 2.00 | 0.049 | 0.639 | 0.440 | 0.867 |
| 3.00 | 0.064 | 0.612 | 0.479 | 0.752 |
| 4.03 | 0.070 | 0.588 | 0.499 | 0.891 |
| 5.08 | 0.117 | 0.523 | 0.520 | 1.482 |
| 6.14 | 0.084 | 0.403 | 0.546 | 1.894 |
| 6.99 | 0.083 | 0.367 | 0.551 | 1.461 |
| 7.84 | 0.072 | 0.368 | 0.552 | 1.309 |

Hop 13 takes the ion from the site of atom 13 in cell [1 0 0] to that of atom 8. At the highest image its neighbours are Co at 1.74, Cu at 1.79, Sr at 2.66, O at 2.81, O at 3.09, Cu at 3.11 Å. The tries that converged had saddles at 0.987, 0.987 and 1.044 eV.

| Path (Å) | x | y | z | Energy (eV) |
| --- | --- | --- | --- | --- |
| 0.00 | 1.245 | 0.277 | 0.353 | 0.300 |
| 1.42 | 1.180 | 0.284 | 0.339 | 0.732 |
| 2.83 | 1.052 | 0.287 | 0.313 | 0.987 |
| 4.13 | 0.962 | 0.265 | 0.312 | 0.802 |
| 5.43 | 0.974 | 0.285 | 0.310 | 0.564 |
| 6.71 | 0.947 | 0.281 | 0.316 | 0.591 |
| 8.00 | 0.856 | 0.257 | 0.339 | 0.654 |
| 9.29 | 0.778 | 0.197 | 0.378 | 0.705 |
| 10.59 | 0.701 | 0.307 | 0.366 | 0.640 |

Hop 17 takes the ion from the site of atom 6 in cell [0 −1 0] to that of atom 4. At the highest image its neighbours are Cu at 1.79, Cu at 1.83, Sr at 2.38, O at 2.81, Sr at 2.93, Co at 2.96 Å.

| Path (Å) | x | y | z | Energy (eV) |
| --- | --- | --- | --- | --- |
| 0.00 | 0.353 | 0.035 | 0.632 | 0.506 |
| 1.08 | 0.328 | 0.071 | 0.624 | 0.603 |
| 2.16 | 0.249 | 0.182 | 0.612 | 1.178 |
| 3.25 | 0.183 | 0.261 | 0.603 | 0.937 |
| 4.37 | 0.136 | 0.294 | 0.569 | 0.623 |
| 5.51 | 0.112 | 0.320 | 0.553 | 0.528 |
| 6.66 | 0.106 | 0.332 | 0.551 | 0.408 |
| 7.81 | 0.100 | 0.334 | 0.549 | 0.373 |
| 8.96 | 0.095 | 0.336 | 0.546 | 0.226 |

Hop 18 takes the ion from the site of atom 11 in cell [0 −1 0] to that of atom 5. At the highest image its neighbours are Cu at 1.82, Cu at 1.83, Sr at 2.38, Cu at 2.49, Co at 2.63, Cu at 3.01 Å. The tries that converged had saddles at 1.263, 1.290 and 1.248 eV.

| Path (Å) | x | y | z | Energy (eV) |
| --- | --- | --- | --- | --- |
| 0.00 | 0.454 | -0.096 | 0.955 | 0.296 |
| 0.79 | 0.441 | -0.070 | 0.945 | 0.383 |
| 1.58 | 0.432 | -0.038 | 0.924 | 0.389 |
| 2.37 | 0.400 | 0.004 | 0.918 | 0.652 |
| 3.16 | 0.337 | 0.076 | 0.917 | 1.248 |
| 3.74 | 0.290 | 0.128 | 0.915 | 0.946 |
| 4.29 | 0.273 | 0.155 | 0.911 | 0.812 |
| 4.83 | 0.268 | 0.169 | 0.908 | 0.794 |
| 5.36 | 0.256 | 0.193 | 0.902 | 0.767 |

Hop 20 takes the ion from the site of atom 15 in cell [0 0 0] to that of atom 5. At the highest image its neighbours are Cu at 1.79, Cu at 1.82, Sr at 2.34, O at 3.09, Co at 3.11, O at 3.13 Å. The tries that converged had saddles at 1.539, 1.538 and 1.540 eV.

| Path (Å) | x | y | z | Energy (eV) |
| --- | --- | --- | --- | --- |
| 0.00 | 0.476 | 0.533 | 0.646 | 0.293 |
| 1.14 | 0.470 | 0.528 | 0.651 | 0.636 |
| 2.27 | 0.468 | 0.525 | 0.655 | 0.887 |
| 3.40 | 0.445 | 0.497 | 0.665 | 0.709 |
| 4.50 | 0.405 | 0.486 | 0.689 | 1.031 |
| 5.61 | 0.338 | 0.450 | 0.733 | 1.538 |
| 7.42 | 0.233 | 0.390 | 0.806 | 0.615 |
| 9.24 | 0.209 | 0.350 | 0.823 | 0.647 |
| 11.06 | 0.253 | 0.317 | 0.862 | 0.020 |

Hop 21 takes the ion from the site of atom 6 in cell [0 −1 0] to that of atom 5. At the highest image its neighbours are Cu at 1.80, Cu at 1.92, Sr at 2.62, O at 2.67, Cu at 2.90, O at 3.02 Å. The tries that converged had saddles at 1.421, 1.421 and 1.420 eV.

| Path (Å) | x | y | z | Energy (eV) |
| --- | --- | --- | --- | --- |
| 0.00 | 0.347 | -0.038 | 0.673 | 0.297 |
| 0.67 | 0.361 | -0.005 | 0.674 | 0.332 |
| 1.33 | 0.406 | 0.049 | 0.679 | 0.480 |
| 1.98 | 0.428 | 0.121 | 0.694 | 1.145 |
| 2.64 | 0.392 | 0.172 | 0.707 | 1.420 |
| 3.76 | 0.313 | 0.263 | 0.748 | 1.335 |
| 4.89 | 0.225 | 0.308 | 0.799 | 0.400 |
| 6.02 | 0.227 | 0.325 | 0.817 | 0.232 |
| 7.13 | 0.263 | 0.319 | 0.846 | 0.347 |

Hop 22 takes the ion from the site of atom 11 in cell [1 0 0] to that of atom 1. At the highest image its neighbours are Cu at 1.78, Co at 1.85, Sr at 2.46, O at 2.93, O at 2.93, O at 3.25 Å.

| Path (Å) | x | y | z | Energy (eV) |
| --- | --- | --- | --- | --- |
| 0.00 | 1.443 | 0.853 | 0.963 | 1.308 |
| 1.89 | 1.447 | 0.763 | 0.968 | 1.003 |
| 3.76 | 1.411 | 0.707 | 0.972 | 0.996 |
| 5.64 | 1.346 | 0.697 | 0.963 | 1.076 |
| 7.52 | 1.238 | 0.644 | 0.886 | 1.209 |
| 9.39 | 1.090 | 0.658 | 0.878 | 1.899 |
| 10.29 | 1.016 | 0.675 | 0.879 | 1.486 |
| 11.18 | 0.985 | 0.680 | 0.881 | 0.830 |
| 12.07 | 0.982 | 0.684 | 0.881 | 0.764 |

Hop 23 takes the ion from the site of atom 16 in cell [0 0 0] to that of atom 15. At the highest image its neighbours are Cu at 1.80, Cu at 1.82, Sr at 2.48, Cu at 3.00, O at 3.02, Sr at 3.08 Å.

| Path (Å) | x | y | z | Energy (eV) |
| --- | --- | --- | --- | --- |
| 0.00 | 0.733 | 0.340 | 0.841 | 0.025 |
| 1.91 | 0.752 | 0.363 | 0.818 | 0.288 |
| 3.84 | 0.683 | 0.393 | 0.715 | 1.130 |
| 5.19 | 0.622 | 0.435 | 0.689 | 1.017 |
| 6.53 | 0.632 | 0.484 | 0.658 | 0.653 |
| 7.89 | 0.636 | 0.480 | 0.665 | 0.818 |
| 9.23 | 0.631 | 0.497 | 0.653 | 0.941 |
| 10.57 | 0.605 | 0.513 | 0.649 | 0.675 |
| 11.90 | 0.492 | 0.539 | 0.649 | 0.638 |

Hop 24 takes the ion from the site of atom 9 in cell [0 0 0] to that of atom 3. At the highest image its neighbours are Cu at 1.79, Co at 1.96, Cu at 2.48, Sr at 2.50, O at 2.71, Cu at 3.12 Å.

| Path (Å) | x | y | z | Energy (eV) |
| --- | --- | --- | --- | --- |
| 0.00 | 0.024 | 0.669 | 0.369 | 0.765 |
| 2.09 | 0.086 | 0.680 | 0.453 | 0.729 |
| 4.18 | 0.133 | 0.853 | 0.469 | 1.111 |
| 6.27 | 0.177 | 0.902 | 0.412 | 0.725 |
| 8.39 | 0.327 | 0.859 | 0.483 | 1.974 |
| 9.39 | 0.431 | 0.848 | 0.470 | 1.730 |
| 10.40 | 0.495 | 0.830 | 0.464 | 1.599 |
| 11.41 | 0.515 | 0.845 | 0.465 | 1.484 |
| 12.42 | 0.507 | 0.852 | 0.468 | 1.313 |

Hop 25 takes the ion from the site of atom 16 in cell [0 1 0] to that of atom 10. At the highest image its neighbours are Cu at 1.83, Cu at 1.90, Cu at 1.91, O at 2.96, O at 2.97, Sr at 3.10 Å.

| Path (Å) | x | y | z | Energy (eV) |
| --- | --- | --- | --- | --- |
| 0.00 | 0.769 | 1.247 | 0.835 | 0.418 |
| 2.00 | 0.787 | 1.267 | 0.842 | 0.715 |
| 3.99 | 0.788 | 1.259 | 0.839 | 0.601 |
| 5.97 | 0.849 | 1.271 | 0.801 | 0.856 |
| 7.92 | 0.789 | 1.204 | 0.699 | 1.971 |
| 9.28 | 0.709 | 1.086 | 0.669 | 1.534 |
| 10.63 | 0.730 | 1.030 | 0.652 | 0.906 |
| 11.98 | 0.808 | 0.909 | 0.655 | 0.823 |
| 13.34 | 0.817 | 0.916 | 0.674 | 0.640 |

Hop 26 takes the ion from the site of atom 14 in cell [1 −1 0] to that of atom 12. At the highest image its neighbours are Cu at 1.79, Cu at 1.86, Sr at 2.46, O at 2.71, Co at 2.78, Cu at 2.99 Å.

| Path (Å) | x | y | z | Energy (eV) |
| --- | --- | --- | --- | --- |
| 0.00 | 1.184 | -0.143 | 0.151 | 0.505 |
| 1.16 | 1.218 | -0.052 | 0.130 | 0.684 |
| 2.32 | 1.245 | 0.008 | 0.115 | 0.661 |
| 3.48 | 1.230 | 0.019 | 0.105 | 0.905 |
| 4.63 | 1.218 | 0.041 | 0.089 | 1.567 |
| 5.77 | 1.162 | 0.103 | 0.051 | 1.858 |
| 6.79 | 1.105 | 0.179 | 0.017 | 1.144 |
| 7.82 | 1.074 | 0.260 | 0.033 | 0.734 |
| 8.84 | 1.038 | 0.331 | 0.045 | 0.418 |

Hop 27 takes the ion from the site of atom 15 in cell [0 1 0] to that of atom 6. At the highest image its neighbours are Cu at 1.83, Cu at 1.88, Sr at 2.43, Sr at 2.59, Co at 2.91, O at 2.94 Å.

| Path (Å) | x | y | z | Energy (eV) |
| --- | --- | --- | --- | --- |
| 0.00 | 0.506 | 1.528 | 0.641 | 0.226 |
| 1.37 | 0.496 | 1.524 | 0.641 | 0.365 |
| 2.75 | 0.475 | 1.521 | 0.645 | 0.707 |
| 4.12 | 0.455 | 1.488 | 0.658 | 0.927 |
| 5.50 | 0.438 | 1.409 | 0.670 | 1.572 |
| 6.98 | 0.431 | 1.375 | 0.677 | 1.144 |
| 8.47 | 0.486 | 1.181 | 0.668 | 1.086 |
| 9.94 | 0.372 | 1.049 | 0.648 | 0.239 |
| 11.42 | 0.312 | 0.951 | 0.650 | 0.022 |

Hop 28 takes the ion from the site of atom 10 in cell [−1 0 0] to that of atom 4. At the highest image its neighbours are Co at 1.81, Cu at 1.97, Sr at 2.42, Cu at 2.49, O at 2.68, O at 3.00 Å.

| Path (Å) | x | y | z | Energy (eV) |
| --- | --- | --- | --- | --- |
| 0.00 | -0.180 | 0.861 | 0.659 | 0.506 |
| 1.27 | -0.153 | 0.831 | 0.645 | 0.769 |
| 2.53 | -0.114 | 0.766 | 0.596 | 1.476 |
| 3.79 | -0.126 | 0.743 | 0.572 | 1.845 |
| 5.73 | -0.168 | 0.623 | 0.560 | 1.780 |
| 7.66 | -0.124 | 0.528 | 0.548 | 1.446 |
| 9.62 | -0.066 | 0.358 | 0.550 | 0.967 |
| 11.59 | 0.074 | 0.339 | 0.551 | 0.546 |
| 13.59 | 0.084 | 0.341 | 0.551 | 0.419 |

Hop 31 takes the ion from the site of atom 11 in cell [0 0 0] to that of atom 5. At the highest image its neighbours are Co at 1.83, Cu at 1.88, Sr at 2.61, Co at 2.64, O at 2.85, Cu at 3.07 Å. The tries that converged had saddles at 1.519 and 1.443 eV.

| Path (Å) | x | y | z | Energy (eV) |
| --- | --- | --- | --- | --- |
| 0.00 | 0.484 | 0.857 | 0.974 | 0.299 |
| 1.24 | 0.458 | 0.825 | 0.977 | 0.508 |
| 2.48 | 0.412 | 0.721 | 0.968 | 0.877 |
| 3.72 | 0.379 | 0.624 | 0.971 | 1.024 |
| 4.91 | 0.346 | 0.553 | 0.942 | 1.443 |
| 6.26 | 0.331 | 0.510 | 0.895 | 1.241 |
| 7.60 | 0.330 | 0.430 | 0.878 | 1.385 |
| 8.94 | 0.290 | 0.370 | 0.868 | 0.989 |
| 10.26 | 0.272 | 0.326 | 0.868 | 0.767 |

Hop 33 takes the ion from the site of atom 7 in cell [0 0 1] to that of atom 5. At the highest image its neighbours are Co at 1.75, Sr at 2.39, Sr at 2.78, O at 2.83, Cu at 2.88, Co at 2.89 Å. The tries that converged had saddles at 1.393, 1.393 and 1.395 eV.

| Path (Å) | x | y | z | Energy (eV) |
| --- | --- | --- | --- | --- |
| 0.00 | 0.533 | 0.534 | 1.153 | 0.294 |
| 1.41 | 0.493 | 0.520 | 1.135 | 0.473 |
| 2.82 | 0.363 | 0.505 | 1.108 | 1.126 |
| 4.24 | 0.308 | 0.505 | 1.078 | 1.393 |
| 5.64 | 0.302 | 0.510 | 1.025 | 1.193 |
| 7.03 | 0.275 | 0.548 | 0.992 | 1.077 |
| 8.42 | 0.302 | 0.483 | 0.928 | 1.301 |
| 9.81 | 0.295 | 0.355 | 0.885 | 0.539 |
| 11.20 | 0.270 | 0.301 | 0.872 | 0.017 |

Hop 34 takes the ion from the site of atom 14 in cell [1 0 1] to that of atom 1. At the highest image its neighbours are Cu at 1.88, Cu at 1.88, Cu at 1.93, Sr at 2.53, Co at 2.67, O at 3.07 Å.

| Path (Å) | x | y | z | Energy (eV) |
| --- | --- | --- | --- | --- |
| 0.00 | 1.169 | 0.867 | 1.150 | 1.310 |
| 1.32 | 1.148 | 0.850 | 1.131 | 1.546 |
| 2.65 | 1.109 | 0.804 | 1.073 | 1.978 |
| 3.98 | 1.071 | 0.805 | 1.057 | 1.855 |
| 5.31 | 1.023 | 0.790 | 1.031 | 2.076 |
| 6.42 | 0.970 | 0.770 | 1.008 | 1.792 |
| 7.53 | 0.963 | 0.687 | 0.973 | 1.184 |
| 8.64 | 0.966 | 0.684 | 0.909 | 0.593 |
| 9.73 | 0.973 | 0.683 | 0.880 | 0.417 |

A hop's forward barrier is its saddle less its start, and its backward one the saddle less its end. The last column is the furthest that any other atom ends from where it began, which is large when the hop rearranges its surroundings.

| Hop | Length (Å) | Start (eV) | Saddle (eV) | End (eV) | Forward (eV) | Back (eV) | Steps | Others move (Å) |
| --- | --- | --- | --- | --- | --- | --- | --- | --- |
| 1 | 2.78 | 0.346 | 0.847 | 0.767 | 0.501 | 0.080 | 349 | 1.17 |
| 2 | 2.83 | 0.508 | 1.019 | 0.639 | 0.511 | 0.380 | 167 | 1.06 |
| 3 | 2.87 | 1.308 | 1.383 | 0.641 | 0.075 | 0.741 | 263 | 1.11 |
| 4 | 2.91 | 0.225 | 0.552 | 0.026 | 0.327 | 0.526 | 93 | 1.15 |
| 5 | 2.93 | 0.295 | 1.311 | 1.311 | 1.015 | 0.000 | 313 | 1.50 |
| 6 | 3.04 | 0.765 | 1.860 | 0.420 | 1.095 | 1.440 | 80 | 1.32 |
| 7 | 3.07 | 0.505 | 2.142 | 0.026 | 1.638 | 2.117 | 344 | 1.57 |
| 8 | 3.08 | 0.347 | 1.019 | 0.420 | 0.672 | 0.599 | 163 | 1.10 |
| 9 | 3.10 | 0.024 | 1.130 | 0.417 | 1.106 | 0.713 | 92 | 1.11 |
| 10 | 3.11 | did not converge |  |  |  |  |  |  |
| 11 | 3.19 | 0.506 | 0.654 | 0.295 | 0.149 | 0.360 | 127 | 1.24 |
| 12 | 3.19 | 0.504 | 1.894 | 1.309 | 1.390 | 0.585 | 111 | 1.21 |
| 13 | 3.19 | 0.300 | 0.987 | 0.640 | 0.687 | 0.347 | 347 | 1.32 |
| 14 | 3.20 | did not converge |  |  |  |  |  |  |
| 15 | 3.26 | did not converge |  |  |  |  |  |  |
| 16 | 3.27 | did not converge |  |  |  |  |  |  |
| 17 | 3.32 | 0.506 | 1.178 | 0.226 | 0.672 | 0.951 | 207 | 1.44 |
| 18 | 3.38 | 0.296 | 1.248 | 0.767 | 0.952 | 0.481 | 116 | 1.05 |
| 19 | 3.51 | did not converge |  |  |  |  |  |  |
| 20 | 3.57 | 0.293 | 1.538 | 0.020 | 1.245 | 1.518 | 240 | 1.72 |
| 21 | 3.63 | 0.297 | 1.420 | 0.347 | 1.123 | 1.073 | 198 | 0.59 |
| 22 | 3.64 | 1.308 | 1.899 | 0.764 | 0.591 | 1.136 | 206 | 0.90 |
| 23 | 3.66 | 0.025 | 1.130 | 0.638 | 1.105 | 0.492 | 150 | 1.76 |
| 24 | 3.67 | 0.765 | 1.974 | 1.313 | 1.209 | 0.661 | 176 | 1.13 |
| 25 | 3.68 | 0.418 | 1.971 | 0.640 | 1.552 | 1.331 | 191 | 1.85 |
| 26 | 3.68 | 0.505 | 1.858 | 0.418 | 1.352 | 1.440 | 127 | 1.22 |
| 27 | 3.85 | 0.226 | 1.572 | 0.022 | 1.347 | 1.550 | 189 | 1.60 |
| 28 | 3.88 | 0.506 | 1.845 | 0.419 | 1.338 | 1.425 | 344 | 1.01 |
| 29 | 3.93 | did not converge |  |  |  |  |  |  |
| 30 | 4.01 | did not converge |  |  |  |  |  |  |
| 31 | 4.03 | 0.299 | 1.443 | 0.767 | 1.144 | 0.676 | 375 | 1.38 |
| 32 | 4.10 | did not converge |  |  |  |  |  |  |
| 33 | 4.12 | 0.294 | 1.393 | 0.017 | 1.099 | 1.376 | 142 | 1.68 |
| 34 | 4.13 | 1.310 | 2.076 | 0.417 | 0.766 | 1.659 | 179 | 1.03 |

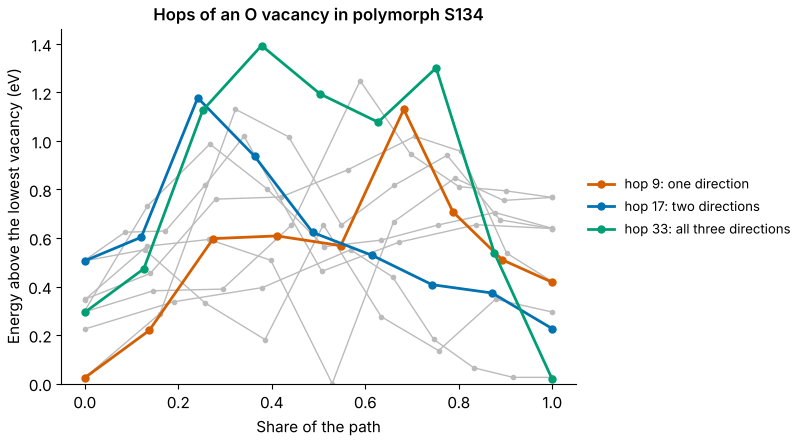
The energy along the ten lowest hops of an O vacancy in polymorph S134, and 1 more that opens a way across, with a point for each image of the band. The coloured ones are those that first open a way across the crystal.

The ends also give a vacancy's energy on each kind of site. Where the lowest and highest differ, the vacancy can relax in more than one way.

| Atoms | Lowest end (eV) | Highest end (eV) |
| --- | --- | --- |
| 7 and 15 | 0.017 | 0.026 |
| 2 and 6 | 0.225 | 0.347 |
| 5 and 8 | 0.293 | 0.300 |
| 10 and 14 | 0.417 | 0.420 |
| 4 and 12 | 0.504 | 0.508 |
| 13 and 16 | 0.638 | 0.641 |
| 3 and 11 | 0.764 | 0.767 |
| 1 and 9 | 1.308 | 1.313 |

An easy hop may only rattle a vacancy between two sites. So the hops and their copies under the symmetry were added in order of their saddles, until they joined a site to its own image in another cell. That saddle, measured from the lowest vacancy, is the barrier to crossing the crystal.

| Crosses | Barrier (eV) | Set by hop |
| --- | --- | --- |
| along [1 0 0] | 1.130 | 9 |
| within the (0 1 2) planes | 1.178 | 17 |
| in all three directions | 1.393 | 33 |

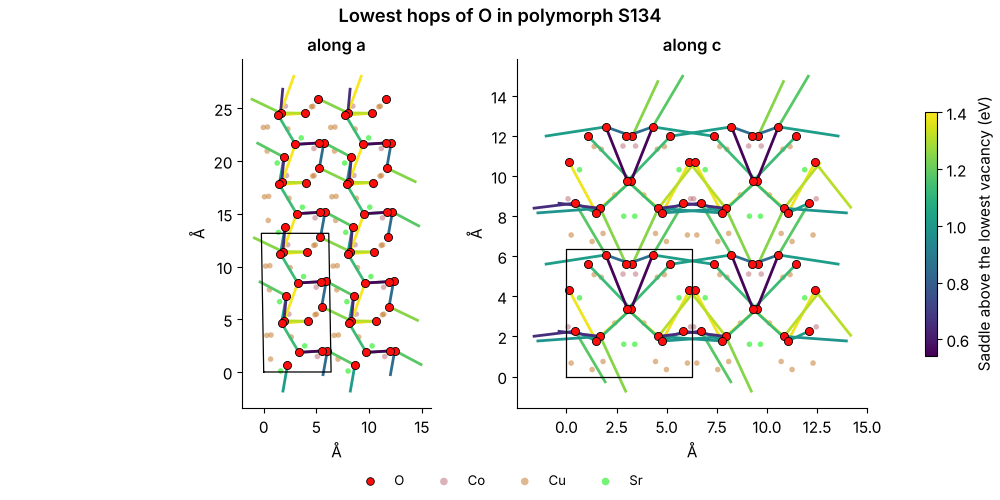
The O sites of polymorph S134 (outlined) and the hops between them whose saddles lie at most 1.39 eV above the lowest vacancy, drawn as straight lines and coloured by that height. They cross the crystal in all three directions. The black outline is the smallest cell (a, b, c = 6.27, 6.39, 13.15 Å; α, β, γ = 91°, 90°, 90°), whose axes needn't be the conventional cell's. Hops that overlap in projection may lie at different depths.

A vacancy's strain and charge reach its images, so the limiting hops were found again in 3×3×2 cells (648 sites, 18.8 Å wide). The largest of the changes in a hop's forward barrier, its backward barrier and its saddle's height above the band's lowest point is taken as the error, or 0.01 eV if it's less.

| Hop | The band's energies in the larger box (eV) | Forward and back there (eV) | In the first box (eV) |
| --- | --- | --- | --- |
| 9 | 0.000, 0.181, 0.455, 0.435, 0.398, 0.916, 0.477, 0.267, 0.187 | 0.916, 0.728 | 1.106, 0.713 |
| 17 | 0.000, 0.048, 0.534, 0.272, 0.084, 0.042, 0.138, 0.062, -0.043 | 0.534, 0.577 | 0.672, 0.951 |
| 33 | 0.000, 0.142, 0.575, 0.766, 0.995, 0.566, 0.818, -0.016, -0.701 | 0.995, 1.696 | 1.099, 1.376 |

In hops 9, 17 and 33 the difference between the ends, or the band's dip below its start, changes by over 0.1 eV, so the vacancy relaxed differently in the larger box.

An O vacancy crosses the crystal along [1 0 0] over 1.13 ± 0.19 eV, within the (0 1 2) planes over 1.18 ± 0.37 eV and in all three directions over 1.39 ± 0.32 eV. The error is the change in the limiting hop's own barrier in a larger box,
  though a way in more directions may need an earlier row's hop too, and share its error. It leaves out any change in that hop's height above the lowest vacancy, and the potential's own error. Of the 34 bands, 8 did not converge and are left out, so an easier way may exist.

With no vacancies put in, no diffusion of O through the framework was resolved in 40 ps at up to 1175 K.

### Diffusion of Cu with vacancies

A perfect crystal this small has no vacancies, so 1 of its 72 Cu ions was taken out, at random, and the cell was given a charge of -1. That stands for a doped sample whose dopants don't trap the vacancies. Each run had the lattice of the perfect crystal at its temperature, settled for 10 ps and was followed for 120 ps. D is a sixth of the slope of the mean squared displacement, between a tenth and four tenths of the run, with an error from resampling the ions. A hop is a move of over 1.8 Å in 2 ps. A run counts if under a tenth of the other atoms ended over 2 Å from where they began, and either D is over three times its error with ten ions beyond 2 Å, or over twice its error with five beyond 6 Å.

| Time (ps) | 850 K (Å²) | 930 K (Å²) | 1010 K (Å²) | 1090 K (Å²) | 1180 K (Å²) |
| --- | --- | --- | --- | --- | --- |
| 0.1 | 0.208 | 0.227 | 0.248 | 0.273 | 0.296 |
| 0.2 | 0.354 | 0.388 | 0.435 | 0.487 | 0.539 |
| 0.3 | 0.330 | 0.359 | 0.417 | 0.478 | 0.547 |
| 0.6 | 0.311 | 0.341 | 0.394 | 0.465 | 0.550 |
| 1.1 | 0.293 | 0.330 | 0.385 | 0.473 | 0.560 |
| 2.0 | 0.309 | 0.344 | 0.398 | 0.504 | 0.601 |
| 3.6 | 0.316 | 0.351 | 0.402 | 0.539 | 0.625 |
| 6.6 | 0.328 | 0.351 | 0.409 | 0.597 | 0.647 |
| 12.0 | 0.331 | 0.354 | 0.420 | 0.674 | 0.688 |
| 18.0 | 0.344 | 0.358 | 0.412 | 0.808 | 0.727 |
| 24.0 | 0.356 | 0.363 | 0.423 | 0.930 | 0.789 |
| 30.0 | 0.354 | 0.367 | 0.448 | 0.978 | 0.842 |
| 36.0 | 0.354 | 0.346 | 0.428 | 1.044 | 0.860 |
| 42.0 | 0.354 | 0.397 | 0.421 | 1.030 | 0.882 |
| 48.0 | 0.365 | 0.365 | 0.469 | 1.067 | 0.930 |

The Nernst–Einstein conductivity is σ = n q² D / kT, which takes the ions to move independently. The second conductivity uses the displacement of all the ions together over 5 ps, which includes their correlations but is noisier, and counts hops that are later undone. Where under two ions went beyond 6 Å, the motion may be only local, and both are upper limits.

| T (K) | Hops | Ions beyond 2 Å | Beyond 6 Å | Other atoms moved (%) | D (cm²/s) | Principal values of D (cm²/s) | σ, independent (S/cm) | σ, together (S/cm) |
| --- | --- | --- | --- | --- | --- | --- | --- | --- |
| 850 | 3 | 2 | 0 | 0 | not resolved |  |  |  |
| 930 | 1 | 1 | 0 | 0 | not resolved |  |  |  |
| 1010 | 2 | 1 | 0 | 0 | not resolved |  |  |  |
| 1090 | 16 | 10 | 0 | 0 | not resolved |  |  |  |
| 1180 | 12 | 10 | 0 | 2 | at most 1.10e-7 ± 3.34e-8 | 1.62e-7, 9.63e-8, 7.10e-8 | 3.84e-3 | 3.91e-2 ± 1.34e-2 |

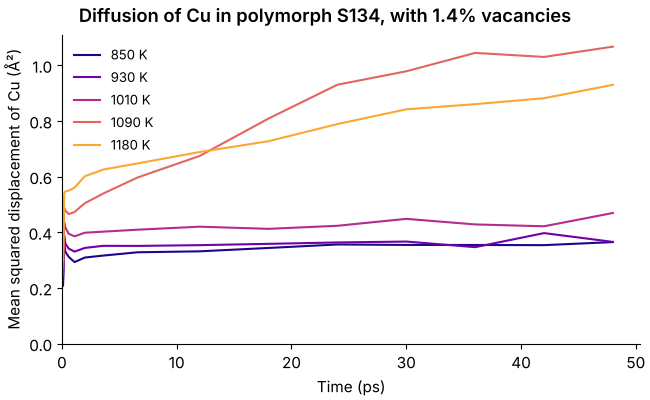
The mean squared displacement of Cu in polymorph S134 with 1.4% of its sites empty.

At 1180 K the slope is 0.006577 Å²/ps, so D = 0.006577/6 Å²/ps = 1.10 × 10⁻⁷ cm²/s. There n = 71/3193 Å³ = 2.22 × 10²² cm⁻³, q = e and kT = 0.1017 eV. So σ = 2.22 × 10²² × 1.602 × 10⁻¹⁹ × 1.10 × 10⁻⁷ / 0.1017 = 3.84 × 10⁻³ S/cm.

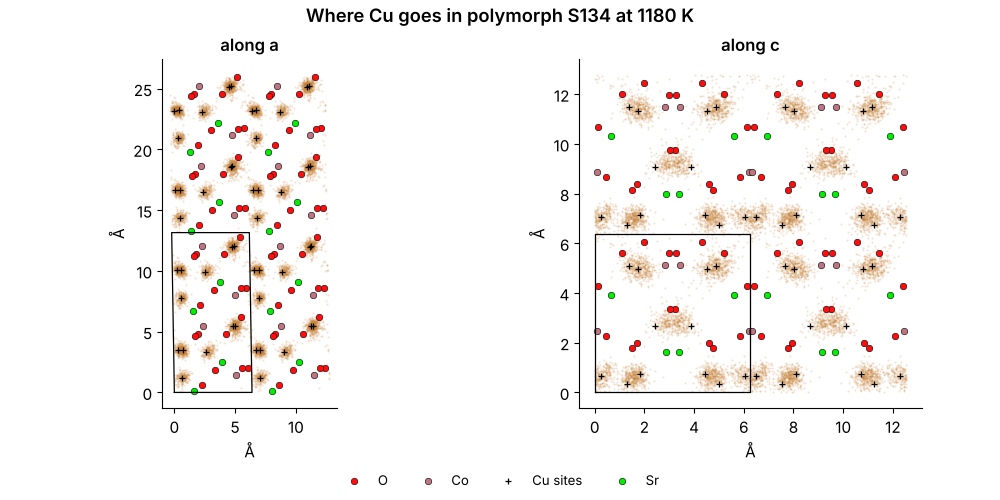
The positions that Cu took in polymorph S134 at 1180 K (small dots), from 40 frames folded into one cell and repeated. Crosses are its sites at rest, and circles the other atoms.

With 1 vacancy on 72 Cu sites (1.4%), Cu has a D of at most 1.1 × 10⁻⁷ cm²/s at 1180 K, which by Nernst and Einstein is a conductivity of at most 3.8 × 10⁻³ S/cm. Under three of the runs that count showed ions travelling beyond 6 Å, which is too few for an activation energy. In no run that counts did two ions go beyond 6 Å, so transport over long distances wasn't shown, and the conductivity may be only an upper limit. The number of vacancies was chosen and not calculated, and an undoped crystal would usually have far fewer and conduct less.

